# Simulated properties of Cs3K4Hg9Au2Cl27, polymorph F1 (part 4 of 5)

The nominal charges in Cs3K4Hg9Au2Cl27 are Cs +1, K +1, Hg +2, Au +1 and Cl -1. A structure search gave the polymorphs and their orderings their names. “The learned potential” is the interatomic potential of that search. PET-MAD and PET-OMat are open learned potentials, and are named wherever they're used. Our DFT code, like VASP, is a plane-wave DFT code. These logs supplement a report on the compound, whose other calculations supply the inputs that aren't derived here.

F1-1, one ordering of polymorph F1, as relaxed in r²SCAN+rVV10 with no U, in fractional coordinates:
P1; a 9.210, b 9.327, c 15.559, α 101.5, β 97.2, γ 92.1
Cs 0.130 0.401 0.781
Cs 0.596 0.719 0.344
Cs 0.442 0.281 0.484
K 0.711 0.122 0.194
K 0.784 0.490 0.050
K 0.017 0.995 0.929
K 0.269 0.828 0.635
Hg 0.645 0.421 0.783
Hg 0.228 0.994 0.203
Hg 0.409 0.745 0.025
Hg 0.312 0.389 0.099
Hg 0.877 0.062 0.563
Hg 0.095 0.718 0.337
Hg 0.952 0.433 0.477
Hg 0.487 0.120 0.912
Hg 0.775 0.700 0.644
Au 0.653 0.929 0.781
Au 0.073 0.206 0.335
Cl 0.921 0.739 0.496
Cl 0.357 0.065 0.058
Cl 0.220 0.388 0.306
Cl 0.734 0.364 0.378
Cl 0.990 0.963 0.125
Cl 0.814 0.116 0.769
Cl 0.459 0.046 0.292
Cl 0.833 0.569 0.874
Cl 0.289 0.848 0.434
Cl 0.448 0.275 0.701
Cl 0.896 0.587 0.246
Cl 0.809 0.387 0.623
Cl 0.539 0.646 0.563
Cl 0.628 0.997 0.534
Cl 0.079 0.338 0.015
Cl 0.127 0.120 0.595
Cl 0.550 0.411 0.178
Cl 0.000 0.767 0.736
Cl 0.272 0.690 0.181
Cl 0.496 0.745 0.800
Cl 0.463 0.426 0.942
Cl 0.178 0.710 0.941
Cl 0.261 0.061 0.818
Cl 0.923 0.019 0.359
Cl 0.726 0.144 0.996
Cl 0.181 0.491 0.566
Cl 0.644 0.786 0.103
Cs has 9 or 11 Cl at 3.36–3.99 Å; K has 7 or 8 Cl at 3.03–3.61 Å; Hg has 2 or 4 Cl at 2.30–2.83 Å (uncounted ones from 2.84); Au has 2 Cl at 2.29–2.30 Å.
By those neighbours, the Cs polyhedra share corners, edges and faces with one another and form sheets; the K polyhedra share corners and edges with one another and form sheets; no two Hg share an anion; no two Au share an anion. All the bonds between cations and anions together form a three-dimensional network.

F1-4, an ordering of polymorph F1, as relaxed in r²SCAN+rVV10 with no U, in fractional coordinates:
P1; a 9.207, b 9.306, c 15.663, α 101.4, β 96.8, γ 92.8
Cs 0.730 0.143 0.199
Cs 0.129 0.401 0.780
Cs 0.603 0.728 0.344
K 0.786 0.498 0.049
K 0.014 0.987 0.925
K 0.266 0.823 0.632
K 0.461 0.304 0.493
Hg 0.632 0.429 0.781
Hg 0.232 0.998 0.209
Hg 0.403 0.746 0.025
Hg 0.310 0.390 0.093
Hg 0.865 0.064 0.563
Hg 0.100 0.693 0.335
Hg 0.954 0.432 0.482
Hg 0.487 0.118 0.909
Hg 0.779 0.698 0.644
Au 0.644 0.916 0.777
Au 0.091 0.209 0.347
Cl 0.922 0.738 0.499
Cl 0.364 0.068 0.060
Cl 0.243 0.395 0.323
Cl 0.724 0.373 0.394
Cl 0.003 0.950 0.121
Cl 0.804 0.101 0.760
Cl 0.448 0.064 0.308
Cl 0.828 0.567 0.872
Cl 0.288 0.830 0.433
Cl 0.442 0.283 0.690
Cl 0.897 0.562 0.246
Cl 0.811 0.389 0.627
Cl 0.542 0.648 0.563
Cl 0.614 0.016 0.523
Cl 0.075 0.332 0.015
Cl 0.117 0.112 0.600
Cl 0.544 0.433 0.174
Cl 0.004 0.761 0.736
Cl 0.272 0.694 0.185
Cl 0.484 0.734 0.799
Cl 0.460 0.426 0.938
Cl 0.173 0.704 0.944
Cl 0.262 0.059 0.817
Cl 0.942 0.016 0.366
Cl 0.730 0.152 0.984
Cl 0.190 0.479 0.562
Cl 0.642 0.787 0.098
Cs has 8 or 11 Cl at 3.33–4.06 Å (uncounted ones from 4.01); K has 7 or 8 Cl at 3.03–3.60 Å; Hg has 2 or 3 Cl at 2.31–2.83 Å (uncounted ones from 2.83); Au has 2 Cl at 2.29 Å.
By those neighbours, the Cs polyhedra share edges and faces with one another and form isolated groups and chains; the K polyhedra share edges with one another and form isolated groups; no two Hg share an anion; no two Au share an anion. All the bonds between cations and anions together form a three-dimensional network.

A calculation below may use another cell or other axes, or relax the structure again.

## Thermal expansion and heat capacity of polymorph F1

The phonons here are calculated in the learned interatomic potential that was used for the structure search.

A harmonic crystal doesn't expand. A real one does because its frequencies change with strain, so that straining it can lower the phonons' free energy at the cost of some elastic energy. Two routes are taken. The first expands to first order about the static structure, which gives every direction. The second finds the least of the free energy over several volumes, which also gives the bulk modulus against temperature, but it keeps the static shape of the cell at each volume. Neither includes the change of frequency that the phonons' own amplitudes bring.

Polymorph F1 is an ensemble of orderings, and the values are those of ordering F1-1 (P1, 45 atoms) alone. It stands for 89% of the weight at 300 K, which is its own and that of any other orderings that weren't calculated and are assigned to it. It is periodic, so disorder among the sites isn't included. The structure F1-2 wasn't calculated here. Its share is assigned to F1-1, which has nearly the same energy and volume in DFT.

### Ordering F1-1

The ordering (P1, 45 atoms) was taken from DFT and relaxed again in the learned potential, since phonons need a structure at rest in the forces that are used. Its volume went from 28.816 to 28.854 Å³ per atom, a change of 0.1%, and the furthest that an atom moved within the cell was 0.121 Å. The conventional cell is then a = 9.179, b = 9.383 and c = 15.561 Å, with α = 101.6°, β = 97.8° and γ = 91.8°.

The force constants come from moving each of the 45 atoms of the primitive cell by ±0.02 Å along three axes, in a supercell of 1485 atoms whose shortest repeat is 36.3 Å. On a mesh of 8×8×6 wave vectors, which avoids Γ, the frequencies reach 11.67 THz and average 3.74 THz. The lowest is 0.09 THz, so none is imaginary.

The mesh's modes are spread as follows, per atom of the crystal. Each mode is divided among the elements by their shares of its kinetic energy.

| Frequency (THz) | All | Cl | K | Cs | Au | Hg |
| --- | --- | --- | --- | --- | --- | --- |
| 0.00 to 0.39 | 0.0289 | 0.0060 | 0.0006 | 0.0021 | 0.0022 | 0.0180 |
| 0.39 to 0.78 | 0.1964 | 0.0429 | 0.0039 | 0.0193 | 0.0330 | 0.0974 |
| 0.78 to 1.17 | 0.3108 | 0.0647 | 0.0080 | 0.0414 | 0.0282 | 0.1685 |
| 1.17 to 1.56 | 0.3029 | 0.0778 | 0.0123 | 0.0458 | 0.0291 | 0.1379 |
| 1.56 to 1.95 | 0.2251 | 0.0928 | 0.0200 | 0.0379 | 0.0090 | 0.0654 |
| 1.95 to 2.33 | 0.1608 | 0.0917 | 0.0257 | 0.0151 | 0.0045 | 0.0239 |
| 2.33 to 2.72 | 0.1928 | 0.1261 | 0.0367 | 0.0114 | 0.0038 | 0.0148 |
| 2.72 to 3.11 | 0.1794 | 0.1203 | 0.0396 | 0.0077 | 0.0027 | 0.0092 |
| 3.11 to 3.50 | 0.2039 | 0.1632 | 0.0234 | 0.0080 | 0.0025 | 0.0067 |
| 3.50 to 3.89 | 0.1791 | 0.1454 | 0.0222 | 0.0046 | 0.0032 | 0.0036 |
| 3.89 to 4.28 | 0.1971 | 0.1656 | 0.0226 | 0.0033 | 0.0031 | 0.0025 |
| 4.28 to 4.67 | 0.1492 | 0.1217 | 0.0233 | 0.0021 | 0.0002 | 0.0019 |
| 4.67 to 5.06 | 0.1051 | 0.0874 | 0.0152 | 0.0009 | 0.0001 | 0.0014 |
| 5.06 to 5.45 | 0.0795 | 0.0652 | 0.0130 | 0.0004 | 0.0001 | 0.0009 |
| 5.45 to 5.84 | 0.0001 | 0.0001 | 0.0000 | 0.0000 | 0.0000 | 0.0000 |
| 8.17 to 8.56 | 0.0222 | 0.0220 | 0.0000 | 0.0000 | 0.0000 | 0.0001 |
| 8.56 to 8.95 | 0.0608 | 0.0606 | 0.0000 | 0.0000 | 0.0000 | 0.0001 |
| 8.95 to 9.34 | 0.0281 | 0.0280 | 0.0000 | 0.0000 | 0.0000 | 0.0001 |
| 9.34 to 9.73 | 0.0725 | 0.0719 | 0.0000 | 0.0000 | 0.0003 | 0.0002 |
| 9.73 to 10.12 | 0.0831 | 0.0774 | 0.0001 | 0.0000 | 0.0004 | 0.0052 |
| 10.12 to 10.51 | 0.0925 | 0.0705 | 0.0000 | 0.0000 | 0.0102 | 0.0117 |
| 10.51 to 10.89 | 0.0409 | 0.0313 | 0.0000 | 0.0000 | 0.0004 | 0.0091 |
| 10.89 to 11.28 | 0.0272 | 0.0207 | 0.0000 | 0.0000 | 0.0000 | 0.0065 |
| 11.28 to 11.67 | 0.0617 | 0.0468 | 0.0000 | 0.0000 | 0.0000 | 0.0149 |

#### Heat capacity and entropy

With x = hν/kT, a mode adds k·x²eˣ/(eˣ − 1)² to the heat capacity, k[x/(eˣ − 1) − ln(1 − e⁻ˣ)] to the entropy, and hν/2 + kT ln(1 − e⁻ˣ) to the free energy. These are averaged over the mesh, and given per atom. The mean square frequency is 23.40 THz², which corresponds to a Debye temperature of (h/k)·√(5⟨ν²⟩/3) = 300 K.

| T (K) | Free energy (meV) | Energy (meV) | Entropy (k) | Cv (k) | Cv (J/(g K)) |
| --- | --- | --- | --- | --- | --- |
| 0 | 23.20 | 23.20 | 0.0000 | 0.0000 | 0.0000 |
| 30 | 22.52 | 24.36 | 0.7128 | 1.0240 | 0.1032 |
| 40 | 21.76 | 25.38 | 1.0516 | 1.3357 | 0.1347 |
| 50 | 20.71 | 26.65 | 1.3776 | 1.5857 | 0.1599 |
| 75 | 16.94 | 30.56 | 2.1083 | 2.0087 | 0.2025 |
| 100 | 11.71 | 35.19 | 2.7245 | 2.2690 | 0.2287 |
| 125 | 5.26 | 40.28 | 3.2509 | 2.4450 | 0.2465 |
| 150 | −2.25 | 45.69 | 3.7082 | 2.5690 | 0.2590 |
| 200 | −19.93 | 57.12 | 4.4708 | 2.7241 | 0.2746 |
| 250 | −40.57 | 69.06 | 5.0889 | 2.8111 | 0.2834 |
| 300 | −63.64 | 81.30 | 5.6064 | 2.8636 | 0.2887 |
| 350 | −88.77 | 93.71 | 6.0506 | 2.8973 | 0.2921 |
| 400 | −115.70 | 106.25 | 6.4390 | 2.9200 | 0.2944 |
| 450 | −144.20 | 118.87 | 6.7839 | 2.9361 | 0.2960 |
| 500 | −174.11 | 131.54 | 7.0939 | 2.9477 | 0.2972 |
| 600 | −237.63 | 157.02 | 7.6328 | 2.9633 | 0.2987 |
| 700 | −305.42 | 182.60 | 8.0904 | 2.9728 | 0.2997 |
| 800 | −376.89 | 208.24 | 8.4878 | 2.9790 | 0.3003 |
| 900 | −451.58 | 233.94 | 8.8389 | 2.9833 | 0.3007 |
| 1000 | −529.12 | 259.66 | 9.1534 | 2.9864 | 0.3011 |

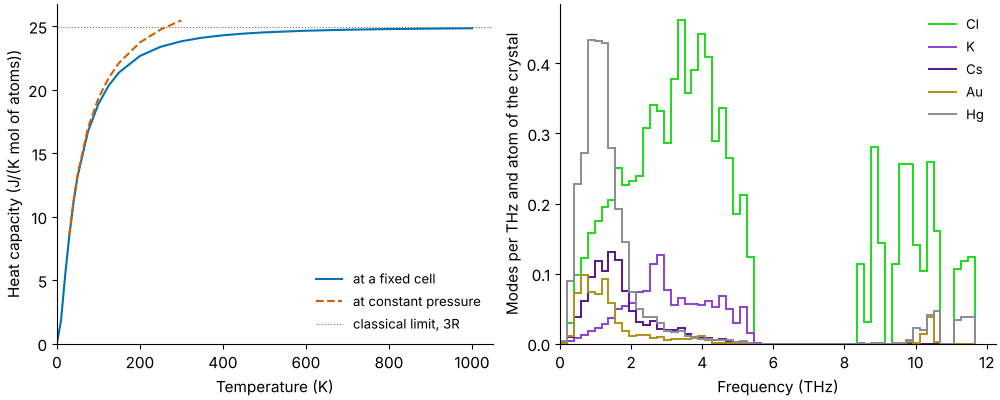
The lattice's heat capacity in ordering F1-1 (left), and the density of the phonons from which it comes, divided among the elements by their shares of each mode's kinetic energy (right). The curve at constant pressure ends before the strain from warming passes 1.7% in the mean or 3% in one direction.

#### Stiffness

The cell was strained by ±0.6% in each of the six Voigt directions, with shears as engineering strains, and its atoms were relaxed each time. x, y and z are the Cartesian axes in which the conventional cell's unit vectors are a = (1.000, 0.000, 0.000), b = (−0.031, 1.000, 0.000), c = (−0.136, −0.205, 0.969). Stresses are in GPa, and positive in tension.

| Strain | xx | yy | zz | yz | xz | xy | Energy (meV/atom) | Largest shift (Å) |
| --- | --- | --- | --- | --- | --- | --- | --- | --- |
| +xx | 0.162 | 0.064 | 0.068 | −0.002 | 0.009 | −0.009 | 0.089 | 0.037 |
| −xx | −0.170 | −0.066 | −0.072 | 0.003 | −0.010 | 0.008 | 0.092 | 0.038 |
| +yy | 0.063 | 0.126 | 0.064 | 0.010 | −0.004 | −0.017 | 0.069 | 0.028 |
| −yy | −0.066 | −0.131 | −0.067 | −0.010 | 0.004 | 0.019 | 0.069 | 0.029 |
| +zz | 0.068 | 0.064 | 0.153 | 0.008 | 0.007 | 0.004 | 0.083 | 0.021 |
| −zz | −0.072 | −0.067 | −0.161 | −0.008 | −0.007 | −0.004 | 0.087 | 0.021 |
| +yz | −0.003 | 0.010 | 0.007 | 0.030 | 0.000 | 0.001 | 0.017 | 0.020 |
| −yz | 0.002 | −0.010 | −0.008 | −0.030 | 0.000 | 0.000 | 0.017 | 0.020 |
| +xz | 0.009 | −0.004 | 0.007 | 0.000 | 0.041 | 0.001 | 0.023 | 0.026 |
| −xz | −0.010 | 0.004 | −0.007 | 0.000 | −0.041 | −0.001 | 0.022 | 0.027 |
| +xy | −0.009 | −0.018 | 0.003 | 0.001 | 0.000 | 0.040 | 0.022 | 0.014 |
| −xy | 0.007 | 0.018 | −0.004 | 0.000 | −0.001 | −0.040 | 0.023 | 0.014 |

Each column of the stiffness is the difference between two such stresses over 0.012. So C₁₁ = (0.162 − (−0.170))/0.012 = 27.7 GPa. Making the matrix symmetric and giving it the relaxed structure's symmetry changes no entry by more than 0.1 GPa.

| C (GPa) | xx | yy | zz | yz | xz | xy |
| --- | --- | --- | --- | --- | --- | --- |
| xx | 27.7 | 10.7 | 11.7 | −0.4 | 1.6 | −1.4 |
| yy | 10.7 | 21.4 | 10.9 | 1.7 | −0.6 | −3.0 |
| zz | 11.7 | 10.9 | 26.1 | 1.3 | 1.2 | 0.6 |
| yz | −0.4 | 1.7 | 1.3 | 4.9 | 0.0 | 0.1 |
| xz | 1.6 | −0.6 | 1.2 | 0.0 | 6.8 | 0.1 |
| xy | −1.4 | −3.0 | 0.6 | 0.1 | 0.1 | 6.7 |

Its least eigenvalue is 4.5 GPa, so it resists every strain. Its inverse is the compliance S, and one over the sum of S's upper left nine entries is the static bulk modulus under even pressure, 14.9 GPa.

#### Grüneisen parameters

The force constants were calculated again in each of the twelve strained cells. A mode with eigenvector e and angular frequency ω then has γᵢ = −⟨e|∂D/∂εᵢ|e⟩/(2ω²) = −∂ln ω/∂εᵢ, where D is the dynamical matrix, and its volume parameter is the mean of γ along x, y and z. The optical modes at Γ are these. Modes within 0.005 THz share their mean. No separate long-range electric term is added to the phonons, so the splitting of longitudinal from transverse optical modes is missing at Γ and rough near it.

| Mode | THz | Mostly | γ xx | γ yy | γ zz | γ volume |
| --- | --- | --- | --- | --- | --- | --- |
| 4 | 0.43 | Hg 75% | −15.48 | 2.22 | 4.52 | −2.91 |
| 5 | 0.51 | Hg 68% | 1.31 | 0.04 | 6.95 | 2.76 |
| 6 | 0.54 | Au 37% | −1.81 | 0.61 | 3.92 | 0.91 |
| 7 | 0.57 | Hg 66% | 0.67 | 2.12 | 3.36 | 2.05 |
| 8 | 0.62 | Au 37% | 2.96 | 3.72 | 4.46 | 3.71 |
| 9 | 0.69 | Hg 38% | 0.22 | 1.02 | 0.79 | 0.68 |
| 10 | 0.70 | Hg 51% | 1.22 | 2.24 | 3.11 | 2.19 |
| 11 | 0.75 | Hg 58% | 2.94 | 1.91 | 3.61 | 2.82 |
| 12 | 0.79 | Hg 59% | 0.66 | 1.41 | 3.50 | 1.86 |
| 13 | 0.81 | Hg 54% | 3.04 | 1.30 | 3.68 | 2.67 |
| 14 | 0.84 | Hg 44% | 2.04 | 0.67 | 1.28 | 1.33 |
| 15 | 0.92 | Hg 54% | 2.04 | 2.25 | 2.46 | 2.25 |
| 16 | 0.93 | Hg 50% | −0.14 | 0.61 | 1.26 | 0.58 |
| 17 | 0.95 | Hg 69% | 1.72 | 2.34 | 1.87 | 1.98 |
| 18 | 0.97 | Hg 59% | 1.92 | 2.37 | 2.61 | 2.30 |
| 19 | 1.04 | Hg 65% | 1.71 | 0.84 | 1.86 | 1.47 |
| 20 | 1.05 | Hg 54% | 1.18 | 1.87 | 2.34 | 1.80 |
| 21 | 1.05 | Hg 47% | 1.18 | 1.87 | 2.34 | 1.80 |
| 22 | 1.09 | Hg 38% | 2.10 | 1.31 | 2.11 | 1.84 |
| 23 | 1.14 | Hg 61% | 1.60 | 1.31 | 2.04 | 1.65 |
| 24 | 1.16 | Hg 74% | 1.56 | 1.92 | 0.97 | 1.49 |
| 25 | 1.18 | Hg 57% | 1.23 | 1.28 | 1.41 | 1.31 |
| 26 | 1.20 | Hg 57% | 1.85 | 1.70 | 2.08 | 1.88 |
| 27 | 1.21 | Hg 42% | 1.90 | 0.64 | 1.95 | 1.49 |
| 28 | 1.25 | Hg 51% | 1.27 | 0.97 | 2.00 | 1.41 |
| 29 | 1.27 | Hg 48% | 1.36 | 1.07 | 1.42 | 1.28 |
| 30 | 1.30 | Hg 64% | 2.59 | 1.77 | 1.42 | 1.93 |
| 31 | 1.33 | Hg 43% | 2.17 | 1.48 | 1.90 | 1.85 |
| 32 | 1.38 | Hg 57% | 2.43 | 1.34 | 1.81 | 1.86 |
| 33 | 1.43 | Cl 40% | 2.26 | 1.48 | 2.10 | 1.95 |
| 34 | 1.44 | Hg 34% | 1.97 | 1.80 | 2.56 | 2.11 |
| 35 | 1.45 | Cl 40% | 1.05 | 0.70 | 2.38 | 1.38 |
| 36 | 1.46 | Hg 46% | 1.14 | 1.19 | 1.99 | 1.44 |
| 37 | 1.50 | Hg 49% | 1.74 | 2.06 | 2.33 | 2.04 |
| 38 | 1.54 | Cl 34% | 1.32 | 0.81 | 1.56 | 1.23 |
| 39 | 1.57 | Cl 34% | 1.91 | 1.36 | 1.50 | 1.59 |
| 40 | 1.59 | Cl 38% | 1.13 | 1.24 | 1.99 | 1.45 |
| 41 | 1.64 | Cl 60% | 0.16 | 1.44 | 2.17 | 1.26 |
| 42 | 1.67 | Hg 43% | 1.31 | 1.48 | 1.63 | 1.47 |
| 43 | 1.71 | Cl 41% | 2.19 | 0.88 | 2.63 | 1.90 |
| 44 | 1.72 | Cl 41% | 2.11 | 1.57 | 2.30 | 1.99 |
| 45 | 1.75 | Hg 55% | 1.36 | 1.70 | 2.15 | 1.73 |
| 46 | 1.87 | Cl 61% | 1.07 | 0.93 | 2.02 | 1.34 |
| 47 | 1.89 | Cl 39% | 1.89 | 1.64 | 1.44 | 1.66 |
| 48 | 1.91 | Cl 55% | 1.05 | 1.48 | 2.52 | 1.68 |
| 49 | 1.97 | Cl 59% | 1.29 | 1.21 | 1.30 | 1.27 |
| 50 | 2.00 | Cl 57% | 1.45 | 1.50 | 1.66 | 1.54 |
| 51 | 2.07 | Cl 52% | 1.65 | 1.09 | 1.72 | 1.49 |
| 52 | 2.12 | Cl 42% | 1.15 | 1.03 | 1.41 | 1.19 |
| 53 | 2.21 | Cl 61% | 1.18 | 1.32 | 1.57 | 1.36 |
| 54 | 2.27 | Cl 49% | 1.82 | 0.55 | 1.30 | 1.22 |
| 55 | 2.31 | Cl 56% | 2.51 | 1.04 | 1.54 | 1.70 |
| 56 | 2.43 | Cl 74% | 1.60 | 1.03 | 2.23 | 1.62 |
| 57 | 2.46 | Cl 78% | 1.62 | 1.59 | 1.93 | 1.71 |
| 58 | 2.47 | Cl 70% | 1.48 | 1.43 | 1.81 | 1.58 |
| 59 | 2.51 | Cl 76% | 1.83 | 1.71 | 1.71 | 1.75 |
| 60 | 2.57 | Cl 62% | 1.53 | 1.13 | 2.55 | 1.74 |
| 61 | 2.61 | Cl 64% | 1.58 | 1.43 | 1.36 | 1.45 |
| 62 | 2.66 | Cl 62% | 1.80 | 1.53 | 1.57 | 1.63 |
| 63 | 2.69 | Cl 65% | 1.52 | 1.33 | 1.54 | 1.46 |
| 64 | 2.74 | Cl 71% | 2.04 | 1.11 | 1.62 | 1.59 |
| 65 | 2.78 | Cl 49% | 1.53 | 1.45 | 2.16 | 1.71 |
| 66 | 2.82 | K 45% | 1.71 | 1.64 | 1.86 | 1.73 |
| 67 | 2.84 | Cl 57% | 1.34 | 1.05 | 1.55 | 1.31 |
| 68 | 2.89 | Cl 75% | 1.38 | 1.40 | 1.90 | 1.56 |
| 69 | 2.91 | Cl 74% | 1.87 | 1.33 | 1.79 | 1.66 |
| 70 | 3.00 | Cl 70% | 2.40 | 1.95 | 1.73 | 2.03 |
| 71 | 3.02 | Cl 74% | 1.67 | 1.57 | 1.23 | 1.49 |
| 72 | 3.07 | Cl 74% | 2.19 | 1.33 | 1.35 | 1.63 |
| 73 | 3.14 | Cl 81% | 1.29 | 1.42 | 1.61 | 1.44 |
| 74 | 3.17 | Cl 80% | 1.10 | 1.12 | 0.81 | 1.01 |
| 75 | 3.23 | Cl 89% | 1.23 | 1.58 | 1.73 | 1.52 |
| 76 | 3.28 | Cl 78% | 1.25 | 1.09 | 1.79 | 1.38 |
| 77 | 3.28 | Cl 85% | 1.61 | 2.25 | 1.60 | 1.82 |
| 78 | 3.33 | Cl 80% | 1.23 | 1.27 | 1.50 | 1.34 |
| 79 | 3.36 | Cl 81% | 1.67 | 1.47 | 1.18 | 1.44 |
| 80 | 3.39 | Cl 78% | 1.31 | 1.50 | 1.75 | 1.52 |
| 81 | 3.44 | Cl 81% | 1.22 | 1.40 | 1.67 | 1.43 |
| 82 | 3.48 | Cl 79% | 1.78 | 1.79 | 1.63 | 1.73 |
| 83 | 3.56 | Cl 79% | 1.50 | 1.75 | 1.22 | 1.49 |
| 84 | 3.58 | Cl 76% | 1.67 | 2.34 | 0.98 | 1.66 |
| 85 | 3.64 | Cl 79% | 1.27 | 0.88 | 1.50 | 1.21 |
| 86 | 3.68 | Cl 79% | 0.98 | 1.49 | 1.49 | 1.32 |
| 87 | 3.73 | Cl 87% | 1.20 | 1.56 | 1.32 | 1.36 |
| 88 | 3.81 | Cl 69% | 1.17 | 1.82 | 1.58 | 1.52 |
| 89 | 3.84 | Cl 81% | 1.43 | 1.11 | 1.68 | 1.40 |
| 90 | 3.86 | Cl 78% | 1.57 | 1.29 | 1.66 | 1.51 |
| 91 | 3.88 | Cl 85% | 0.55 | 1.28 | 1.39 | 1.07 |
| 92 | 3.97 | Cl 87% | 1.26 | 1.49 | 1.30 | 1.35 |
| 93 | 4.03 | Cl 87% | 1.35 | 1.55 | 1.59 | 1.50 |
| 94 | 4.04 | Cl 81% | 1.35 | 1.46 | 1.76 | 1.52 |
| 95 | 4.10 | Cl 76% | 1.04 | 1.28 | 1.74 | 1.35 |
| 96 | 4.11 | Cl 87% | 1.04 | 1.28 | 1.74 | 1.35 |
| 97 | 4.21 | Cl 79% | 2.03 | 1.71 | 2.05 | 1.93 |
| 98 | 4.22 | Cl 83% | 1.55 | 1.20 | 1.76 | 1.50 |
| 99 | 4.24 | Cl 82% | 1.54 | 1.45 | 1.79 | 1.59 |
| 100 | 4.34 | Cl 90% | 1.06 | 1.27 | 1.71 | 1.35 |
| 101 | 4.40 | Cl 78% | 1.81 | 2.07 | 1.68 | 1.86 |
| 102 | 4.50 | Cl 89% | 0.86 | 1.54 | 1.29 | 1.23 |
| 103 | 4.53 | Cl 86% | 1.50 | 1.82 | 1.59 | 1.64 |
| 104 | 4.60 | Cl 79% | 1.53 | 1.74 | 1.23 | 1.50 |
| 105 | 4.64 | Cl 85% | 1.69 | 1.30 | 1.74 | 1.58 |
| 106 | 4.66 | Cl 88% | 1.43 | 1.85 | 1.22 | 1.50 |
| 107 | 4.82 | Cl 76% | 1.48 | 1.52 | 1.65 | 1.55 |
| 108 | 4.85 | Cl 81% | 1.62 | 1.25 | 1.78 | 1.55 |
| 109 | 4.95 | Cl 91% | 1.00 | 2.17 | 1.25 | 1.48 |
| 110 | 5.03 | Cl 96% | 0.62 | 2.36 | 0.24 | 1.07 |
| 111 | 5.06 | Cl 87% | 0.98 | 1.88 | 1.21 | 1.36 |
| 112 | 5.22 | Cl 61% | 1.29 | 0.73 | 2.11 | 1.38 |
| 113 | 5.38 | Cl 90% | 1.25 | 0.97 | 2.10 | 1.44 |
| 114 | 8.43 | Cl 99% | 0.60 | 0.11 | 0.00 | 0.24 |
| 115 | 8.74 | Cl 100% | 0.52 | −0.08 | 0.26 | 0.23 |
| 116 | 8.85 | Cl 100% | 0.49 | 0.01 | 0.20 | 0.24 |
| 117 | 8.95 | Cl 100% | 0.53 | −0.13 | 0.26 | 0.22 |
| 118 | 9.10 | Cl 100% | 0.63 | −0.14 | 0.04 | 0.18 |
| 119 | 9.52 | Cl 99% | 0.54 | −0.04 | 0.31 | 0.27 |
| 120 | 9.57 | Cl 99% | 0.07 | −0.01 | −0.09 | −0.01 |
| 121 | 9.64 | Cl 99% | 0.13 | 0.10 | 0.01 | 0.08 |
| 122 | 9.70 | Cl 99% | 0.16 | −0.23 | −0.02 | −0.03 |
| 123 | 9.91 | Cl 99% | 0.33 | −0.22 | 0.04 | 0.05 |
| 124 | 9.94 | Cl 78% | 0.63 | 0.07 | 0.08 | 0.26 |
| 125 | 10.00 | Cl 99% | 0.44 | −0.18 | 0.07 | 0.11 |
| 126 | 10.27 | Cl 75% | 0.09 | −0.10 | −0.01 | 0.00 |
| 127 | 10.32 | Cl 76% | 0.55 | −0.03 | 0.30 | 0.27 |
| 128 | 10.36 | Cl 75% | 0.24 | 0.11 | 0.11 | 0.15 |
| 129 | 10.37 | Cl 76% | 0.46 | 0.04 | 0.13 | 0.21 |
| 130 | 10.49 | Cl 77% | 0.46 | −0.18 | 0.30 | 0.19 |
| 131 | 10.59 | Cl 77% | 0.52 | −0.15 | 0.01 | 0.13 |
| 132 | 11.12 | Cl 76% | 0.48 | −0.06 | 0.34 | 0.26 |
| 133 | 11.31 | Cl 75% | 0.22 | −0.17 | −0.02 | 0.01 |
| 134 | 11.45 | Cl 76% | 0.34 | −0.29 | 0.13 | 0.06 |
| 135 | 11.54 | Cl 76% | 0.41 | −0.08 | 0.02 | 0.11 |

Over the whole mesh, with the branches numbered by frequency at each wave vector:

| Branch | Range (THz) | Mean γ | Its standard deviation | Heat capacity at 300 K (k) | Mostly |
| --- | --- | --- | --- | --- | --- |
| 1 | 0.09 to 0.43 | −1.63 | 2.37 | 0.989 | Hg 67% |
| 2 | 0.11 to 0.50 | 2.10 | 1.49 | 1.000 | Hg 50% |
| 3 | 0.20 to 0.53 | 1.44 | 1.42 | 1.000 | Hg 54% |
| 4 | 0.43 to 0.58 | 1.73 | 1.25 | 0.999 | Hg 51% |
| 5 | 0.47 to 0.61 | 1.65 | 0.75 | 0.999 | Hg 48% |
| 6 | 0.51 to 0.67 | 1.78 | 0.60 | 0.999 | Hg 48% |
| 7 | 0.54 to 0.72 | 1.99 | 0.57 | 0.999 | Hg 48% |
| 8 | 0.59 to 0.77 | 2.13 | 0.75 | 0.999 | Hg 47% |
| 9 | 0.65 to 0.79 | 1.94 | 0.70 | 0.999 | Hg 49% |
| 10 | 0.69 to 0.81 | 1.65 | 0.49 | 0.999 | Hg 50% |
| 11 | 0.73 to 0.83 | 1.62 | 0.48 | 0.999 | Hg 54% |
| 12 | 0.77 to 0.85 | 1.61 | 0.42 | 0.999 | Hg 55% |
| 13 | 0.80 to 0.88 | 1.66 | 0.33 | 0.998 | Hg 54% |
| 14 | 0.83 to 0.91 | 1.68 | 0.35 | 0.998 | Hg 56% |
| 15 | 0.87 to 0.94 | 1.67 | 0.32 | 0.998 | Hg 58% |
| 16 | 0.90 to 0.96 | 1.55 | 0.32 | 0.998 | Hg 57% |
| 17 | 0.93 to 1.00 | 1.56 | 0.26 | 0.998 | Hg 56% |
| 18 | 0.96 to 1.02 | 1.56 | 0.29 | 0.998 | Hg 55% |
| 19 | 0.98 to 1.05 | 1.65 | 0.31 | 0.998 | Hg 53% |
| 20 | 1.01 to 1.08 | 1.73 | 0.31 | 0.998 | Hg 52% |
| 21 | 1.04 to 1.11 | 1.65 | 0.32 | 0.998 | Hg 52% |
| 22 | 1.06 to 1.15 | 1.66 | 0.27 | 0.997 | Hg 52% |
| 23 | 1.09 to 1.17 | 1.63 | 0.21 | 0.997 | Hg 53% |
| 24 | 1.12 to 1.18 | 1.68 | 0.23 | 0.997 | Hg 53% |
| 25 | 1.15 to 1.20 | 1.71 | 0.22 | 0.997 | Hg 53% |
| 26 | 1.18 to 1.23 | 1.68 | 0.27 | 0.997 | Hg 51% |
| 27 | 1.20 to 1.26 | 1.70 | 0.23 | 0.997 | Hg 51% |
| 28 | 1.22 to 1.30 | 1.58 | 0.22 | 0.997 | Hg 54% |
| 29 | 1.23 to 1.31 | 1.63 | 0.22 | 0.997 | Hg 52% |
| 30 | 1.26 to 1.34 | 1.58 | 0.19 | 0.996 | Hg 50% |
| 31 | 1.28 to 1.37 | 1.74 | 0.22 | 0.996 | Hg 46% |
| 32 | 1.31 to 1.39 | 1.82 | 0.24 | 0.996 | Hg 47% |
| 33 | 1.35 to 1.43 | 1.82 | 0.28 | 0.996 | Hg 45% |
| 34 | 1.39 to 1.45 | 1.66 | 0.23 | 0.996 | Hg 43% |
| 35 | 1.41 to 1.48 | 1.73 | 0.18 | 0.996 | Hg 38% |
| 36 | 1.43 to 1.50 | 1.70 | 0.18 | 0.995 | Hg 36% |
| 37 | 1.48 to 1.54 | 1.65 | 0.21 | 0.995 | Hg 34% |
| 38 | 1.52 to 1.58 | 1.66 | 0.18 | 0.995 | Hg 35% |
| 39 | 1.55 to 1.61 | 1.79 | 0.23 | 0.995 | Cl 36% |
| 40 | 1.58 to 1.66 | 1.78 | 0.17 | 0.994 | Cl 39% |
| 41 | 1.62 to 1.68 | 1.73 | 0.19 | 0.994 | Cl 42% |
| 42 | 1.64 to 1.72 | 1.78 | 0.20 | 0.994 | Cl 40% |
| 43 | 1.68 to 1.76 | 1.73 | 0.16 | 0.994 | Cl 40% |
| 44 | 1.71 to 1.80 | 1.66 | 0.20 | 0.993 | Cl 41% |
| 45 | 1.75 to 1.84 | 1.63 | 0.19 | 0.993 | Cl 42% |
| 46 | 1.81 to 1.88 | 1.69 | 0.24 | 0.993 | Cl 42% |
| 47 | 1.86 to 1.94 | 1.61 | 0.18 | 0.992 | Cl 44% |
| 48 | 1.88 to 1.97 | 1.63 | 0.13 | 0.992 | Cl 49% |
| 49 | 1.92 to 2.03 | 1.57 | 0.15 | 0.992 | Cl 57% |
| 50 | 1.99 to 2.09 | 1.48 | 0.16 | 0.991 | Cl 56% |
| 51 | 2.04 to 2.15 | 1.51 | 0.14 | 0.991 | Cl 55% |
| 52 | 2.11 to 2.18 | 1.50 | 0.16 | 0.990 | Cl 55% |
| 53 | 2.15 to 2.25 | 1.53 | 0.17 | 0.990 | Cl 58% |
| 54 | 2.21 to 2.29 | 1.65 | 0.16 | 0.989 | Cl 57% |
| 55 | 2.24 to 2.35 | 1.68 | 0.14 | 0.989 | Cl 61% |
| 56 | 2.29 to 2.42 | 1.63 | 0.13 | 0.988 | Cl 64% |
| 57 | 2.37 to 2.47 | 1.63 | 0.14 | 0.988 | Cl 67% |
| 58 | 2.41 to 2.50 | 1.61 | 0.15 | 0.987 | Cl 69% |
| 59 | 2.45 to 2.56 | 1.63 | 0.14 | 0.987 | Cl 68% |
| 60 | 2.47 to 2.59 | 1.63 | 0.14 | 0.986 | Cl 67% |
| 61 | 2.53 to 2.63 | 1.60 | 0.11 | 0.986 | Cl 65% |
| 62 | 2.57 to 2.68 | 1.64 | 0.12 | 0.985 | Cl 63% |
| 63 | 2.63 to 2.74 | 1.66 | 0.14 | 0.985 | Cl 63% |
| 64 | 2.66 to 2.78 | 1.65 | 0.14 | 0.984 | Cl 63% |
| 65 | 2.70 to 2.82 | 1.64 | 0.13 | 0.984 | Cl 63% |
| 66 | 2.76 to 2.85 | 1.58 | 0.16 | 0.983 | Cl 64% |
| 67 | 2.80 to 2.88 | 1.58 | 0.16 | 0.983 | Cl 62% |
| 68 | 2.84 to 2.92 | 1.58 | 0.14 | 0.982 | Cl 66% |
| 69 | 2.89 to 2.99 | 1.64 | 0.14 | 0.982 | Cl 69% |
| 70 | 2.93 to 3.03 | 1.74 | 0.17 | 0.981 | Cl 67% |
| 71 | 2.98 to 3.09 | 1.64 | 0.12 | 0.981 | Cl 73% |
| 72 | 3.05 to 3.14 | 1.53 | 0.15 | 0.980 | Cl 74% |
| 73 | 3.10 to 3.19 | 1.46 | 0.18 | 0.979 | Cl 77% |
| 74 | 3.15 to 3.25 | 1.38 | 0.19 | 0.978 | Cl 80% |
| 75 | 3.21 to 3.29 | 1.43 | 0.14 | 0.978 | Cl 81% |
| 76 | 3.25 to 3.34 | 1.43 | 0.14 | 0.977 | Cl 80% |
| 77 | 3.27 to 3.37 | 1.46 | 0.13 | 0.977 | Cl 81% |
| 78 | 3.33 to 3.41 | 1.43 | 0.16 | 0.976 | Cl 81% |
| 79 | 3.35 to 3.44 | 1.40 | 0.13 | 0.976 | Cl 81% |
| 80 | 3.39 to 3.48 | 1.38 | 0.13 | 0.975 | Cl 80% |
| 81 | 3.42 to 3.54 | 1.37 | 0.15 | 0.975 | Cl 79% |
| 82 | 3.47 to 3.59 | 1.38 | 0.16 | 0.974 | Cl 81% |
| 83 | 3.51 to 3.62 | 1.42 | 0.10 | 0.973 | Cl 81% |
| 84 | 3.57 to 3.66 | 1.40 | 0.12 | 0.972 | Cl 79% |
| 85 | 3.64 to 3.72 | 1.36 | 0.15 | 0.972 | Cl 80% |
| 86 | 3.68 to 3.75 | 1.30 | 0.10 | 0.971 | Cl 82% |
| 87 | 3.72 to 3.81 | 1.37 | 0.11 | 0.970 | Cl 81% |
| 88 | 3.77 to 3.86 | 1.32 | 0.09 | 0.969 | Cl 83% |
| 89 | 3.82 to 3.90 | 1.34 | 0.10 | 0.969 | Cl 83% |
| 90 | 3.86 to 3.95 | 1.38 | 0.13 | 0.968 | Cl 82% |
| 91 | 3.89 to 3.99 | 1.38 | 0.09 | 0.967 | Cl 84% |
| 92 | 3.96 to 4.03 | 1.41 | 0.11 | 0.967 | Cl 85% |
| 93 | 4.01 to 4.07 | 1.41 | 0.09 | 0.966 | Cl 85% |
| 94 | 4.03 to 4.12 | 1.46 | 0.10 | 0.965 | Cl 86% |
| 95 | 4.09 to 4.17 | 1.45 | 0.08 | 0.965 | Cl 85% |
| 96 | 4.11 to 4.21 | 1.50 | 0.12 | 0.964 | Cl 84% |
| 97 | 4.14 to 4.26 | 1.53 | 0.12 | 0.963 | Cl 82% |
| 98 | 4.18 to 4.31 | 1.57 | 0.10 | 0.962 | Cl 83% |
| 99 | 4.24 to 4.38 | 1.49 | 0.08 | 0.961 | Cl 82% |
| 100 | 4.32 to 4.43 | 1.51 | 0.09 | 0.960 | Cl 82% |
| 101 | 4.40 to 4.50 | 1.57 | 0.11 | 0.959 | Cl 81% |
| 102 | 4.45 to 4.54 | 1.50 | 0.12 | 0.958 | Cl 85% |
| 103 | 4.51 to 4.59 | 1.58 | 0.17 | 0.957 | Cl 82% |
| 104 | 4.58 to 4.67 | 1.61 | 0.12 | 0.956 | Cl 78% |
| 105 | 4.63 to 4.70 | 1.65 | 0.14 | 0.955 | Cl 79% |
| 106 | 4.67 to 4.79 | 1.58 | 0.16 | 0.954 | Cl 81% |
| 107 | 4.77 to 4.87 | 1.43 | 0.08 | 0.952 | Cl 83% |
| 108 | 4.80 to 4.93 | 1.43 | 0.08 | 0.951 | Cl 84% |
| 109 | 4.90 to 5.02 | 1.42 | 0.12 | 0.949 | Cl 81% |
| 110 | 5.01 to 5.12 | 1.14 | 0.04 | 0.947 | Cl 94% |
| 111 | 5.06 to 5.21 | 1.37 | 0.04 | 0.945 | Cl 76% |
| 112 | 5.19 to 5.36 | 1.40 | 0.06 | 0.943 | Cl 71% |
| 113 | 5.33 to 5.45 | 1.36 | 0.06 | 0.941 | Cl 92% |
| 114 | 8.43 to 8.46 | 0.25 | 0.01 | 0.861 | Cl 99% |
| 115 | 8.74 to 8.82 | 0.27 | 0.04 | 0.851 | Cl 100% |
| 116 | 8.82 to 8.89 | 0.23 | 0.02 | 0.848 | Cl 100% |
| 117 | 8.92 to 8.96 | 0.20 | 0.02 | 0.846 | Cl 100% |
| 118 | 9.08 to 9.12 | 0.17 | 0.01 | 0.841 | Cl 100% |
| 119 | 9.51 to 9.53 | 0.27 | 0.02 | 0.827 | Cl 99% |
| 120 | 9.57 to 9.59 | −0.01 | 0.03 | 0.825 | Cl 99% |
| 121 | 9.63 to 9.66 | 0.08 | 0.01 | 0.823 | Cl 99% |
| 122 | 9.70 to 9.78 | −0.01 | 0.02 | 0.820 | Cl 99% |
| 123 | 9.84 to 9.92 | 0.05 | 0.02 | 0.815 | Cl 97% |
| 124 | 9.89 to 9.96 | 0.13 | 0.04 | 0.814 | Cl 93% |
| 125 | 9.95 to 10.00 | 0.20 | 0.03 | 0.813 | Cl 84% |
| 126 | 10.27 to 10.31 | 0.16 | 0.11 | 0.802 | Cl 76% |
| 127 | 10.29 to 10.37 | 0.13 | 0.10 | 0.801 | Cl 76% |
| 128 | 10.33 to 10.38 | 0.19 | 0.02 | 0.800 | Cl 77% |
| 129 | 10.37 to 10.47 | 0.15 | 0.03 | 0.797 | Cl 76% |
| 130 | 10.49 to 10.59 | 0.18 | 0.01 | 0.793 | Cl 77% |
| 131 | 10.58 to 10.67 | 0.14 | 0.02 | 0.791 | Cl 77% |
| 132 | 11.12 to 11.16 | 0.25 | 0.02 | 0.773 | Cl 76% |
| 133 | 11.26 to 11.33 | 0.01 | 0.02 | 0.767 | Cl 75% |
| 134 | 11.45 to 11.54 | 0.07 | 0.01 | 0.761 | Cl 76% |
| 135 | 11.54 to 11.67 | 0.12 | 0.01 | 0.756 | Cl 76% |

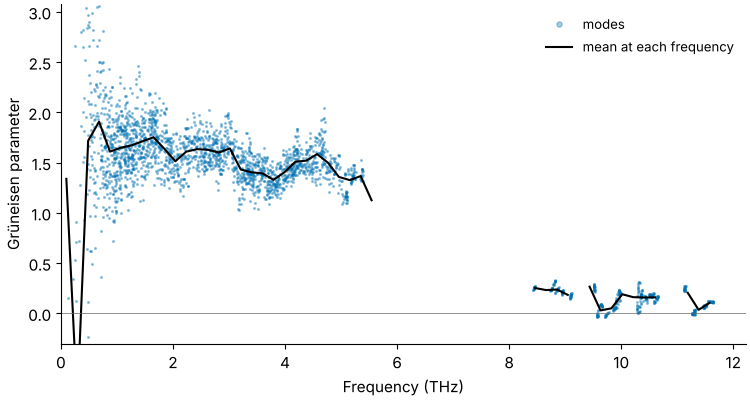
The volume Grüneisen parameters of 2,500 modes of ordering F1-1 picked at random from the mesh, of which 26 lie outside the plot. A positive one softens as the crystal swells. Modes with a negative one hold 1.9% of the heat capacity at 300 K.

#### Expansion to first order

Warming at a fixed cell builds up a thermal pressure, positive in compression, whose slope with temperature is Σ c·γᵢ/V over the modes, where c is a mode's heat capacity. Letting the cell yield turns that into α = S·Σ c·γ/V. At 300 K, Cv = 2.8636 k per atom and V = 28.854 Å³ per atom, so Cv/V = 1.3702 MPa/K.

| Direction | γ, weighted by heat capacity | Thermal pressure's slope (MPa/K) | α (10⁻⁶/K) |
| --- | --- | --- | --- |
| xx | 1.188 | 1.627 | 8.55 |
| yy | 1.259 | 1.725 | 30.99 |
| zz | 1.636 | 2.242 | 72.42 |
| yz | −0.092 | −0.127 | −52.54 |
| xz | 0.231 | 0.317 | 36.06 |
| xy | −0.516 | −0.707 | −96.41 |

The first three add up to a volume coefficient of 112.0×10⁻⁶/K, and the shears are engineering strains. The tensor's principal values are −29.8, 39.1, 102.7×10⁻⁶/K. Zero-point motion alone swells the static cell by 0.73% in volume. The heat capacity at constant pressure adds T·V·α·C·α, which is 0.1981 k per atom at 300 K.

| T (K) | γ = αBV/Cv | α along a (10⁻⁶/K) | along b | along c | α volume | Volume over the static one (%) | Cp (J/(K mol of atoms)) |
| --- | --- | --- | --- | --- | --- | --- | --- |
| 30 | 1.382 | −7.46 | 12.83 | 42.33 | 45.43 | 0.786 | 8.561 |
| 40 | 1.388 | −4.65 | 16.87 | 49.68 | 59.52 | 0.838 | 11.196 |
| 50 | 1.388 | −2.37 | 20.41 | 55.17 | 70.64 | 0.904 | 13.327 |
| 75 | 1.370 | 1.41 | 26.49 | 63.44 | 88.35 | 1.105 | 16.994 |
| 100 | 1.340 | 3.65 | 29.68 | 67.40 | 97.57 | 1.338 | 19.316 |
| 125 | 1.309 | 5.13 | 31.38 | 69.44 | 102.74 | 1.589 | 20.935 |
| 150 | 1.284 | 6.16 | 32.35 | 70.58 | 105.88 | 1.850 | 22.120 |
| 200 | 1.250 | 7.43 | 33.31 | 71.71 | 109.30 | 2.389 | 23.710 |
| 250 | 1.230 | 8.13 | 33.74 | 72.22 | 111.01 | 2.941 | 24.729 |
| 300 | 1.218 | 8.56 | 33.97 | 72.49 | 111.97 | 3.498 | 25.456 |

Under 30 K the mesh is too coarse for the few modes that count. By 350 K the strain from warming has passed 1.7% in the mean or 3% in one direction, and a theory of first order gives no value.

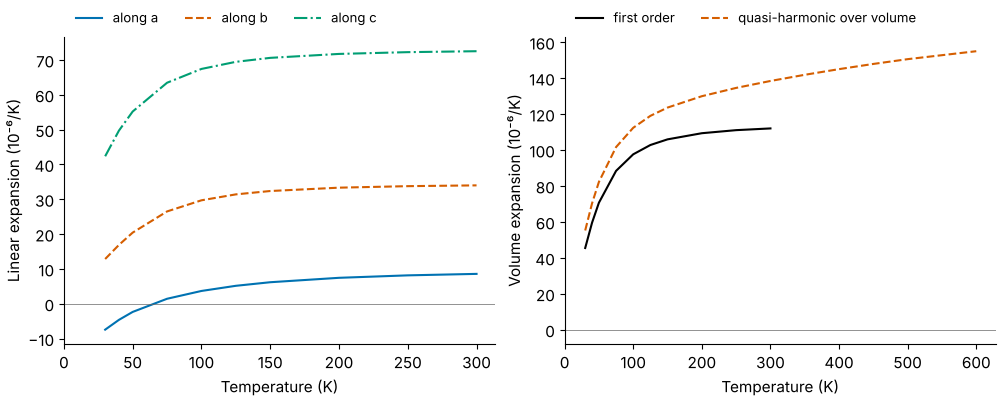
The coefficients of thermal expansion of ordering F1-1, along the conventional cell's axes to first order (left) and of its volume (right). The first-order curves end before the strain from warming passes 1.7% in the mean or 3% in one direction. The quasi-harmonic curve ends where its least free energy leaves the volumes in the fit, or at 1,000 K.

#### The quasi-harmonic approximation over volume

At each of these volumes the cell's shape and the atoms were relaxed in the static potential, and the phonons were calculated again. Energies are in meV per atom, the static one being measured from the static minimum.

| Change (%) | Volume (Å³/atom) | Static energy | Static pressure (GPa) | Lowest mode (THz) | Mean (THz) | Phonons' free energy at 0 K | 300 K | 600 K | 900 K | In the fit |
| --- | --- | --- | --- | --- | --- | --- | --- | --- | --- | --- |
| −3.5 | 27.844 | 1.80 | 0.598 | 0.10 | 3.860 | 23.95 | −60.08 | −230.62 | −441.11 | yes |
| −2.0 | 28.277 | 0.56 | 0.321 | 0.10 | 3.807 | 23.62 | −61.60 | −233.60 | −445.55 | yes |
| −1.0 | 28.565 | 0.14 | 0.153 | 0.10 | 3.773 | 23.41 | −62.67 | −235.72 | −448.73 | yes |
| 0.0 | 28.854 | 0.00 | 0.000 | 0.10 | 3.740 | 23.20 | −63.64 | −237.63 | −451.58 | yes |
| 1.0 | 29.143 | 0.13 | −0.144 | 0.09 | 3.709 | 23.01 | −64.60 | −239.52 | −454.41 | yes |
| 2.0 | 29.431 | 0.51 | −0.274 | 0.09 | 3.677 | 22.81 | −65.73 | −241.75 | −457.75 | yes |
| 3.5 | 29.864 | 1.49 | −0.450 | 0.08 | 3.635 | 22.55 | −67.11 | −244.48 | −461.82 | yes |
| 5.0 | 30.297 | 2.92 | −0.602 | 0.07 | 3.594 | 22.30 | −68.59 | −247.40 | −466.20 | yes |
| 7.0 | 30.874 | 5.39 | −0.762 | 0.07 | 3.546 | 22.00 | −70.36 | −250.90 | −471.43 | yes |
| 9.5 | 31.595 | 9.11 | −0.870 | 0.04 | 3.504 | 21.74 | −72.11 | −254.36 | −476.61 | yes |

The static energy is fitted by a third-order Birch–Murnaghan curve, which gives the calculated pressures within 0.04 GPa, and the phonons' free energy by a parabola, which misses it at 300 K by at most 0.145 meV per atom. Their sum F is least at the equilibrium volume. There B = V·∂²F/∂V², α = (∂s/∂V)/B with s the entropy, and Cp = Cv + T·V·B·α².

| T (K) | Volume (Å³/atom) | B (GPa) | α volume (10⁻⁶/K) | The same to first order | Cp (J/(K mol of atoms)) |
| --- | --- | --- | --- | --- | --- |
| 0 | 29.0585 | 14.6 | 0.0 | 0.0 | 0.000 |
| 50 | 29.1213 | 14.3 | 82.2 | 70.6 | 13.398 |
| 75 | 29.1888 | 14.1 | 101.6 | 88.4 | 17.011 |
| 100 | 29.2676 | 13.8 | 112.3 | 97.6 | 19.275 |
| 125 | 29.3520 | 13.6 | 119.0 | 102.7 | 20.841 |
| 150 | 29.4411 | 13.3 | 123.6 | 105.9 | 21.978 |
| 200 | 29.6287 | 12.8 | 129.9 | 109.3 | 23.482 |
| 250 | 29.8256 | 12.3 | 134.5 | 111.0 | 24.423 |
| 300 | 30.0300 | 11.8 | 138.4 | 112.0 | 25.079 |
| 350 | 30.2410 | 11.4 | 141.8 | none | 25.579 |
| 400 | 30.4586 | 10.9 | 145.0 | none | 25.988 |
| 450 | 30.6818 | 10.5 | 147.8 | none | 26.338 |
| 500 | 30.9115 | 10.0 | 150.5 | none | 26.648 |
| 600 | 31.3879 | 9.3 | 154.9 | none | 27.178 |

By 700 K the least free energy has left the volumes in the fit, and no value is given.

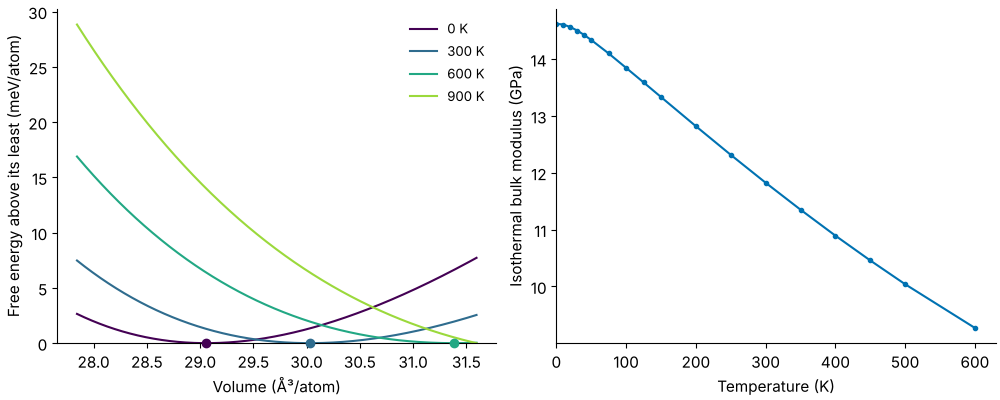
The fitted quasi-harmonic free energy of ordering F1-1 against volume, each curve measured from its own lowest value, with a dot on each minimum that lies inside the range (left). The bulk modulus is the curvature at the minimum (right).

#### Error bars

The first-order calculation was repeated with a supercell of 630 atoms, a mesh of 6×6×4 and strains of ±1.0%. Its lowest mode is 0.13 THz. At 300 K the two runs give the following.

| Run | α along a (10⁻⁶/K) | along b | along c | α volume | γ = αBV/Cv | Static B (GPa) | Cp (J/(K mol of atoms)) | Entropy (J/(K mol of atoms)) |
| --- | --- | --- | --- | --- | --- | --- | --- | --- |
| Main | 8.56 | 33.97 | 72.49 | 111.97 | 1.22 | 14.91 | 25.46 | 46.61 |
| Repeated | 21.00 | 36.41 | 72.40 | 123.91 | 1.35 | 14.88 | 25.42 | 46.63 |

The fit over volume was repeated without an outer volume.

| Fit | B (GPa) | α volume (10⁻⁶/K) |
| --- | --- | --- |
| All volumes | 11.82 | 138.37 |
| Without the smallest | 12.14 | 135.24 |
| Without the largest | 11.31 | 150.68 |

The potential was tested against r²SCAN+rVV10 in a cell of 45 atoms of ordering F1-1, at rest and with every atom moved at random by about 0.06 Å along each axis, one way and then the opposite way. The part of the forces that changes sign is harmonic, and the part that keeps its sign is anharmonic.

| Part | DFT's rms force (eV/Å) | The potential's over DFT's, by least squares | Rms miss |
| --- | --- | --- | --- |
| Harmonic | 0.6463 | 1.01 | 2% |
| Anharmonic | 0.1744 | 1.02 | 2% |

Scaling each set of constants to match DFT gives a further row. The expansion goes as the cubic constants over the square of the harmonic ones, γ as their plain ratio, B as the harmonic ones, and the entropy as −1.5R times their logarithm.

| Value | Source | Arithmetic | Change |
| --- | --- | --- | --- |
| Volume expansion, first order (10⁻⁶/K) | supercell, mesh and strain | 123.91 − 111.97 | 11.94 |
| Volume expansion, first order (10⁻⁶/K) | the two theories | 138.37 − 111.97 | 26.40 |
| Volume expansion, first order (10⁻⁶/K) | the potential against DFT | 111.97 × (1.01²/1.02 − 1) | 0.01 |
| Volume expansion, quasi-harmonic over volume (10⁻⁶/K) | the two theories | 111.97 − 138.37 | −26.40 |
| Volume expansion, quasi-harmonic over volume (10⁻⁶/K) | the fit's range | 150.68 − 138.37 | 12.31 |
| Volume expansion, quasi-harmonic over volume (10⁻⁶/K) | the potential against DFT | 138.37 × (1.01²/1.02 − 1) | 0.01 |
| Grüneisen parameter, αBV/Cv | supercell, mesh and strain | 1.35 − 1.22 | 0.13 |
| Grüneisen parameter, αBV/Cv | the two theories | 26.40 × 0.0109, which is BV/Cv in 10⁶ K | 0.29 |
| Grüneisen parameter, αBV/Cv | the potential against DFT | 1.22 × (1.01/1.02 − 1) | −0.01 |
| Cp (J/(K mol of atoms)) | supercell, mesh and strain | 25.42 − 25.46 | −0.04 |
| Cp (J/(K mol of atoms)) | the expansion's bar | 2 × 28.97/171.52 × 1.65, which is Cp − Cv; 171.52 is the sum of the principal expansions without their signs | 0.56 |
| Vibrational entropy (J/(K mol of atoms)) | supercell, mesh and strain | 46.63 − 46.61 | 0.02 |
| Vibrational entropy (J/(K mol of atoms)) | the potential against DFT | 1.5R × ln 1.01 | 0.12 |
| Static bulk modulus (GPa) | supercell, mesh and strain | 14.88 − 14.91 | −0.03 |
| Static bulk modulus (GPa) | the potential against DFT | 14.91 × (1/1.01 − 1) | −0.15 |
| Bulk modulus, quasi-harmonic over volume (GPa) | the fit's range | 11.31 − 11.82 | −0.51 |
| Bulk modulus, quasi-harmonic over volume (GPa) | the potential against DFT | 11.82 × (1/1.01 − 1) | −0.12 |

A value's bar is the root of the sum of the squares of its changes, and at least one in the last place that is printed.

### The polymorph's values

| At 300 K | Value | Error bar | The bar covers |
| --- | --- | --- | --- |
| Volume expansion, first order (10⁻⁶/K) | 112.0 | ±29.0 | supercell, mesh and strain; the two theories; the potential against DFT |
| Volume expansion, quasi-harmonic over volume (10⁻⁶/K) | 138.4 | ±29.1 | the two theories; the fit's range; the potential against DFT |
| Grüneisen parameter, αBV/Cv | 1.22 | ±0.32 | supercell, mesh and strain; the two theories; the potential against DFT |
| Cp (J/(K mol of atoms)) | 25.46 | ±0.56 | supercell, mesh and strain; the expansion's bar |
| Vibrational entropy (J/(K mol of atoms)) | 46.61 | ±0.12 | supercell, mesh and strain; the potential against DFT |
| Static bulk modulus (GPa) | 14.9 | ±0.2 | supercell, mesh and strain; the potential against DFT |
| Bulk modulus, quasi-harmonic over volume (GPa) | 11.8 | ±0.5 | the fit's range; the potential against DFT |
| Cp (J/(g K)) | 0.309 | ±0.007 | supercell, mesh and strain; the expansion's bar |
| Debye temperature of the hot limit, from the mean square frequency (K) | 300 | not calculated | nothing |

The linear expansion of ordering F1-1 at 300 K, to first order and in 10⁻⁶/K, is:

| Run | Along a | Along b | Along c | Least principal value | Middle | Greatest |
| --- | --- | --- | --- | --- | --- | --- |
| Main | 8.6 | 34.0 | 72.5 | −29.8 | 39.1 | 102.7 |
| Repeated with other settings | 21.0 | 36.4 | 72.4 | −12.1 | 50.5 | 85.5 |

As a test, six supercells were drawn from the harmonic phonons' own distribution of displacements, with zero-point motion. This is the rms force that the harmonic constants miss in them, as a share of the whole, at the first of 100, 300 and 600 K where it passes 40%. The test's supercell is smaller than the phonons', and has harmonic constants of its own. A large share need not shift an element's mean frequency much.

| T (K) | All atoms of ordering F1-1 | Cl | K | Cs | Au | Hg |
| --- | --- | --- | --- | --- | --- | --- |
| 300 | 52% | 53% | 47% | 47% | 34% | 55% |

Ordering F1-4's thermal expansion couldn't be calculated. To first order, warming to 300 K would strain it by 1.0% in the mean and 3.4% along one direction, and that theory is used only up to 1.7% and 3%. On the 8×8×6 mesh that gives the expansion, which can miss softer modes between its points, its lowest interpolated branch reaches 0.08 THz, and so soft a branch can make the strains from warming far too large. No bar covers anharmonicity beyond the quasi-harmonic level or the functional's error. The test against DFT enters only as overall ratios of the forces in a fixed cell, and strains nothing, so the potential's error can be far over these bars, most of all in the bulk modulus. In ordering F1-1 52% of the rms force at 300 K isn't harmonic, so its values at that temperature and above are rough. No separate long-range electric term is added to the phonons, so the splitting of longitudinal from transverse optical modes is missing at Γ and rough near it. Values above room temperature assume that the phase survives.

## Powder patterns and thermal motion of polymorph F1

DFT here is VASP in r²SCAN+rVV10.

The phonons here are calculated in the learned interatomic potential that was used for the structure search.

A powder pattern is how a laboratory would recognise the phase. The lines' places follow from the cell by Bragg's law, λ = 2d sin θ, and their strengths from the structure factor F = Σ f·exp(−2π² g·U·g)·exp(2πi g·r), summed over the atoms. Here g is the reciprocal vector of length 1/d, r an atom's place, U its tensor of mean square displacements, and f its scattering strength. For X-rays f starts at the atomic number and falls with sin θ/λ, and for neutrons it's a fixed length, which doesn't grow with the atomic number. Both come from standard tables for neutral, natural atoms. The wavelength is set to λ = 1.5406 Å (copper Kα₁) throughout.

Polymorph F1 is an ensemble of orderings. Patterns were simulated for ordering F1-1 (P1, 45 atoms) and ordering F1-4 (P1, 45 atoms), which stand for 89% and 10% of its weight at 300 K, each for itself and for any uncalculated orderings that are assigned to it. The drawn pattern is their sum with those weights. Each is a periodic ordering, so disorder within a crystal isn't included. The structure F1-2 wasn't calculated here. Its share is assigned to F1-1, which has nearly the same energy and volume in DFT.

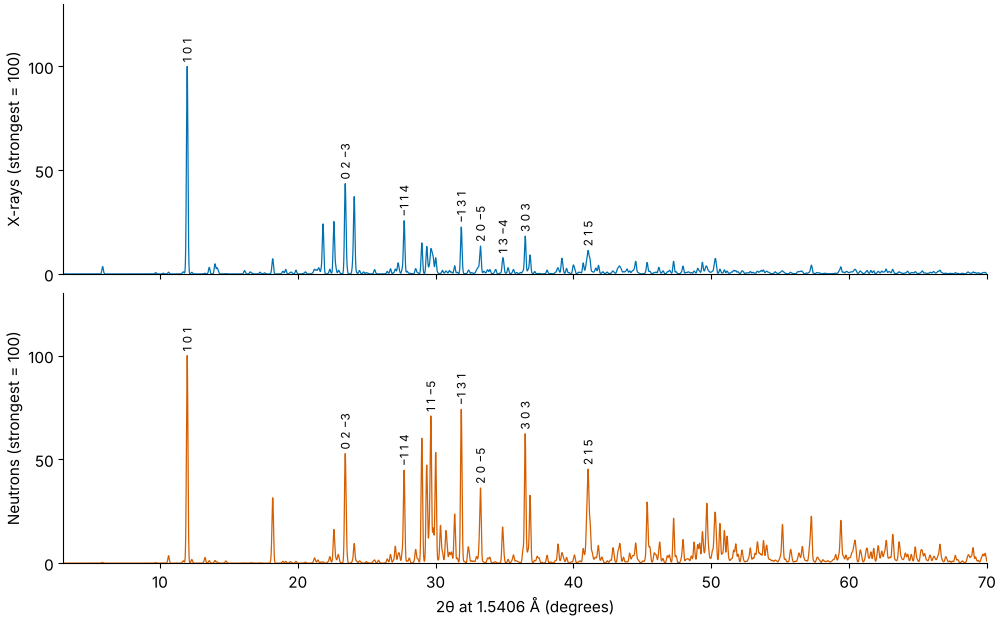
The calculated powder pattern of ordering F1-1 and ordering F1-4, added by their weights as separate crystallites, for X-rays (top) and neutrons (bottom). Lines are given a full width of 0.12°, and some strong peaks are labelled, in the conventional cell of ordering F1-1, by the reflection that adds the most at their top. Every ordering is drawn in its static cell, since not all have an expansion.

### Ordering F1-1

DFT's static cell, in P1, has a = 9.210, b = 9.327 and c = 15.559 Å, with α = 101.5°, β = 97.2° and γ = 92.1°. The thermal strain comes from the learned potential's phonons in twelve strained cells. To first order it is the elastic compliance times Σ E·γ/V, where E is a mode's energy with its zero-point part, γ its Grüneisen tensor and V the volume. At 300 K that gives 0.32%, 1.05% and 2.21% along a, b and c. The cell then has a = 9.242, b = 9.426 and c = 15.905 Å, with α = 102.1°, β = 96.0° and γ = 93.7°, which is 3.5% larger in volume. The fractional coordinates are left as DFT's.

#### Thermal motion

An atom of mass m has U = Σ E·e·e*/(m·ω²), averaged over the mesh's wave vectors and summed over the branches, where E is a mode's energy with its zero-point part and e the atom's part of its eigenvector. These come from the learned potential's harmonic phonons, on a mesh of 8×8×6. A finite mesh misses a little of the longest waves' motion. At 300 K the distinct sites have the following, in Å², with B = 8π²U for the mean.

| Element and Wyckoff letter | x | y | z | Least U | Middle | Greatest | Mean U | B |
| --- | --- | --- | --- | --- | --- | --- | --- | --- |
| Cl a | 0.9215 | 0.7393 | 0.4962 | 0.0235 | 0.0284 | 0.0357 | 0.0292 | 2.31 |
| Cl a | 0.3571 | 0.0650 | 0.0584 | 0.0251 | 0.0282 | 0.0429 | 0.0321 | 2.53 |
| Cl a | 0.2203 | 0.3879 | 0.3062 | 0.0430 | 0.0630 | 0.0774 | 0.0612 | 4.83 |
| Cl a | 0.7339 | 0.3640 | 0.3781 | 0.0275 | 0.0412 | 0.0511 | 0.0400 | 3.15 |
| Cl a | 0.9895 | 0.9632 | 0.1245 | 0.0250 | 0.0382 | 0.0880 | 0.0504 | 3.98 |
| Cl a | 0.8145 | 0.1157 | 0.7693 | 0.0384 | 0.0574 | 0.0723 | 0.0560 | 4.42 |
| Cl a | 0.4590 | 0.0463 | 0.2915 | 0.0288 | 0.0380 | 0.0448 | 0.0372 | 2.94 |
| Cl a | 0.8335 | 0.5688 | 0.8744 | 0.0282 | 0.0418 | 0.0799 | 0.0499 | 3.94 |
| Cl a | 0.2888 | 0.8479 | 0.4335 | 0.0261 | 0.0355 | 0.0941 | 0.0519 | 4.10 |
| Cl a | 0.4484 | 0.2750 | 0.7013 | 0.0277 | 0.0368 | 0.1124 | 0.0589 | 4.65 |
| Cl a | 0.8959 | 0.5874 | 0.2457 | 0.0276 | 0.0386 | 0.1212 | 0.0624 | 4.93 |
| Cl a | 0.8092 | 0.3873 | 0.6234 | 0.0271 | 0.0291 | 0.0305 | 0.0289 | 2.28 |
| Cl a | 0.5392 | 0.6462 | 0.5628 | 0.0278 | 0.0389 | 0.0575 | 0.0414 | 3.27 |
| Cl a | 0.6282 | 0.9975 | 0.5342 | 0.0274 | 0.0360 | 0.0808 | 0.0481 | 3.79 |
| Cl a | 0.0787 | 0.3382 | 0.0149 | 0.0209 | 0.0357 | 0.0845 | 0.0470 | 3.71 |
| Cl a | 0.1274 | 0.1202 | 0.5947 | 0.0259 | 0.0381 | 0.0673 | 0.0438 | 3.46 |
| Cl a | 0.5504 | 0.4108 | 0.1781 | 0.0221 | 0.0305 | 0.0506 | 0.0344 | 2.71 |
| Cl a | 0.0004 | 0.7666 | 0.7361 | 0.0265 | 0.0366 | 0.0541 | 0.0391 | 3.09 |
| Cl a | 0.2717 | 0.6901 | 0.1815 | 0.0281 | 0.0379 | 0.0424 | 0.0361 | 2.85 |
| Cl a | 0.4960 | 0.7446 | 0.8002 | 0.0437 | 0.0726 | 0.0762 | 0.0642 | 5.07 |
| Cl a | 0.4633 | 0.4265 | 0.9422 | 0.0268 | 0.0287 | 0.0380 | 0.0312 | 2.46 |
| Cl a | 0.1784 | 0.7096 | 0.9411 | 0.0243 | 0.0313 | 0.1048 | 0.0535 | 4.22 |
| Cl a | 0.2609 | 0.0607 | 0.8183 | 0.0255 | 0.0383 | 0.0408 | 0.0349 | 2.75 |
| Cl a | 0.9232 | 0.0191 | 0.3590 | 0.0349 | 0.0517 | 0.0728 | 0.0531 | 4.20 |
| Cl a | 0.7261 | 0.1439 | 0.9957 | 0.0237 | 0.0336 | 0.0534 | 0.0369 | 2.91 |
| Cl a | 0.1814 | 0.4915 | 0.5664 | 0.0248 | 0.0358 | 0.0539 | 0.0382 | 3.01 |
| Cl a | 0.6442 | 0.7864 | 0.1034 | 0.0251 | 0.0309 | 0.1345 | 0.0635 | 5.01 |
| K a | 0.7107 | 0.1215 | 0.1938 | 0.0341 | 0.0379 | 0.0454 | 0.0391 | 3.09 |
| K a | 0.7839 | 0.4897 | 0.0501 | 0.0317 | 0.0331 | 0.0534 | 0.0394 | 3.11 |
| K a | 0.0170 | 0.9948 | 0.9290 | 0.0326 | 0.0365 | 0.0474 | 0.0388 | 3.07 |
| K a | 0.2687 | 0.8284 | 0.6348 | 0.0345 | 0.0404 | 0.0514 | 0.0421 | 3.33 |
| Cs a | 0.1298 | 0.4015 | 0.7814 | 0.0278 | 0.0312 | 0.0638 | 0.0409 | 3.23 |
| Cs a | 0.5961 | 0.7185 | 0.3435 | 0.0268 | 0.0306 | 0.0719 | 0.0431 | 3.40 |
| Cs a | 0.4424 | 0.2806 | 0.4844 | 0.0288 | 0.0337 | 0.0537 | 0.0387 | 3.06 |
| Au a | 0.6533 | 0.9286 | 0.7813 | 0.0277 | 0.0351 | 0.0704 | 0.0444 | 3.51 |
| Au a | 0.0727 | 0.2056 | 0.3350 | 0.0280 | 0.0332 | 0.0664 | 0.0426 | 3.36 |
| Hg a | 0.6448 | 0.4210 | 0.7833 | 0.0263 | 0.0368 | 0.1270 | 0.0633 | 5.00 |
| Hg a | 0.2279 | 0.9945 | 0.2031 | 0.0288 | 0.0306 | 0.0398 | 0.0331 | 2.61 |
| Hg a | 0.4088 | 0.7451 | 0.0246 | 0.0254 | 0.0317 | 0.0693 | 0.0421 | 3.33 |
| Hg a | 0.3123 | 0.3886 | 0.0986 | 0.0213 | 0.0368 | 0.0562 | 0.0381 | 3.01 |
| Hg a | 0.8773 | 0.0615 | 0.5627 | 0.0272 | 0.0353 | 0.0911 | 0.0512 | 4.04 |
| Hg a | 0.0949 | 0.7182 | 0.3368 | 0.0236 | 0.0414 | 0.0982 | 0.0544 | 4.29 |
| Hg a | 0.9520 | 0.4334 | 0.4772 | 0.0290 | 0.0304 | 0.0339 | 0.0311 | 2.45 |
| Hg a | 0.4870 | 0.1201 | 0.9121 | 0.0256 | 0.0312 | 0.0352 | 0.0307 | 2.42 |
| Hg a | 0.7749 | 0.7002 | 0.6441 | 0.0292 | 0.0312 | 0.0355 | 0.0320 | 2.53 |

| T (K) | Mean U of Cl | Mean U of K | Mean U of Cs | Mean U of Au | Mean U of Hg |
| --- | --- | --- | --- | --- | --- |
| 0 | 0.0050 | 0.0052 | 0.0030 | 0.0025 | 0.0024 |
| 100 | 0.0160 | 0.0142 | 0.0139 | 0.0147 | 0.0141 |
| 200 | 0.0305 | 0.0269 | 0.0274 | 0.0290 | 0.0279 |
| 300 | 0.0453 | 0.0399 | 0.0409 | 0.0435 | 0.0418 |
| 400 | 0.0602 | 0.0530 | 0.0545 | 0.0579 | 0.0557 |
| 600 | 0.0901 | 0.0792 | 0.0817 | 0.0869 | 0.0835 |
| 900 | 0.1349 | 0.1187 | 0.1225 | 0.1303 | 0.1252 |

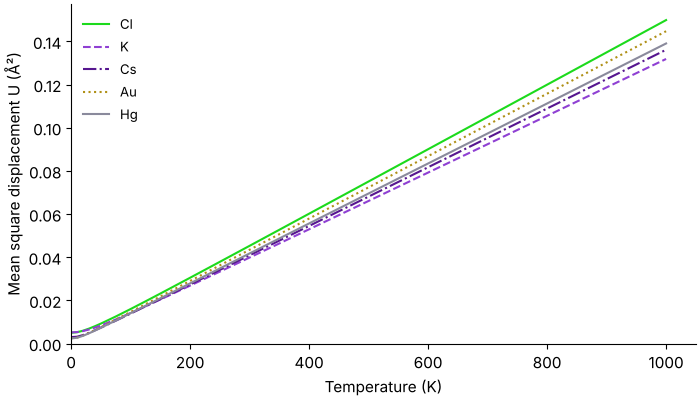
The harmonic mean square displacement along one direction in ordering F1-1, averaged over directions and over each element's atoms. What remains at 0 K is zero-point motion.

#### The strongest X-ray line, worked through

For 1 0 1, d = 7.4848 Å, so 2θ = 11.81° and sin θ/λ = 0.0668 per Å. Each element's sum is over its atoms in the calculated cell of 45, and holds their phases and thermal factors.

| Element | f (electrons) | Sum, real part | Imaginary part |
| --- | --- | --- | --- |
| Cl | 16.15 | −1.254 | 0.654 |
| K | 17.72 | 3.047 | −2.296 |
| Cs | 52.62 | 2.641 | −1.327 |
| Au | 77.17 | −1.729 | 0.934 |
| Hg | 78.11 | −7.912 | 4.051 |

Adding f times each sum gives |F| = 646.6 electrons. The line's strength is |F|² times the number of equivalent reflections, 2, times the Lorentz and polarisation factor (1 + cos²2θ)/(sin²θ·cos θ) = 185.9. Neutrons have the same form without the factor 1 + cos²2θ.

#### Lines

From 2θ = 3.1° to 70°, 317 distinct reflections reach 1% of the strongest for X-rays or for neutrons. These are the 150 strongest. Reflections that overlap are listed apart.

| h k l | d (Å) | 2θ (°) | Equivalents | X-ray F (electrons) | X-ray strength (strongest = 100) | Neutron F (fm) | Neutron strength (strongest = 100) |
| --- | --- | --- | --- | --- | --- | --- | --- |
| 0 0 1 | 15.4377 | 5.72 | 2 | 60.5 | 3.8 | 2.7 | 0.3 |
| 1 0 −1 | 8.3307 | 10.61 | 2 | 49.4 | 0.7 | 18.5 | 3.4 |
| 1 0 1 | 7.4848 | 11.81 | 2 | 646.6 | 100.0 | 111.6 | 100.0 |
| 1 −1 0 | 6.7944 | 13.02 | 2 | 39.2 | 0.3 | 20.7 | 2.8 |
| 0 1 −2 | 6.6664 | 13.27 | 2 | 132.2 | 3.3 | 13.7 | 1.2 |
| 1 1 −1 | 6.2823 | 14.09 | 2 | 171.2 | 4.9 | 15.2 | 1.3 |
| −1 1 2 | 4.9295 | 17.98 | 2 | 272.0 | 7.5 | 95.7 | 32.2 |
| 0 1 3 | 4.1222 | 21.54 | 2 | 419.7 | 12.3 | 14.2 | 0.5 |
| −2 1 1 | 4.1116 | 21.60 | 2 | 427.5 | 12.7 | 7.3 | 0.1 |
| 1 −2 2 | 3.9825 | 22.31 | 2 | 81.5 | 0.4 | 38.3 | 3.4 |
| 1 2 0 | 3.9632 | 22.42 | 2 | 171.4 | 1.9 | 34.6 | 2.7 |
| 1 2 −2 | 3.9309 | 22.60 | 2 | 634.0 | 25.4 | 83.0 | 15.5 |
| 0 2 −3 | 3.8696 | 22.96 | 2 | 837.2 | 42.9 | 153.5 | 51.4 |
| 0 0 4 | 3.8594 | 23.03 | 2 | 250.5 | 3.8 | 53.7 | 6.3 |
| 2 0 2 | 3.7424 | 23.76 | 2 | 832.7 | 39.5 | 69.8 | 10.0 |
| 2 −2 0 | 3.3972 | 26.21 | 2 | 243.0 | 2.7 | 51.6 | 4.5 |
| 2 −2 1 | 3.3684 | 26.44 | 2 | 238.1 | 2.6 | 73.4 | 9.0 |
| −2 1 3 | 3.2971 | 27.02 | 2 | 340.9 | 5.1 | 42.9 | 2.9 |
| −2 2 1 | 3.2695 | 27.25 | 2 | 341.7 | 5.0 | 85.9 | 11.6 |
| −1 1 4 | 3.2580 | 27.35 | 2 | 552.4 | 12.9 | 138.9 | 30.1 |
| 2 2 −1 | 3.1887 | 27.96 | 2 | 497.2 | 10.0 | 73.5 | 8.1 |
| 2 0 −4 | 3.1449 | 28.36 | 2 | 252.5 | 2.5 | 66.7 | 6.5 |
| 1 −2 4 | 3.0927 | 28.84 | 2 | 442.5 | 7.4 | 42.3 | 2.5 |
| 0 0 5 | 3.0875 | 28.89 | 2 | 203.3 | 1.6 | 60.8 | 5.2 |
| 2 1 −4 | 3.0868 | 28.90 | 2 | 610.5 | 14.0 | 202.0 | 57.3 |
| −1 2 3 | 3.0691 | 29.07 | 2 | 272.2 | 2.8 | 39.2 | 2.1 |
| 0 3 0 | 3.0602 | 29.16 | 2 | 553.7 | 11.3 | 180.2 | 44.8 |
| 1 1 −5 | 3.0590 | 29.17 | 2 | 551.5 | 11.2 | 232.5 | 74.6 |
| −2 2 2 | 3.0311 | 29.44 | 2 | 427.8 | 6.6 | 111.7 | 16.9 |
| 1 −3 1 | 3.0289 | 29.47 | 2 | 470.6 | 8.0 | 198.8 | 53.5 |
| 1 1 4 | 2.9848 | 29.91 | 2 | 40.7 | 0.1 | 85.1 | 9.5 |
| 3 −1 0 | 2.9767 | 29.99 | 2 | 22.5 | 0.0 | 81.4 | 8.7 |
| 1 −3 2 | 2.9606 | 30.16 | 2 | 128.2 | 0.6 | 74.9 | 7.3 |
| 2 −2 3 | 2.9324 | 30.46 | 2 | 304.2 | 3.1 | 106.5 | 14.4 |
| 3 0 1 | 2.9265 | 30.52 | 2 | 178.8 | 1.1 | 99.4 | 12.5 |
| 2 2 1 | 2.9170 | 30.62 | 2 | 225.0 | 1.7 | 64.3 | 5.2 |
| 1 −1 5 | 2.8892 | 30.93 | 2 | 288.7 | 2.7 | 106.1 | 13.9 |
| 0 3 1 | 2.8843 | 30.98 | 2 | 115.0 | 0.4 | 50.6 | 3.2 |
| 2 1 3 | 2.8727 | 31.11 | 2 | 189.2 | 1.2 | 94.1 | 10.8 |
| 3 1 −1 | 2.8672 | 31.17 | 2 | 205.5 | 1.4 | 55.1 | 3.7 |
| 2 −1 4 | 2.8406 | 31.47 | 2 | 199.8 | 1.3 | 76.8 | 7.1 |
| −1 3 1 | 2.8397 | 31.48 | 2 | 764.9 | 18.4 | 219.7 | 57.7 |
| −3 1 2 | 2.8232 | 31.67 | 2 | 278.6 | 2.4 | 62.9 | 4.7 |
| 1 3 −3 | 2.7728 | 32.26 | 2 | 128.9 | 0.5 | 52.2 | 3.1 |
| 0 1 5 | 2.7510 | 32.52 | 2 | 301.1 | 2.7 | 26.1 | 0.8 |
| −2 2 3 | 2.7469 | 32.57 | 2 | 236.4 | 1.6 | 52.2 | 3.1 |
| 2 0 −5 | 2.7173 | 32.94 | 2 | 665.3 | 12.6 | 179.7 | 35.5 |
| 0 1 −6 | 2.6309 | 34.05 | 2 | 336.1 | 3.0 | 30.1 | 0.9 |
| 1 3 −4 | 2.5950 | 34.54 | 2 | 419.9 | 4.5 | 126.6 | 16.1 |
| 3 2 −1 | 2.4956 | 35.96 | 2 | 181.5 | 0.8 | 58.4 | 3.2 |
| 3 0 3 | 2.4949 | 35.97 | 2 | 695.2 | 11.4 | 236.4 | 52.2 |
| −2 2 4 | 2.4648 | 36.42 | 2 | 653.4 | 9.8 | 194.9 | 34.7 |
| 3 2 0 | 2.4421 | 36.77 | 2 | 589.1 | 7.8 | 125.6 | 14.1 |
| 2 1 −6 | 2.3847 | 37.69 | 2 | 295.2 | 1.8 | 66.3 | 3.8 |
| 2 −2 5 | 2.3701 | 37.93 | 2 | 604.5 | 7.6 | 75.4 | 4.8 |
| −1 2 5 | 2.3430 | 38.39 | 2 | 236.6 | 1.1 | 74.2 | 4.6 |
| −3 2 3 | 2.3391 | 38.45 | 2 | 240.9 | 1.2 | 78.5 | 5.1 |
| −4 1 1 | 2.2666 | 39.73 | 2 | 306.2 | 1.8 | 61.3 | 2.9 |
| 3 −3 1 | 2.2640 | 39.78 | 2 | 552.0 | 5.7 | 94.9 | 7.0 |
| 1 3 3 | 2.2604 | 39.85 | 2 | 415.7 | 3.2 | 14.6 | 0.2 |
| 2 1 5 | 2.2286 | 40.44 | 2 | 574.3 | 6.0 | 178.2 | 24.0 |
| 4 −1 1 | 2.2236 | 40.54 | 2 | 535.6 | 5.2 | 166.8 | 20.9 |
| 0 0 7 | 2.2054 | 40.89 | 2 | 501.1 | 4.4 | 77.7 | 4.5 |
| 1 4 −3 | 2.2030 | 40.93 | 2 | 158.5 | 0.4 | 70.9 | 3.7 |
| 4 1 −2 | 2.1915 | 41.16 | 2 | 492.0 | 4.2 | 151.3 | 16.8 |
| 2 3 2 | 2.1851 | 41.28 | 2 | 488.2 | 4.1 | 154.1 | 17.3 |
| 1 −1 7 | 2.1428 | 42.14 | 2 | 307.1 | 1.6 | 85.9 | 5.2 |
| 3 −3 3 | 2.1294 | 42.41 | 2 | 243.5 | 1.0 | 66.7 | 3.1 |
| 1 4 −4 | 2.1253 | 42.50 | 2 | 219.6 | 0.8 | 86.6 | 5.2 |
| 3 1 4 | 2.1047 | 42.94 | 2 | 37.9 | 0.0 | 65.6 | 2.9 |
| 1 4 1 | 2.0918 | 43.21 | 2 | 272.3 | 1.2 | 84.2 | 4.8 |
| 0 2 6 | 2.0611 | 43.89 | 2 | 473.3 | 3.4 | 93.2 | 5.7 |
| −4 2 2 | 2.0558 | 44.01 | 2 | 456.9 | 3.1 | 81.1 | 4.3 |
| 4 1 −4 | 2.0469 | 44.21 | 2 | 304.4 | 1.4 | 85.5 | 4.7 |
| 1 4 −5 | 2.0197 | 44.84 | 2 | 615.6 | 5.4 | 214.8 | 29.0 |
| −3 2 5 | 1.9926 | 45.48 | 2 | 234.2 | 0.8 | 70.6 | 3.1 |
| −2 2 6 | 1.9844 | 45.68 | 2 | 211.9 | 0.6 | 118.7 | 8.6 |
| 2 4 0 | 1.9816 | 45.75 | 2 | 270.8 | 1.0 | 94.2 | 5.4 |
| 2 4 −4 | 1.9655 | 46.15 | 2 | 482.9 | 3.1 | 74.7 | 3.3 |
| 0 4 −6 | 1.9348 | 46.92 | 2 | 540.4 | 3.8 | 130.0 | 9.8 |
| 4 2 −4 | 1.9227 | 47.24 | 2 | 249.8 | 0.8 | 77.1 | 3.4 |
| 4 2 1 | 1.9149 | 47.44 | 2 | 700.1 | 6.2 | 196.8 | 22.1 |
| 4 −3 2 | 1.8759 | 48.49 | 2 | 401.4 | 1.9 | 214.1 | 25.2 |
| 2 3 −7 | 1.8754 | 48.50 | 2 | 329.4 | 1.3 | 78.2 | 3.4 |
| −2 4 3 | 1.8738 | 48.55 | 2 | 142.9 | 0.2 | 113.6 | 7.1 |
| 2 3 4 | 1.8728 | 48.58 | 2 | 307.8 | 1.1 | 127.9 | 9.0 |
| 0 5 −1 | 1.8717 | 48.61 | 2 | 324.7 | 1.3 | 91.3 | 4.6 |
| 4 0 4 | 1.8712 | 48.62 | 2 | 699.8 | 5.9 | 154.9 | 13.2 |
| 3 −2 6 | 1.8660 | 48.76 | 2 | 592.2 | 4.2 | 179.8 | 17.6 |
| 1 −5 2 | 1.8654 | 48.78 | 2 | 420.7 | 2.1 | 97.5 | 5.2 |
| 3 2 −7 | 1.8439 | 49.39 | 2 | 307.7 | 1.1 | 77.0 | 3.2 |
| 1 0 8 | 1.8435 | 49.40 | 2 | 353.2 | 1.4 | 177.8 | 16.9 |
| 2 2 −8 | 1.8393 | 49.52 | 2 | 423.2 | 2.1 | 107.8 | 6.2 |
| 5 0 −2 | 1.8321 | 49.73 | 2 | 252.6 | 0.7 | 100.6 | 5.3 |
| 2 4 2 | 1.8169 | 50.17 | 2 | 270.1 | 0.8 | 97.4 | 4.9 |
| −3 1 7 | 1.8141 | 50.25 | 2 | 72.2 | 0.1 | 84.8 | 3.7 |
| 2 −3 7 | 1.8053 | 50.52 | 2 | 151.5 | 0.3 | 91.8 | 4.3 |
| 3 4 −3 | 1.8011 | 50.64 | 2 | 457.1 | 2.3 | 98.5 | 5.0 |
| 0 4 −7 | 1.7978 | 50.74 | 2 | 231.9 | 0.6 | 78.4 | 3.1 |
| 0 3 6 | 1.7869 | 51.07 | 2 | 98.3 | 0.1 | 81.0 | 3.3 |
| 5 1 −1 | 1.7863 | 51.09 | 2 | 354.9 | 1.3 | 160.4 | 13.0 |
| 3 3 3 | 1.7836 | 51.17 | 2 | 345.3 | 1.3 | 153.5 | 11.9 |
| 2 −4 6 | 1.7722 | 51.53 | 2 | 62.9 | 0.0 | 86.9 | 3.8 |
| 5 1 −3 | 1.7578 | 51.98 | 2 | 348.9 | 1.3 | 128.7 | 8.1 |
| 1 2 7 | 1.7559 | 52.04 | 2 | 235.5 | 0.6 | 95.6 | 4.5 |
| 2 −5 3 | 1.7542 | 52.10 | 2 | 147.3 | 0.2 | 85.0 | 3.5 |
| 2 −1 8 | 1.7493 | 52.25 | 2 | 394.4 | 1.6 | 153.9 | 11.5 |
| 4 −3 4 | 1.7411 | 52.52 | 2 | 298.4 | 0.9 | 108.4 | 5.7 |
| 4 −2 5 | 1.7411 | 52.52 | 2 | 193.7 | 0.4 | 84.0 | 3.4 |
| 2 4 3 | 1.7159 | 53.35 | 2 | 236.2 | 0.5 | 82.9 | 3.2 |
| 3 −4 5 | 1.7129 | 53.45 | 2 | 128.2 | 0.2 | 83.5 | 3.3 |
| −5 2 3 | 1.6788 | 54.63 | 2 | 324.3 | 1.0 | 167.5 | 12.7 |
| 1 −2 9 | 1.6780 | 54.65 | 2 | 130.0 | 0.2 | 77.2 | 2.7 |
| −4 4 1 | 1.6755 | 54.74 | 2 | 96.2 | 0.1 | 104.6 | 4.9 |
| 0 4 5 | 1.6755 | 54.74 | 2 | 44.6 | 0.0 | 83.6 | 3.2 |
| −3 3 6 | 1.6432 | 55.91 | 2 | 305.7 | 0.8 | 128.3 | 7.2 |
| −1 1 9 | 1.6358 | 56.19 | 2 | 74.2 | 0.0 | 81.7 | 2.9 |
| 0 3 7 | 1.6288 | 56.45 | 2 | 218.4 | 0.4 | 101.1 | 4.4 |
| 4 4 −2 | 1.5943 | 57.78 | 2 | 543.0 | 2.4 | 200.3 | 16.6 |
| 3 2 −9 | 1.5698 | 58.77 | 2 | 353.3 | 1.0 | 158.5 | 10.1 |
| 5 −3 3 | 1.5637 | 59.03 | 2 | 432.8 | 1.4 | 106.5 | 4.5 |
| 3 3 5 | 1.5613 | 59.12 | 2 | 414.0 | 1.3 | 132.8 | 7.1 |
| 1 −6 1 | 1.5547 | 59.40 | 2 | 213.2 | 0.3 | 96.2 | 3.7 |
| 2 −4 8 | 1.5464 | 59.75 | 2 | 449.2 | 1.5 | 117.8 | 5.5 |
| 2 0 9 | 1.5457 | 59.78 | 2 | 433.1 | 1.4 | 118.4 | 5.5 |
| 6 0 −1 | 1.5367 | 60.17 | 2 | 357.2 | 0.9 | 116.3 | 5.3 |
| 3 −4 7 | 1.5298 | 60.47 | 2 | 129.8 | 0.1 | 103.8 | 4.2 |
| 2 2 −10 | 1.5295 | 60.48 | 2 | 307.4 | 0.7 | 86.5 | 2.9 |
| 5 3 −4 | 1.5197 | 60.91 | 2 | 340.2 | 0.8 | 132.7 | 6.7 |
| −1 2 9 | 1.5165 | 61.06 | 2 | 294.1 | 0.6 | 86.1 | 2.8 |
| 3 5 0 | 1.5143 | 61.15 | 2 | 276.7 | 0.5 | 98.3 | 3.7 |
| 6 −1 1 | 1.5074 | 61.46 | 2 | 80.3 | 0.0 | 91.7 | 3.2 |
| 5 −4 0 | 1.4983 | 61.88 | 2 | 288.3 | 0.6 | 107.2 | 4.3 |
| 1 4 6 | 1.4983 | 61.88 | 2 | 278.4 | 0.5 | 90.7 | 3.1 |
| −1 6 1 | 1.4954 | 62.01 | 2 | 294.4 | 0.6 | 130.8 | 6.4 |
| 2 −6 0 | 1.4920 | 62.17 | 2 | 193.5 | 0.3 | 112.8 | 4.7 |
| 1 −3 10 | 1.4794 | 62.76 | 2 | 232.7 | 0.4 | 88.2 | 2.8 |
| −6 2 2 | 1.4746 | 62.98 | 2 | 186.6 | 0.2 | 133.3 | 6.5 |
| 4 1 −9 | 1.4718 | 63.12 | 2 | 222.0 | 0.3 | 90.5 | 3.0 |
| 0 1 10 | 1.4709 | 63.16 | 2 | 272.3 | 0.5 | 95.2 | 3.3 |
| 3 1 −10 | 1.4698 | 63.22 | 2 | 177.2 | 0.2 | 107.2 | 4.2 |
| 4 0 −9 | 1.4604 | 63.67 | 2 | 319.5 | 0.7 | 95.4 | 3.3 |
| −5 4 2 | 1.4593 | 63.72 | 2 | 307.1 | 0.6 | 92.8 | 3.1 |
| 1 2 9 | 1.4519 | 64.08 | 2 | 201.8 | 0.3 | 106.0 | 4.0 |
| 1 3 8 | 1.4416 | 64.60 | 2 | 136.1 | 0.1 | 92.4 | 3.0 |
| 3 5 2 | 1.4229 | 65.55 | 2 | 334.7 | 0.7 | 102.0 | 3.6 |
| −3 3 8 | 1.4199 | 65.71 | 2 | 286.2 | 0.5 | 89.9 | 2.8 |
| −2 6 2 | 1.4199 | 65.71 | 2 | 428.8 | 1.1 | 123.2 | 5.2 |
| −3 5 5 | 1.3763 | 68.07 | 2 | 380.6 | 0.8 | 144.8 | 6.8 |
| 1 6 3 | 1.3482 | 69.69 | 2 | 253.9 | 0.3 | 92.4 | 2.7 |

### Ordering F1-4

DFT's static cell, in P1, has a = 9.207, b = 9.306 and c = 15.663 Å, with α = 101.4°, β = 96.8° and γ = 92.8°. No thermal expansion could be calculated for it, so that cell is used, and a warm sample's lines would shift.

#### Thermal motion

An atom of mass m has U = Σ E·e·e*/(m·ω²), averaged over the mesh's wave vectors and summed over the branches, where E is a mode's energy with its zero-point part and e the atom's part of its eigenvector. These come from the learned potential's harmonic phonons, on a mesh of 8×8×6. A finite mesh misses a little of the longest waves' motion. At 300 K the distinct sites have the following, in Å², with B = 8π²U for the mean.

| Element and Wyckoff letter | x | y | z | Least U | Middle | Greatest | Mean U | B |
| --- | --- | --- | --- | --- | --- | --- | --- | --- |
| Cl a | 0.9217 | 0.7381 | 0.4987 | 0.0250 | 0.0313 | 0.0329 | 0.0297 | 2.35 |
| Cl a | 0.3642 | 0.0683 | 0.0598 | 0.0286 | 0.0291 | 0.0382 | 0.0320 | 2.52 |
| Cl a | 0.2425 | 0.3953 | 0.3233 | 0.0461 | 0.0739 | 0.0921 | 0.0707 | 5.58 |
| Cl a | 0.7241 | 0.3728 | 0.3939 | 0.0253 | 0.0408 | 0.0550 | 0.0404 | 3.19 |
| Cl a | 0.0030 | 0.9504 | 0.1207 | 0.0257 | 0.0390 | 0.1058 | 0.0568 | 4.49 |
| Cl a | 0.8042 | 0.1013 | 0.7599 | 0.0367 | 0.0530 | 0.0880 | 0.0592 | 4.68 |
| Cl a | 0.4484 | 0.0640 | 0.3077 | 0.0322 | 0.0423 | 0.0479 | 0.0408 | 3.22 |
| Cl a | 0.8276 | 0.5670 | 0.8717 | 0.0274 | 0.0382 | 0.1050 | 0.0569 | 4.49 |
| Cl a | 0.2878 | 0.8299 | 0.4330 | 0.0271 | 0.0352 | 0.0748 | 0.0457 | 3.61 |
| Cl a | 0.4419 | 0.2831 | 0.6904 | 0.0275 | 0.0406 | 0.0914 | 0.0532 | 4.20 |
| Cl a | 0.8974 | 0.5618 | 0.2463 | 0.0250 | 0.0395 | 0.1462 | 0.0702 | 5.55 |
| Cl a | 0.8107 | 0.3890 | 0.6274 | 0.0257 | 0.0292 | 0.0339 | 0.0296 | 2.34 |
| Cl a | 0.5424 | 0.6476 | 0.5630 | 0.0252 | 0.0381 | 0.0558 | 0.0397 | 3.13 |
| Cl a | 0.6144 | 0.0164 | 0.5234 | 0.0260 | 0.0355 | 0.0741 | 0.0452 | 3.57 |
| Cl a | 0.0747 | 0.3321 | 0.0149 | 0.0211 | 0.0366 | 0.1104 | 0.0560 | 4.42 |
| Cl a | 0.1169 | 0.1115 | 0.5996 | 0.0250 | 0.0359 | 0.0664 | 0.0424 | 3.35 |
| Cl a | 0.5443 | 0.4330 | 0.1736 | 0.0240 | 0.0301 | 0.0597 | 0.0379 | 2.99 |
| Cl a | 0.0044 | 0.7611 | 0.7364 | 0.0255 | 0.0379 | 0.0480 | 0.0371 | 2.93 |
| Cl a | 0.2725 | 0.6943 | 0.1845 | 0.0291 | 0.0350 | 0.0507 | 0.0383 | 3.02 |
| Cl a | 0.4836 | 0.7341 | 0.7989 | 0.0462 | 0.0789 | 0.0847 | 0.0699 | 5.52 |
| Cl a | 0.4602 | 0.4256 | 0.9380 | 0.0274 | 0.0312 | 0.0402 | 0.0329 | 2.60 |
| Cl a | 0.1726 | 0.7043 | 0.9439 | 0.0260 | 0.0326 | 0.0988 | 0.0525 | 4.14 |
| Cl a | 0.2616 | 0.0590 | 0.8167 | 0.0247 | 0.0412 | 0.0424 | 0.0361 | 2.85 |
| Cl a | 0.9417 | 0.0165 | 0.3656 | 0.0309 | 0.0551 | 0.0759 | 0.0540 | 4.26 |
| Cl a | 0.7299 | 0.1517 | 0.9837 | 0.0244 | 0.0327 | 0.0617 | 0.0396 | 3.13 |
| Cl a | 0.1903 | 0.4787 | 0.5625 | 0.0266 | 0.0389 | 0.0570 | 0.0408 | 3.22 |
| Cl a | 0.6421 | 0.7867 | 0.0976 | 0.0276 | 0.0335 | 0.2602 | 0.1071 | 8.46 |
| K a | 0.7864 | 0.4977 | 0.0485 | 0.0324 | 0.0346 | 0.0591 | 0.0420 | 3.32 |
| K a | 0.0140 | 0.9872 | 0.9246 | 0.0333 | 0.0419 | 0.0531 | 0.0428 | 3.38 |
| K a | 0.2656 | 0.8226 | 0.6317 | 0.0356 | 0.0399 | 0.0497 | 0.0417 | 3.29 |
| K a | 0.4609 | 0.3038 | 0.4929 | 0.0365 | 0.0439 | 0.0515 | 0.0439 | 3.47 |
| Cs a | 0.7302 | 0.1431 | 0.1993 | 0.0282 | 0.0287 | 0.0573 | 0.0381 | 3.01 |
| Cs a | 0.1285 | 0.4008 | 0.7802 | 0.0274 | 0.0306 | 0.0749 | 0.0443 | 3.50 |
| Cs a | 0.6033 | 0.7276 | 0.3443 | 0.0281 | 0.0325 | 0.0734 | 0.0447 | 3.53 |
| Au a | 0.6436 | 0.9156 | 0.7768 | 0.0278 | 0.0371 | 0.0820 | 0.0490 | 3.87 |
| Au a | 0.0912 | 0.2089 | 0.3471 | 0.0283 | 0.0365 | 0.0692 | 0.0447 | 3.53 |
| Hg a | 0.6318 | 0.4289 | 0.7806 | 0.0260 | 0.0357 | 0.1321 | 0.0646 | 5.10 |
| Hg a | 0.2316 | 0.9984 | 0.2088 | 0.0287 | 0.0340 | 0.0442 | 0.0357 | 2.81 |
| Hg a | 0.4034 | 0.7463 | 0.0251 | 0.0289 | 0.0342 | 0.1025 | 0.0552 | 4.36 |
| Hg a | 0.3099 | 0.3901 | 0.0928 | 0.0218 | 0.0415 | 0.0646 | 0.0426 | 3.36 |
| Hg a | 0.8655 | 0.0636 | 0.5628 | 0.0247 | 0.0340 | 0.0679 | 0.0422 | 3.33 |
| Hg a | 0.1005 | 0.6929 | 0.3348 | 0.0230 | 0.0450 | 0.0825 | 0.0502 | 3.96 |
| Hg a | 0.9541 | 0.4318 | 0.4817 | 0.0299 | 0.0305 | 0.0354 | 0.0320 | 2.52 |
| Hg a | 0.4869 | 0.1181 | 0.9087 | 0.0251 | 0.0348 | 0.0370 | 0.0323 | 2.55 |
| Hg a | 0.7790 | 0.6980 | 0.6438 | 0.0270 | 0.0296 | 0.0345 | 0.0304 | 2.40 |

| T (K) | Mean U of Cl | Mean U of K | Mean U of Cs | Mean U of Au | Mean U of Hg |
| --- | --- | --- | --- | --- | --- |
| 0 | 0.0051 | 0.0053 | 0.0030 | 0.0025 | 0.0024 |
| 100 | 0.0171 | 0.0151 | 0.0144 | 0.0158 | 0.0144 |
| 200 | 0.0328 | 0.0287 | 0.0283 | 0.0313 | 0.0286 |
| 300 | 0.0487 | 0.0426 | 0.0424 | 0.0468 | 0.0428 |
| 400 | 0.0647 | 0.0566 | 0.0564 | 0.0624 | 0.0570 |
| 600 | 0.0968 | 0.0847 | 0.0846 | 0.0935 | 0.0855 |
| 900 | 0.1451 | 0.1269 | 0.1268 | 0.1403 | 0.1282 |

#### The strongest X-ray line, worked through

For 1 0 1, d = 7.4096 Å, so 2θ = 11.93° and sin θ/λ = 0.0675 per Å. Each element's sum is over its atoms in the calculated cell of 45, and holds their phases and thermal factors.

| Element | f (electrons) | Sum, real part | Imaginary part |
| --- | --- | --- | --- |
| Cl | 16.13 | −1.341 | 0.382 |
| K | 17.70 | 3.139 | −2.090 |
| Cs | 52.58 | 2.657 | −1.279 |
| Au | 77.14 | −1.775 | 0.844 |
| Hg | 78.08 | −7.838 | 4.156 |

Adding f times each sum gives |F| = 644.9 electrons. The line's strength is |F|² times the number of equivalent reflections, 2, times the Lorentz and polarisation factor (1 + cos²2θ)/(sin²θ·cos θ) = 182.1. Neutrons have the same form without the factor 1 + cos²2θ.

#### Lines

From 2θ = 3.1° to 70°, 309 distinct reflections reach 1% of the strongest for X-rays or for neutrons. These are the 150 strongest. Reflections that overlap are listed apart.

| h k l | d (Å) | 2θ (°) | Equivalents | X-ray F (electrons) | X-ray strength (strongest = 100) | Neutron F (fm) | Neutron strength (strongest = 100) |
| --- | --- | --- | --- | --- | --- | --- | --- |
| 1 0 −1 | 8.3132 | 10.63 | 2 | 68.0 | 1.4 | 17.6 | 3.2 |
| 1 0 1 | 7.4096 | 11.93 | 2 | 644.9 | 100.0 | 111.0 | 100.0 |
| 1 −1 0 | 6.6926 | 13.22 | 2 | 72.0 | 1.0 | 19.6 | 2.6 |
| 1 1 −1 | 6.2776 | 14.10 | 2 | 194.9 | 6.5 | 14.8 | 1.3 |
| −1 1 2 | 4.8929 | 18.12 | 2 | 265.7 | 7.2 | 94.7 | 32.0 |
| 1 −1 3 | 4.1564 | 21.36 | 2 | 243.1 | 4.3 | 14.8 | 0.6 |
| 0 1 3 | 4.0889 | 21.72 | 2 | 414.4 | 12.1 | 14.6 | 0.5 |
| −2 1 1 | 4.0772 | 21.78 | 2 | 416.8 | 12.2 | 4.3 | 0.0 |
| 1 2 0 | 3.9548 | 22.46 | 2 | 157.9 | 1.6 | 34.5 | 2.8 |
| 1 2 −2 | 3.9046 | 22.76 | 2 | 614.4 | 24.2 | 80.3 | 14.8 |
| 1 −2 2 | 3.8943 | 22.82 | 2 | 74.5 | 0.4 | 39.4 | 3.5 |
| 0 0 4 | 3.8058 | 23.35 | 2 | 219.2 | 2.9 | 44.5 | 4.3 |
| 0 2 −3 | 3.7964 | 23.41 | 2 | 837.9 | 42.4 | 155.7 | 52.5 |
| 2 0 2 | 3.7048 | 24.00 | 2 | 821.4 | 38.7 | 66.5 | 9.1 |
| 2 −2 1 | 3.3071 | 26.94 | 2 | 289.0 | 3.8 | 80.1 | 10.6 |
| −2 1 3 | 3.2771 | 27.19 | 2 | 319.1 | 4.5 | 41.1 | 2.7 |
| 0 2 −4 | 3.2675 | 27.27 | 2 | 205.3 | 1.8 | 40.1 | 2.6 |
| −1 1 4 | 3.2320 | 27.58 | 2 | 552.3 | 13.0 | 140.4 | 31.2 |
| −2 2 1 | 3.2308 | 27.59 | 2 | 333.4 | 4.7 | 84.7 | 11.3 |
| 2 2 −1 | 3.1906 | 27.94 | 2 | 515.1 | 11.0 | 74.4 | 8.5 |
| 2 0 −4 | 3.1285 | 28.51 | 2 | 177.7 | 1.3 | 48.6 | 3.5 |
| 2 1 −4 | 3.0719 | 29.04 | 2 | 604.0 | 14.0 | 196.4 | 55.3 |
| 0 0 5 | 3.0447 | 29.31 | 2 | 238.7 | 2.1 | 62.0 | 5.4 |
| 0 3 0 | 3.0323 | 29.43 | 2 | 563.0 | 11.8 | 185.3 | 48.0 |
| 1 1 −5 | 3.0208 | 29.55 | 2 | 534.7 | 10.5 | 233.6 | 75.7 |
| 1 −2 4 | 3.0205 | 29.55 | 2 | 387.3 | 5.5 | 47.2 | 3.1 |
| −2 2 2 | 3.0024 | 29.73 | 2 | 444.9 | 7.2 | 111.2 | 17.0 |
| 1 −3 1 | 2.9785 | 29.98 | 2 | 427.8 | 6.5 | 193.5 | 50.6 |
| 1 1 4 | 2.9581 | 30.19 | 2 | 25.7 | 0.0 | 85.2 | 9.7 |
| 3 −1 0 | 2.9492 | 30.28 | 2 | 23.1 | 0.0 | 80.4 | 8.6 |
| 1 −3 0 | 2.9434 | 30.34 | 2 | 161.4 | 0.9 | 52.3 | 3.6 |
| 2 2 1 | 2.9164 | 30.63 | 2 | 227.2 | 1.8 | 63.6 | 5.2 |
| 3 0 1 | 2.9089 | 30.71 | 2 | 199.8 | 1.4 | 108.4 | 15.2 |
| 1 −3 2 | 2.9032 | 30.77 | 2 | 174.9 | 1.0 | 80.2 | 8.3 |
| 3 1 −1 | 2.8698 | 31.14 | 2 | 191.0 | 1.2 | 55.9 | 3.9 |
| 2 −2 3 | 2.8679 | 31.16 | 2 | 305.9 | 3.1 | 110.7 | 15.4 |
| 2 1 3 | 2.8545 | 31.31 | 2 | 203.5 | 1.3 | 103.1 | 13.2 |
| 1 −1 5 | 2.8314 | 31.57 | 2 | 282.4 | 2.6 | 103.3 | 13.1 |
| −1 3 1 | 2.8087 | 31.84 | 2 | 760.1 | 18.2 | 216.4 | 56.5 |
| −3 1 2 | 2.8069 | 31.86 | 2 | 294.6 | 2.7 | 61.5 | 4.6 |
| 2 −1 4 | 2.7866 | 32.09 | 2 | 197.4 | 1.2 | 80.5 | 7.7 |
| −2 2 3 | 2.7248 | 32.84 | 2 | 197.7 | 1.1 | 47.8 | 2.6 |
| 2 0 −5 | 2.6992 | 33.16 | 2 | 674.3 | 13.1 | 182.0 | 37.0 |
| 0 1 −6 | 2.5851 | 34.67 | 2 | 338.2 | 3.0 | 28.1 | 0.8 |
| 1 3 −4 | 2.5639 | 34.97 | 2 | 410.4 | 4.3 | 124.2 | 15.6 |
| 3 0 3 | 2.4699 | 36.35 | 2 | 684.4 | 11.0 | 232.8 | 51.2 |
| −2 2 4 | 2.4465 | 36.71 | 2 | 642.5 | 9.5 | 195.0 | 35.3 |
| 3 2 0 | 2.4449 | 36.73 | 2 | 607.1 | 8.5 | 133.8 | 16.6 |
| 2 1 −6 | 2.3646 | 38.02 | 2 | 277.9 | 1.6 | 59.4 | 3.1 |
| −1 2 5 | 2.3253 | 38.69 | 2 | 236.5 | 1.1 | 78.1 | 5.1 |
| −3 2 3 | 2.3210 | 38.77 | 2 | 211.8 | 0.9 | 68.6 | 3.9 |
| 2 −2 5 | 2.3171 | 38.83 | 2 | 561.0 | 6.4 | 61.2 | 3.1 |
| −4 1 1 | 2.2521 | 40.00 | 2 | 313.1 | 1.9 | 62.4 | 3.1 |
| 1 3 3 | 2.2515 | 40.01 | 2 | 401.1 | 3.1 | 12.0 | 0.1 |
| 3 −3 1 | 2.2251 | 40.51 | 2 | 555.3 | 5.7 | 93.6 | 6.8 |
| 2 1 5 | 2.2076 | 40.84 | 2 | 570.8 | 5.9 | 182.8 | 25.6 |
| 4 −1 1 | 2.2021 | 40.95 | 2 | 513.6 | 4.8 | 163.1 | 20.3 |
| 4 1 −2 | 2.1926 | 41.14 | 2 | 481.7 | 4.2 | 148.9 | 16.7 |
| 2 3 2 | 2.1816 | 41.35 | 2 | 480.3 | 4.1 | 149.2 | 16.7 |
| 1 4 −3 | 2.1813 | 41.36 | 2 | 139.3 | 0.3 | 62.7 | 2.9 |
| 0 0 7 | 2.1748 | 41.49 | 2 | 526.9 | 4.9 | 89.7 | 6.0 |
| 0 4 −4 | 2.1569 | 41.85 | 2 | 43.5 | 0.0 | 66.7 | 3.3 |
| 4 0 2 | 2.1097 | 42.83 | 2 | 65.4 | 0.1 | 66.6 | 3.1 |
| 1 −1 7 | 2.1030 | 42.97 | 2 | 267.3 | 1.2 | 70.5 | 3.5 |
| 1 4 −4 | 2.1006 | 43.03 | 2 | 224.4 | 0.8 | 67.2 | 3.1 |
| 3 1 4 | 2.0895 | 43.27 | 2 | 56.9 | 0.1 | 66.7 | 3.1 |
| 3 −3 3 | 2.0854 | 43.35 | 2 | 201.9 | 0.6 | 64.7 | 2.9 |
| 1 4 1 | 2.0826 | 43.42 | 2 | 232.2 | 0.9 | 76.8 | 4.0 |
| 4 1 −4 | 2.0460 | 44.23 | 2 | 334.5 | 1.7 | 98.7 | 6.5 |
| 0 2 6 | 2.0444 | 44.27 | 2 | 468.9 | 3.3 | 87.6 | 5.1 |
| −4 2 2 | 2.0386 | 44.40 | 2 | 430.6 | 2.8 | 80.8 | 4.3 |
| 1 4 −5 | 1.9931 | 45.47 | 2 | 595.6 | 5.1 | 212.3 | 28.6 |
| 4 2 −3 | 1.9856 | 45.65 | 2 | 193.2 | 0.5 | 63.4 | 2.5 |
| −3 2 5 | 1.9791 | 45.81 | 2 | 236.1 | 0.8 | 67.4 | 2.8 |
| 2 4 0 | 1.9774 | 45.85 | 2 | 254.1 | 0.9 | 89.4 | 5.0 |
| −2 2 6 | 1.9697 | 46.04 | 2 | 194.1 | 0.5 | 114.5 | 8.1 |
| 2 4 −4 | 1.9523 | 46.48 | 2 | 441.9 | 2.7 | 60.3 | 2.2 |
| 4 2 −4 | 1.9230 | 47.23 | 2 | 221.4 | 0.6 | 67.9 | 2.7 |
| 4 2 1 | 1.9146 | 47.45 | 2 | 730.6 | 6.9 | 205.2 | 24.8 |
| 0 4 −6 | 1.8982 | 47.88 | 2 | 479.8 | 2.9 | 127.4 | 9.4 |
| 1 4 −6 | 1.8716 | 48.61 | 2 | 248.1 | 0.8 | 85.7 | 4.2 |
| 2 3 4 | 1.8661 | 48.76 | 2 | 296.3 | 1.1 | 121.6 | 8.3 |
| −2 4 3 | 1.8558 | 49.05 | 2 | 155.6 | 0.3 | 115.6 | 7.4 |
| 2 3 −7 | 1.8552 | 49.07 | 2 | 289.2 | 1.0 | 69.0 | 2.7 |
| 4 0 4 | 1.8524 | 49.14 | 2 | 676.1 | 5.5 | 150.2 | 12.5 |
| 0 5 −1 | 1.8519 | 49.16 | 2 | 334.2 | 1.3 | 94.6 | 5.0 |
| 4 −3 2 | 1.8436 | 49.39 | 2 | 411.0 | 2.0 | 215.5 | 25.6 |
| 5 0 −1 | 1.8392 | 49.52 | 2 | 169.0 | 0.3 | 67.9 | 2.5 |
| 1 −5 2 | 1.8363 | 49.60 | 2 | 446.6 | 2.3 | 105.4 | 6.1 |
| 3 2 −7 | 1.8321 | 49.72 | 2 | 324.9 | 1.2 | 86.0 | 4.0 |
| 5 0 −2 | 1.8281 | 49.84 | 2 | 244.0 | 0.7 | 98.2 | 5.2 |
| 3 −2 6 | 1.8278 | 49.85 | 2 | 512.0 | 3.0 | 170.0 | 15.6 |
| 2 2 −8 | 1.8186 | 50.12 | 2 | 416.9 | 2.0 | 102.7 | 5.7 |
| 1 0 8 | 1.8162 | 50.19 | 2 | 373.8 | 1.6 | 189.4 | 19.2 |
| 2 4 2 | 1.8131 | 50.28 | 2 | 259.8 | 0.8 | 90.9 | 4.4 |
| −3 1 7 | 1.8023 | 50.60 | 2 | 71.1 | 0.1 | 85.3 | 3.8 |
| 3 4 −3 | 1.7977 | 50.74 | 2 | 478.9 | 2.6 | 101.0 | 5.4 |
| 5 1 −1 | 1.7855 | 51.12 | 2 | 335.5 | 1.2 | 153.2 | 12.2 |
| 3 3 3 | 1.7805 | 51.27 | 2 | 321.4 | 1.1 | 147.4 | 11.2 |
| 0 3 6 | 1.7748 | 51.45 | 2 | 84.2 | 0.1 | 70.0 | 2.5 |
| 2 −3 7 | 1.7635 | 51.80 | 2 | 153.2 | 0.2 | 92.6 | 4.4 |
| 0 4 −7 | 1.7629 | 51.82 | 2 | 309.3 | 1.0 | 86.2 | 3.8 |
| 5 1 −3 | 1.7580 | 51.97 | 2 | 357.8 | 1.4 | 135.9 | 9.3 |
| 1 2 7 | 1.7408 | 52.53 | 2 | 239.2 | 0.6 | 93.1 | 4.3 |
| 2 −4 6 | 1.7308 | 52.85 | 2 | 56.3 | 0.0 | 74.6 | 2.7 |
| 2 −5 3 | 1.7202 | 53.21 | 2 | 146.4 | 0.2 | 82.1 | 3.3 |
| 2 −1 8 | 1.7175 | 53.30 | 2 | 393.5 | 1.5 | 152.9 | 11.3 |
| 2 4 3 | 1.7115 | 53.50 | 2 | 258.9 | 0.7 | 97.5 | 4.6 |
| 4 −2 5 | 1.7096 | 53.56 | 2 | 179.9 | 0.3 | 77.6 | 2.9 |
| 4 −3 4 | 1.7070 | 53.65 | 2 | 293.3 | 0.8 | 110.8 | 5.9 |
| 3 −2 7 | 1.6781 | 54.65 | 2 | 256.7 | 0.6 | 82.5 | 3.2 |
| 3 −4 5 | 1.6741 | 54.79 | 2 | 123.0 | 0.1 | 78.8 | 2.9 |
| −5 2 3 | 1.6674 | 55.03 | 2 | 328.4 | 1.0 | 166.0 | 12.7 |
| 0 4 5 | 1.6655 | 55.10 | 2 | 42.3 | 0.0 | 76.4 | 2.7 |
| −4 4 1 | 1.6532 | 55.54 | 2 | 86.4 | 0.1 | 98.3 | 4.4 |
| 1 −2 9 | 1.6444 | 55.86 | 2 | 124.7 | 0.1 | 80.8 | 2.9 |
| −3 3 6 | 1.6310 | 56.37 | 2 | 334.6 | 1.0 | 133.7 | 7.9 |
| 4 −1 6 | 1.6225 | 56.69 | 2 | 39.7 | 0.0 | 76.3 | 2.6 |
| −1 1 9 | 1.6187 | 56.83 | 2 | 86.1 | 0.1 | 86.6 | 3.3 |
| 0 3 7 | 1.6170 | 56.90 | 2 | 229.0 | 0.5 | 110.2 | 5.3 |
| 4 4 −2 | 1.5953 | 57.74 | 2 | 541.6 | 2.4 | 199.4 | 17.0 |
| 4 −4 4 | 1.5641 | 59.01 | 2 | 352.6 | 1.0 | 80.3 | 2.7 |
| 3 2 −9 | 1.5562 | 59.34 | 2 | 326.5 | 0.8 | 143.0 | 8.4 |
| 3 3 5 | 1.5551 | 59.38 | 2 | 387.8 | 1.2 | 128.1 | 6.7 |
| 5 −3 3 | 1.5378 | 60.12 | 2 | 442.1 | 1.5 | 112.9 | 5.1 |
| 1 −6 1 | 1.5344 | 60.27 | 2 | 224.2 | 0.4 | 109.8 | 4.8 |
| 6 0 −1 | 1.5320 | 60.37 | 2 | 324.3 | 0.8 | 110.3 | 4.9 |
| 2 0 9 | 1.5226 | 60.78 | 2 | 439.1 | 1.4 | 119.5 | 5.6 |
| 5 3 −4 | 1.5210 | 60.85 | 2 | 340.5 | 0.9 | 138.5 | 7.6 |
| 3 5 0 | 1.5125 | 61.23 | 2 | 286.9 | 0.6 | 113.8 | 5.1 |
| 2 2 −10 | 1.5104 | 61.33 | 2 | 272.0 | 0.5 | 84.2 | 2.8 |
| 2 −4 8 | 1.5103 | 61.33 | 2 | 344.4 | 0.9 | 94.8 | 3.5 |
| 6 −1 1 | 1.4958 | 61.99 | 2 | 106.9 | 0.1 | 90.2 | 3.1 |
| 3 −4 7 | 1.4942 | 62.07 | 2 | 158.4 | 0.2 | 112.1 | 4.8 |
| 1 4 6 | 1.4903 | 62.24 | 2 | 258.3 | 0.5 | 87.1 | 2.9 |
| −1 6 1 | 1.4799 | 62.73 | 2 | 315.1 | 0.7 | 132.9 | 6.7 |
| 5 −4 0 | 1.4771 | 62.86 | 2 | 311.1 | 0.7 | 112.5 | 4.8 |
| 2 −6 0 | 1.4717 | 63.12 | 2 | 200.2 | 0.3 | 116.2 | 5.0 |
| 1 0 10 | 1.4708 | 63.16 | 2 | 246.7 | 0.4 | 81.4 | 2.5 |
| −6 2 2 | 1.4641 | 63.49 | 2 | 199.6 | 0.3 | 133.7 | 6.6 |
| 4 1 −9 | 1.4632 | 63.53 | 2 | 226.7 | 0.3 | 98.1 | 3.6 |
| 3 1 −10 | 1.4565 | 63.86 | 2 | 188.2 | 0.2 | 109.8 | 4.4 |
| 0 1 10 | 1.4537 | 64.00 | 2 | 262.2 | 0.5 | 91.9 | 3.1 |
| −5 4 2 | 1.4425 | 64.55 | 2 | 294.1 | 0.6 | 94.0 | 3.2 |
| 1 2 9 | 1.4379 | 64.78 | 2 | 186.9 | 0.2 | 95.5 | 3.3 |
| 1 3 8 | 1.4309 | 65.14 | 2 | 112.4 | 0.1 | 101.6 | 3.7 |
| 3 5 2 | 1.4209 | 65.65 | 2 | 339.0 | 0.7 | 98.3 | 3.4 |
| −3 3 8 | 1.4096 | 66.25 | 2 | 287.0 | 0.5 | 90.7 | 2.9 |
| −2 6 2 | 1.4043 | 66.53 | 2 | 402.8 | 1.0 | 113.0 | 4.4 |
| −3 5 5 | 1.3640 | 68.77 | 2 | 396.6 | 0.9 | 145.9 | 7.1 |

### Limits

As a test, six supercells were drawn from the harmonic phonons' own distribution of displacements, with zero-point motion. This is the rms force that the harmonic constants miss in them, as a share of the whole, at the first of 100, 300 and 600 K where it passes 40%. The test's supercell is smaller than the phonons', and has harmonic constants of its own. A large share need not shift an element's mean frequency much.

| T (K) | All atoms of ordering F1-1 | Cl | K | Cs | Au | Hg |
| --- | --- | --- | --- | --- | --- | --- |
| 300 | 52% | 53% | 47% | 47% | 34% | 55% |

| T (K) | All atoms of ordering F1-4 | Cl | K | Cs | Au | Hg |
| --- | --- | --- | --- | --- | --- | --- |
| 300 | 52% | 53% | 53% | 61% | 32% | 54% |

Texture, absorption, anomalous scattering and diffuse scattering are left out. No thermal expansion could be calculated for ordering F1-4, so its cell is the static one, and a warm sample's lines would shift. Each ordering is periodic, so lines that come only from its order would be weaker, broader or absent in a disordered sample. Neutrons are strongly absorbed by natural Hg, and that absorption is left out. In ordering F1-1 52% of the rms force at 300 K isn't harmonic, so its values at that temperature and above are rough. In ordering F1-4 52% of the rms force at 300 K isn't harmonic, so its values at that temperature and above are rough. No separate long-range electric term is added to the phonons, so the splitting of longitudinal from transverse optical modes is missing at Γ and rough near it.

## Optical properties of Cs3K4Hg9Au2Cl27 in polymorph F1

Values are weighted means over 2 orderings of this polymorph, ordering F1-1 (P1) (51%) and ordering F1-2 (P1) (38%), which together stand for 89% of its weight at 300 K. Each one's share includes the orderings that it stands for, which have no DFT of their own.

### Ordering F1-1 (P1)

#### Set-up

The cell has 45 atoms, and these vectors in Å, which fix the axes x, y and z and all fractional coordinates: a₁ = (9.2098, -0.0250, 0.0514); a₂ = (-0.3194, 9.3211, -0.0048); a₃ = (-2.0331, -3.1685, 15.0963). The ground state is that of r²SCAN+rVV10 in VASP, at 600 eV on a 3×3×2 mesh, with 470 valence electrons.

```
       N       E                     dE             d eps       ncg     rms          rms(c)
DAV:   1    -0.860169839976E+03   -0.86017E+03   -0.96907E+00  7950   0.147E+01    0.816E+00
DAV:   2    -0.860153949777E+03    0.15890E-01   -0.52660E-01 10185   0.404E+00    0.500E+00
DAV:   3    -0.860161054391E+03   -0.71046E-02   -0.15178E-01 10290   0.213E+00    0.103E+00
DAV:   4    -0.860159047344E+03    0.20070E-02   -0.24827E-02 10230   0.114E+00    0.810E-01
DAV:   5    -0.860159424436E+03   -0.37709E-03   -0.65074E-03 10980   0.282E-01    0.290E-01
DAV:   6    -0.860159380885E+03    0.43551E-04   -0.84145E-04  9960   0.265E-01    0.156E-01
DAV:   7    -0.860159410167E+03   -0.29282E-04   -0.35346E-04  9120   0.899E-02    0.713E-02
DAV:   8    -0.860159388662E+03    0.21504E-04   -0.53247E-05  5925   0.540E-02    0.186E-02
DAV:   9    -0.860159387876E+03    0.78642E-06   -0.27169E-05  4950   0.208E-02
   1 F= -.86015939E+03 E0= -.86015939E+03  d E =-.893232E-61
```

Its density was then held while many empty bands were found on other meshes. ε₂ is the sum of the squared dipoles of all the vertical transitions at each energy, broadened by Gaussians of 0.1 eV, since tetrahedra need too much memory in so large a cell. This treats electrons and holes as independent, so it has no excitons, no local fields and no transitions that need a phonon. These are the optical run's main settings.

```
ENCUT = 600
NBANDS = 592
ISMEAR = 0
SIGMA = 0.1
METAGGA = R2SCAN
LUSE_VDW = True
BPARAM = 11.95
CPARAM = 0.0093
ICHARG = 11
LOPTICS = True
OMEGAMAX = 120
NEDOS = 12001
CSHIFT = 1e-06
```

#### Convergence

Both meshes are moved off Γ by half a step, along each axis that has more than one point. A point that lies right on a light band's edge gives that edge too much weight, and here the edge is at Γ.

On the 2×2×1 mesh VASP's real part begins with the static tensor:

```
  frequency dependent      REAL DIELECTRIC FUNCTION (independent particle, no local field effects) density-density
     E(ev)        X           Y           Z
    0.000000    3.884692    3.436006    3.520248
```

On the 3×3×2 mesh VASP's real part begins with the static tensor:

```
  frequency dependent      REAL DIELECTRIC FUNCTION (independent particle, no local field effects) density-density
     E(ev)        X           Y           Z
    0.000000    3.891100    3.438090    3.527746
```

| Mesh | Distinct points | Bands | Complete to (eV) | Least direct gap (eV) | ε₁(0) along x | Along y | Along z | Mean |
| --- | --- | --- | --- | --- | --- | --- | --- | --- |
| 2×2×1 | 2 | 600 | 23.76 | 3.000 | 3.884 | 3.436 | 3.520 | 3.613 |
| 3×3×2 | 9 | 600 | 23.61 | 2.901 | 3.891 | 3.438 | 3.527 | 3.619 |

A run is complete up to its top band's lowest level, measured from the valence top. VASP rounds the number of bands up to suit its processors, so two meshes can have unlike numbers. The finer mesh is the one used from here on. As a check, the static limit was also summed directly from the dipoles at the mesh's points, as ε = 1 + (8π e²/V) Σ w r²/ΔE, where r² is the squared dipole as a mean over x, y and z, with e² = 14.400 eV Å, V = 1296.71 Å³ and w each point's weight with its spins. That gives 3.619, against 3.619 from VASP. Up to 21 eV, where both runs are complete, this sum is 3.514 on the coarser mesh and 3.519 on the finer. The table shows how this sum and the oscillator strengths build up with the transitions' energy.

| Up to (eV) | ε₁(0) so far | Electrons' worth of strength |
| --- | --- | --- |
| 3 | 1.001 | 0.00 |
| 4 | 1.136 | 1.74 |
| 5 | 1.339 | 5.56 |
| 6 | 1.633 | 14.32 |
| 7 | 2.029 | 29.75 |
| 8 | 2.266 | 42.11 |
| 9 | 2.456 | 55.04 |
| 10 | 2.650 | 71.51 |
| 12 | 2.930 | 103.09 |
| 14 | 3.159 | 139.56 |
| 16 | 3.334 | 176.05 |
| 18 | 3.431 | 202.23 |
| 20 | 3.493 | 223.17 |
| 22 | 3.546 | 245.52 |
| 24 | 3.582 | 263.21 |
| 26 | 3.601 | 273.87 |
| 28 | 3.611 | 280.59 |
| 30 | 3.615 | 284.02 |
| all | 3.619 | 294.68 |

A complete set of bands would give about the cell's 470 electrons, so 175 are missing, all in transitions above 23.61 eV. One electron's strength at the energy ΔE adds (4π e² ħ²/mV)/ΔE² = 1.06 eV²/ΔE² to the static permittivity. So the permittivity here is too low, by at most 175 × 1.06/23.61² = 0.33, and by less as far as those transitions lie higher.

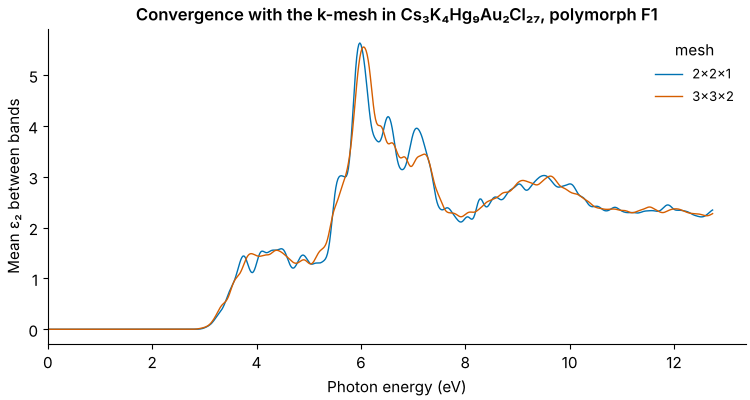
Ordering F1-1 (P1). The mean ε₂ of transitions between bands on each k-mesh, as calculated, with no shift and no further smoothing.

#### The gap

The band edges were sought on the finer mesh and in a further run at the held density, at Γ and at the band edges' own points. These are VASP's levels in eV round the gap, where the edges and the least direct gap lie.

```
 k-point     4 :       0.1667    0.5000    0.2500
  band No.  band energies     occupation
    234       0.6190      2.00000
    235       0.6846      2.00000
    236       3.8138      0.00000
    237       3.8676      0.00000
 k-point     3 :       0.0000    0.0000    0.0000
  band No.  band energies     occupation
    234       0.6273      2.00000
    235       0.6366      2.00000
    236       3.3898      0.00000
    237       3.8390      0.00000
```

So r²SCAN+rVV10 has the valence top at (0.167, 0.5, 0.25) and the conduction bottom at Γ, and its gap is 3.3898 − 0.6846 = 2.705 eV. The least direct gap is 2.753 eV, at Γ.

A semilocal functional tends to make gaps too narrow, so the levels were calculated again in the hybrid HSE06. A gap needs fewer k-points than a spectrum does. It was run at 500 eV on a 2×2×1 mesh, with the band edges' own points added at no weight where the mesh lacks them. r²SCAN was run first with the same settings and no rVV10, to give the starting orbitals and a gap to compare with.

```
 k-point     3 :       0.0000    0.5000    0.0000
  band No.  band energies     occupation
    234       0.5940      2.00000
    235       0.7015      2.00000
    236       3.8331      0.00000
    237       3.8750      0.00000
 k-point     1 :       0.0000    0.0000    0.0000
  band No.  band energies     occupation
    234       0.6402      2.00000
    235       0.6492      2.00000
    236       3.4293      0.00000
    237       3.8658      0.00000
```

Its gap is 3.4293 − 0.7015 = 2.728 eV, and its least direct gap among these few points 2.780 eV. The hybrid then took these settings and cycles.

```
ENCUT = 500
NBANDS = 260
GGA = PE
LHFCALC = True
HFSCREEN = 0.20787
PRECFOCK = Fast
```

```
       N       E                     dE             d eps       ncg     rms          rms(c)
DAV:   1    -0.147550844756E+03   -0.14755E+03   -0.52167E+00  3500   0.108E+01    0.217E+01
DAV:   2    -0.147622481264E+03   -0.71637E-01   -0.50562E-01  4400   0.257E+00    0.189E+01
DAV:   3    -0.147616678314E+03    0.58030E-02   -0.36940E-02  4860   0.777E-01    0.150E+01
DAV:   4    -0.147612800531E+03    0.38778E-02   -0.78082E-03  2920   0.333E-01    0.114E+01
DAV:   5    -0.147611680573E+03    0.11200E-02   -0.25218E-03  2060   0.223E-01    0.865E+00
DAV:   6    -0.147611386779E+03    0.29379E-03   -0.21154E-03  1840   0.232E-01    0.658E+00
DAV:   7    -0.147611367861E+03    0.18918E-04   -0.13501E-03  1600   0.209E-01
   1 F= -.14761137E+03 E0= -.14761137E+03  d E =-.795790E-45
```

These are its levels at every point that was run.

```
 k-point     1 :       0.0000    0.0000    0.0000
  band No.  band energies     occupation
    234       0.0881      2.00000
    235       0.1766      2.00000
    236       3.7651      0.00000
    237       4.2274      0.00000
 k-point     2 :       0.5000    0.0000    0.0000
  band No.  band energies     occupation
    234       0.0029      2.00000
    235       0.2298      2.00000
    236       4.2558      0.00000
    237       4.3123      0.00000
 k-point     3 :       0.0000    0.5000    0.0000
  band No.  band energies     occupation
    234       0.1107      2.00000
    235       0.2414      2.00000
    236       4.1883      0.00000
    237       4.2396      0.00000
 k-point     4 :       0.5000    0.5000    0.0000
  band No.  band energies     occupation
    234       0.1752      2.00000
    235       0.1800      2.00000
    236       4.2921      0.00000
    237       4.3462      0.00000
 k-point     5 :       0.3333    0.3333    0.5000
  band No.  band energies     occupation
    234       0.1672      2.00000
    235       0.2210      2.00000
    236       4.2725      0.00000
    237       4.3802      0.00000
```

The valence top lies at (0, 0.5, 0) and the conduction bottom at Γ, so the gap is 3.7651 − 0.2414 = 3.524 eV. Among these points the least direct gap is 3.588 eV, at Γ. At the same settings the hybrid thus changes the gap by +0.796 eV. Those settings, with no rVV10, a lower cutoff and fewer points, take the gap from r²SCAN+rVV10's 2.705 to 2.728 eV, which no error bar here covers. Against the gap of the spectrum's own bands, HSE06's lies 3.5237 − 2.7052 = 0.8185 eV higher. Moving all their empty levels up by that puts their least direct gap at 2.753 + 0.818 = 3.57 eV.

For an error bar both were run again on a 1×1×1 mesh. First r²SCAN, then HSE06:

```
 k-point     2 :       0.3333    0.3333    0.5000
  band No.  band energies     occupation
    234       0.6440      2.00000
    235       0.6858      2.00000
    236       3.9107      0.00000
    237       4.0173      0.00000
 k-point     1 :       0.0000    0.0000    0.0000
  band No.  band energies     occupation
    234       0.6456      2.00000
    235       0.6569      2.00000
    236       3.4311      0.00000
    237       3.8693      0.00000
```

```
 k-point     2 :       0.3333    0.3333    0.5000
  band No.  band energies     occupation
    234       0.1769      2.00000
    235       0.2339      2.00000
    236       4.2703      0.00000
    237       4.3790      0.00000
 k-point     1 :       0.0000    0.0000    0.0000
  band No.  band energies     occupation
    234       0.0825      2.00000
    235       0.1692      2.00000
    236       3.7798      0.00000
    237       4.2422      0.00000
```

Here the gaps are 3.4311 − 0.6858 = 2.745 eV and 3.7798 − 0.2339 = 3.546 eV, so the hybrid's change is +0.801 eV. HSE06's gaps on the two meshes differ by |3.5237 − 3.5459| = 0.0222 eV.

Heavy atoms' orbitals make up part of the band edges, so r²SCAN was also run with spinors and spin–orbit coupling, self-consistently on a 2×2×1 mesh with the band edges' own points added. Without the coupling it gave edges that are already printed above. These are the edges with it, where each level holds one electron.

```
 k-point     2 :       0.5000    0.0000    0.0000
  band No.  band energies     occupation
    467       0.7593      1.00000
    468       0.7593      1.00000
    469       0.8083      1.00000
    470       0.8083      1.00000
    471       3.8934      0.00000
    472       3.8934      0.00000
    473       3.9439      0.00000
    474       3.9439      0.00000
 k-point     1 :       0.0000    0.0000    0.0000
  band No.  band energies     occupation
    467       0.7649      1.00000
    468       0.7649      1.00000
    469       0.7975      1.00000
    470       0.7975      1.00000
    471       3.4342      0.00000
    472       3.4342      0.00000
    473       3.8655      0.00000
    474       3.8655      0.00000
```

The gap goes from 3.4293 − 0.7015 = 2.728 eV to 3.4342 − 0.8083 = 2.626 eV, a change of -0.102 eV. Added to HSE06's gap, that gives 3.42 eV. The spectrum below leaves the coupling out.

#### Which transitions are allowed

A transition's oscillator strength along an axis is f = ΔE |r|² / (ħ²/2m), with r the dipole between its two states, read from VASP's file WAVEDER. It is added up over degenerate levels, for one spin. ħ²/2m is 3.810 eV Å². Here and below, physical constants are CODATA's. V1 is the highest filled band and C1 the lowest empty one. Here a transition counts as allowed if f reaches 0.05 along some axis, as forbidden if it stays under 0.001, and as weak in between. These are the lowest at the points of the further run, among those from at most the 11 highest filled bands to at most the 7 lowest empty ones, with r²SCAN+rVV10's own energies.

At (-0.167, 0.167, 0.25):

| ΔE (eV) | From | To | r² along x, y, z (Å²) | f along x | f along y | f along z | Kind |
| --- | --- | --- | --- | --- | --- | --- | --- |
| 2.901 | V1 (Cl p 44%, Au d 26% and Hg d 21%) | C1 (Hg s 36%, Cl p 31%, Hg d 13% and Cl s 11%) | 0.0012, 0.0002, 0.0081 | 0.0009 | 0.0001 | 0.0061 | weak |
| 2.927 | V2 (Cl p 50% and Au d 37%) | C1 (Hg s 36%, Cl p 31%, Hg d 13% and Cl s 11%) | 0.0017, 0.0020, 0.0001 | 0.0013 | 0.0016 | 0.0001 | weak |
| 2.967 | V3 (Cl p 48%, Au d 34% and Hg d 14%) | C1 (Hg s 36%, Cl p 31%, Hg d 13% and Cl s 11%) | 0.0007, 0.0025, 0.0038 | 0.0005 | 0.0019 | 0.0030 | weak |
| 2.977 | V4 (Cl p 47%, Au d 37% and Hg d 11%) | C1 (Hg s 36%, Cl p 31%, Hg d 13% and Cl s 11%) | 0.0015, 0.0000, 0.0003 | 0.0012 | 0.0000 | 0.0003 | weak |
| 3.004 | V5 (Au d 49% and Cl p 45%) | C1 (Hg s 36%, Cl p 31%, Hg d 13% and Cl s 11%) | 0.0003, 0.0016, 0.0019 | 0.0003 | 0.0013 | 0.0015 | weak |
| 3.079 | V6 (Cl p 48% and Au d 45%) | C1 (Hg s 36%, Cl p 31%, Hg d 13% and Cl s 11%) | 0.0002, 0.0046, 0.0132 | 0.0001 | 0.0037 | 0.0106 | weak |
| 3.192 | V7 (Cl p 61%, Hg d 19% and Au d 12%) | C1 (Hg s 36%, Cl p 31%, Hg d 13% and Cl s 11%) | 0.0041, 0.0220, 0.0375 | 0.0034 | 0.0185 | 0.0314 | weak |
| 3.245 | V8 (Cl p 67% and Hg d 19%) | C1 (Hg s 36%, Cl p 31%, Hg d 13% and Cl s 11%) | 0.0019, 0.0247, 0.0152 | 0.0016 | 0.0210 | 0.0130 | weak |
| 3.301 | V1 (Cl p 44%, Au d 26% and Hg d 21%) | C2 (Cl p 37%, Hg s 37% and Hg d 13%) | 0.0001, 0.0300, 0.0230 | 0.0001 | 0.0260 | 0.0199 | weak |
| 3.326 | V2 (Cl p 50% and Au d 37%) | C2 (Cl p 37%, Hg s 37% and Hg d 13%) | 0.0035, 0.0177, 0.0002 | 0.0030 | 0.0155 | 0.0002 | weak |
| 3.329 | V9 (Cl p 69%, Hg d 16% and Au d 11%) | C1 (Hg s 36%, Cl p 31%, Hg d 13% and Cl s 11%) | 0.0406, 0.1669, 0.0285 | 0.0355 | 0.1458 | 0.0249 | allowed |
| 3.367 | V3 (Cl p 48%, Au d 34% and Hg d 14%) | C2 (Cl p 37%, Hg s 37% and Hg d 13%) | 0.0037, 0.0278, 0.0058 | 0.0033 | 0.0246 | 0.0052 | weak |

At (0.333, 0.333, 0.5):

| ΔE (eV) | From | To | r² along x, y, z (Å²) | f along x | f along y | f along z | Kind |
| --- | --- | --- | --- | --- | --- | --- | --- |
| 3.212 | V1 (Cl p 47%, Au d 23% and Hg d 23%) | C1 (Hg s 39%, Cl p 37% and Hg d 12%) | 0.0251, 0.0234, 0.0092 | 0.0211 | 0.0197 | 0.0078 | weak |
| 3.253 | V2 (Cl p 53%, Hg d 22% and Au d 17%) | C1 (Hg s 39%, Cl p 37% and Hg d 12%) | 0.0152, 0.0028, 0.0498 | 0.0130 | 0.0024 | 0.0425 | weak |
| 3.317 | V1 (Cl p 47%, Au d 23% and Hg d 23%) | C2 (Cl p 38%, Hg s 36% and Hg d 12%) | 0.0208, 0.0029, 0.0036 | 0.0181 | 0.0026 | 0.0031 | weak |
| 3.353 | V3 (Cl p 47% and Au d 46%) | C1 (Hg s 39%, Cl p 37% and Hg d 12%) | 0.0103, 0.0110, 0.0037 | 0.0091 | 0.0097 | 0.0032 | weak |
| 3.358 | V2 (Cl p 53%, Hg d 22% and Au d 17%) | C2 (Cl p 38%, Hg s 36% and Hg d 12%) | 0.0297, 0.0090, 0.0027 | 0.0262 | 0.0079 | 0.0024 | weak |
| 3.398 | V4 (Cl p 48% and Au d 43%) | C1 (Hg s 39%, Cl p 37% and Hg d 12%) | 0.0083, 0.0101, 0.0025 | 0.0074 | 0.0090 | 0.0022 | weak |
| 3.420 | V1 (Cl p 47%, Au d 23% and Hg d 23%) | C3 (Hg s 39%, Cl p 35% and Hg d 10%) | 0.0026, 0.0207, 0.0233 | 0.0023 | 0.0186 | 0.0209 | weak |
| 3.422 | V5 (Cl p 50% and Au d 43%) | C1 (Hg s 39%, Cl p 37% and Hg d 12%) | 0.0029, 0.0173, 0.0034 | 0.0026 | 0.0155 | 0.0030 | weak |
| 3.457 | V3 (Cl p 47% and Au d 46%) | C2 (Cl p 38%, Hg s 36% and Hg d 12%) | 0.0073, 0.0025, 0.0035 | 0.0066 | 0.0023 | 0.0032 | weak |
| 3.461 | V2 (Cl p 53%, Hg d 22% and Au d 17%) | C3 (Hg s 39%, Cl p 35% and Hg d 10%) | 0.0027, 0.0096, 0.0075 | 0.0025 | 0.0087 | 0.0069 | weak |
| 3.467 | V6 (Cl p 52% and Au d 36%) | C1 (Hg s 39%, Cl p 37% and Hg d 12%) | 0.0029, 0.0019, 0.0056 | 0.0027 | 0.0017 | 0.0051 | weak |
| 3.503 | V4 (Cl p 48% and Au d 43%) | C2 (Cl p 38%, Hg s 36% and Hg d 12%) | 0.0079, 0.0088, 0.0135 | 0.0073 | 0.0081 | 0.0124 | weak |

At Γ:

| ΔE (eV) | From | To | r² along x, y, z (Å²) | f along x | f along y | f along z | Kind |
| --- | --- | --- | --- | --- | --- | --- | --- |
| 2.753 | V1 (Cl p 50%, Au d 31% and Hg d 15%) | C1 (Hg s 35%, Cl p 27%, Hg d 14% and Cl s 12%) | 0.0085, 0.0053, 0.0004 | 0.0061 | 0.0039 | 0.0003 | weak |
| 2.763 | V2 (Cl p 47%, Au d 32% and Hg d 16%) | C1 (Hg s 35%, Cl p 27%, Hg d 14% and Cl s 12%) | 0.0032, 0.0099, 0.0002 | 0.0023 | 0.0072 | 0.0001 | weak |
| 2.841 | V3 (Au d 46% and Cl p 45%) | C1 (Hg s 35%, Cl p 27%, Hg d 14% and Cl s 12%) | 0.0046, 0.0018, 0.0013 | 0.0034 | 0.0013 | 0.0009 | weak |
| 2.856 | V4 (Au d 47% and Cl p 45%) | C1 (Hg s 35%, Cl p 27%, Hg d 14% and Cl s 12%) | 0.0000, 0.0012, 0.0004 | 0.0000 | 0.0009 | 0.0003 | forbidden |
| 2.943 | V5 (Cl p 41%, Au d 34% and Hg d 16%) | C1 (Hg s 35%, Cl p 27%, Hg d 14% and Cl s 12%) | 0.0009, 0.0012, 0.0019 | 0.0007 | 0.0009 | 0.0014 | weak |
| 2.961 | V6 (Au d 50% and Cl p 46%) | C1 (Hg s 35%, Cl p 27%, Hg d 14% and Cl s 12%) | 0.0003, 0.0008, 0.0130 | 0.0003 | 0.0007 | 0.0101 | weak |
| 3.058 | V7 (Cl p 65% and Hg d 23%) | C1 (Hg s 35%, Cl p 27%, Hg d 14% and Cl s 12%) | 0.0160, 0.0938, 0.0022 | 0.0128 | 0.0753 | 0.0018 | allowed |
| 3.184 | V8 (Cl p 66% and Hg d 20%) | C1 (Hg s 35%, Cl p 27%, Hg d 14% and Cl s 12%) | 0.0104, 0.0007, 0.0066 | 0.0087 | 0.0005 | 0.0055 | weak |
| 3.202 | V1 (Cl p 50%, Au d 31% and Hg d 15%) | C2 (Cl p 38%, Hg s 37% and Hg d 13%) | 0.0006, 0.0064, 0.0052 | 0.0005 | 0.0054 | 0.0044 | weak |
| 3.212 | V2 (Cl p 47%, Au d 32% and Hg d 16%) | C2 (Cl p 38%, Hg s 37% and Hg d 13%) | 0.0003, 0.0029, 0.0106 | 0.0003 | 0.0025 | 0.0089 | weak |
| 3.229 | V9 (Cl p 71% and Hg d 15%) | C1 (Hg s 35%, Cl p 27%, Hg d 14% and Cl s 12%) | 0.0961, 0.0001, 0.1775 | 0.0814 | 0.0001 | 0.1504 | allowed |
| 3.273 | V10 (Cl p 62%, Au d 18% and Hg d 12%) | C1 (Hg s 35%, Cl p 27%, Hg d 14% and Cl s 12%) | 0.0006, 0.0031, 0.0057 | 0.0005 | 0.0027 | 0.0049 | weak |

The lowest transition, at Γ, goes from Cl p 50%, Au d 31% and Hg d 15% to Hg s 35%, Cl p 27%, Hg d 14% and Cl s 12%. It is weak, with f = 0.006 along x. The lowest allowed one at the points listed lies 0.305 eV higher, at Γ.

#### The spectrum

These are rows of VASP's imaginary part, every 0.1 eV and then every 0.5, on the 3×3×2 mesh, from just under the gap, before any shift.

```
  frequency dependent IMAGINARY DIELECTRIC FUNCTION (independent particle, no local field effects) density-density
     E(ev)      X         Y         Z
    2.500000    0.000000    0.000000    0.000000
    2.600000    0.000000    0.000000    0.000001
    2.700000    0.000020    0.000013    0.000098
    2.800000    0.000727    0.000705    0.003016
    2.900000    0.006436    0.008899    0.021190
    3.000000    0.022520    0.039147    0.050288
    3.100000    0.069918    0.104396    0.109764
    3.200000    0.192669    0.255302    0.240914
    3.300000    0.368834    0.491680    0.414777
    3.400000    0.493898    0.569264    0.549653
    3.500000    0.658641    0.903995    0.670281
    3.600000    0.855257    1.237818    0.907362
    3.700000    0.927311    1.335075    1.160751
    3.800000    1.073970    1.695952    1.372204
    3.900000    1.279051    1.628553    1.548155
    4.000000    1.419593    1.439770    1.493330
    4.100000    1.393300    1.496236    1.419784
    4.200000    1.427301    1.569700    1.404594
    4.300000    1.748480    1.381710    1.416789
    4.400000    1.890987    1.292067    1.490465
    4.500000    1.853404    1.247308    1.406115
    4.600000    1.723186    1.140791    1.363775
    4.700000    1.571810    1.000269    1.373310
    4.800000    1.557980    1.016261    1.357339
    4.900000    1.628983    1.112638    1.344432
    5.000000    1.496757    1.117764    1.288060
    5.100000    1.615239    1.126510    1.255577
    5.200000    2.039940    1.165775    1.416984
    5.300000    2.290410    1.107228    1.525984
    5.400000    2.965685    1.161487    1.727161
    5.500000    3.755093    1.240072    2.109843
    5.600000    4.134350    1.426077    2.486715
    5.700000    4.659934    1.692992    2.705305
    5.800000    5.467460    2.002075    3.121829
    5.900000    6.987820    2.656149    4.125869
    6.000000    8.342000    3.354206    4.719585
    6.100000    8.319338    3.721563    4.381224
    6.200000    6.972978    3.448352    3.932654
    6.300000    5.694562    2.866663    3.635405
    6.400000    5.448113    2.826518    3.621307
    6.500000    5.027778    2.578396    3.395718
    6.600000    5.022552    2.514618    3.483860
    6.700000    4.599655    2.560518    3.281024
    6.800000    4.166275    2.945694    3.078232
    6.900000    3.724709    3.000938    3.090835
    7.000000    3.667676    3.087462    2.960865
    7.100000    3.876138    3.450410    2.863218
    7.200000    3.934800    3.425405    2.951691
    7.300000    4.014849    3.072499    2.836016
    7.400000    3.354977    2.957204    2.418448
    7.500000    2.814254    2.771799    2.280174
    7.600000    2.598635    2.348877    2.189735
    7.700000    2.451130    2.251196    2.183691
    7.800000    2.262907    2.419257    2.148405
    7.900000    2.105986    2.446821    2.097295
    8.000000    2.204658    2.425702    2.161871
    8.100000    2.324532    2.417900    2.176653
    8.200000    2.318483    2.474344    2.124353
    8.300000    2.408698    2.560351    2.208242
    8.400000    2.521327    2.681866    2.277446
    8.500000    2.506473    2.777052    2.354147
    8.600000    2.548378    2.806126    2.420547
    8.700000    2.674813    2.796706    2.511170
    8.800000    2.741750    2.773780    2.588288
    8.900000    2.752752    2.854855    2.650815
    9.000000    2.776774    3.038772    2.806706
    9.100000    2.778606    3.090113    2.910575
    9.200000    2.764509    3.057118    2.888705
    9.300000    2.728969    3.002934    2.875479
    9.400000    2.700810    3.015665    2.839017
    9.500000    2.723671    3.188768    2.893518
    9.600000    2.736022    3.279823    2.984889
    9.700000    2.760274    3.198212    2.962653
    9.800000    2.633452    2.990247    2.921800
    9.900000    2.574069    2.865883    2.878152
   10.000000    2.574531    2.724977    2.829483
   10.100000    2.569216    2.577149    2.877591
   10.200000    2.513731    2.532675    2.802163
   10.300000    2.431491    2.507556    2.718849
   10.400000    2.361201    2.372359    2.704270
   10.500000    2.355359    2.202442    2.633059
   10.600000    2.356954    2.179029    2.587141
   10.700000    2.311982    2.215238    2.560190
   10.800000    2.297559    2.253106    2.538575
   10.900000    2.285889    2.326312    2.470272
   11.000000    2.262237    2.346521    2.416980
   11.100000    2.271736    2.287239    2.417147
   11.200000    2.258227    2.221993    2.410096
   11.300000    2.274267    2.237770    2.457714
   11.400000    2.289561    2.270177    2.511686
   11.500000    2.286948    2.314955    2.599553
   11.600000    2.261470    2.288560    2.587292
   11.700000    2.261171    2.250742    2.458740
   11.800000    2.232316    2.271347    2.391695
   11.900000    2.267817    2.323613    2.437676
   12.000000    2.326681    2.347456    2.432178
   12.100000    2.351613    2.352726    2.379417
   12.200000    2.330734    2.300563    2.332082
   12.300000    2.284076    2.289713    2.291892
   12.400000    2.209052    2.341526    2.268985
   12.500000    2.123227    2.352319    2.298001
   12.600000    2.070163    2.341915    2.290784
   12.700000    2.095222    2.365797    2.308654
   13.000000    2.134114    2.553632    2.325820
   13.500000    2.082315    2.694190    2.387992
   14.000000    2.174874    2.522094    2.381755
   14.500000    2.353098    2.477563    2.253164
   15.000000    2.152128    2.140751    2.209368
   15.500000    1.821018    1.734242    1.855656
   16.000000    1.549489    1.571216    1.526389
   16.500000    1.343374    1.389767    1.396929
   17.000000    1.251963    1.280459    1.318709
   17.500000    1.153830    1.223475    1.215525
   18.000000    1.050743    1.078898    1.060179
   18.500000    0.944529    0.952228    0.972498
   19.000000    0.872287    0.976063    0.932709
   19.500000    0.839262    0.911801    0.872759
   20.000000    0.790766    0.854942    0.842517
   20.500000    0.786753    0.830181    0.861862
   21.000000    0.866551    0.882900    0.937806
   21.500000    0.920667    0.941582    1.032699
   22.000000    0.834054    0.920640    0.862983
   22.500000    0.676758    0.761126    0.728629
   23.000000    0.575008    0.694448    0.681242
   23.500000    0.503749    0.588069    0.565978
```

Every transition under 30 eV was moved up by the 0.818 eV that brings the gap to HSE06's, with its dipole kept, and ε₁ was found again. That takes the mean static permittivity from 3.62 to 3.37, with principal values from 3.10 to 3.77.

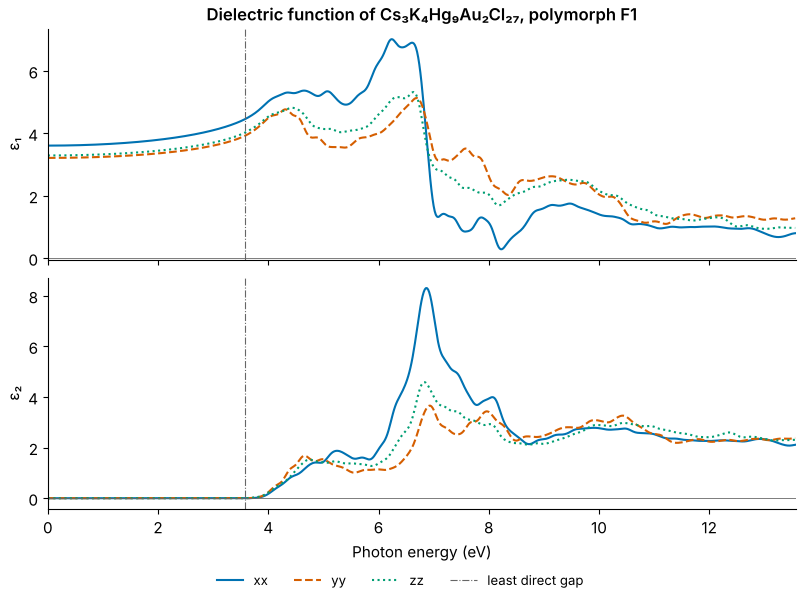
Ordering F1-1 (P1). The real (top) and imaginary (bottom) diagonal parts of the dielectric tensor from independent transitions in r²SCAN+rVV10, moved up by 0.82 eV to HSE06's gap, smoothed by 0.05 eV.

The table gives the tensor that results, in the axes above, each value as a mean over 0.02 eV. The complex index is n + ik = √ε, the absorption coefficient is α = 4πk/λ, and the reflectance face on is |(√ε − 1)/(√ε + 1)|². In the table n, k and α are those of the mean of the tensor's diagonal, and R is the mean over its three principal polarisations.

| Energy (eV) | ε₁ xx | ε₁ yy | ε₁ zz | ε₁ xy | ε₁ xz | ε₁ yz | ε₂ xx | ε₂ yy | ε₂ zz | ε₂ xy | ε₂ xz | ε₂ yz | n | k | α (1/µm) | R (%) |
| --- | --- | --- | --- | --- | --- | --- | --- | --- | --- | --- | --- | --- | --- | --- | --- | --- |
| 0.0 | 3.61 | 3.21 | 3.29 | 0.13 | 0.21 | 0.14 | 0.00 | 0.00 | 0.00 | 0.00 | 0.00 | 0.00 | 1.836 | 0.000 | 0.00 | 8.7 |
| 0.5 | 3.62 | 3.22 | 3.30 | 0.13 | 0.21 | 0.14 | 0.00 | 0.00 | 0.00 | 0.00 | 0.00 | 0.00 | 1.839 | 0.000 | 0.00 | 8.7 |
| 1.0 | 3.65 | 3.25 | 3.33 | 0.13 | 0.21 | 0.15 | 0.00 | 0.00 | 0.00 | 0.00 | 0.00 | 0.00 | 1.846 | 0.000 | 0.00 | 8.8 |
| 1.5 | 3.71 | 3.29 | 3.37 | 0.14 | 0.22 | 0.15 | 0.00 | 0.00 | 0.00 | 0.00 | 0.00 | 0.00 | 1.859 | 0.000 | 0.00 | 9.0 |
| 2.0 | 3.79 | 3.36 | 3.44 | 0.14 | 0.23 | 0.17 | 0.00 | 0.00 | 0.00 | 0.00 | 0.00 | 0.00 | 1.879 | 0.000 | 0.00 | 9.3 |
| 2.5 | 3.92 | 3.46 | 3.55 | 0.15 | 0.23 | 0.18 | 0.00 | 0.00 | 0.00 | 0.00 | 0.00 | 0.00 | 1.908 | 0.000 | 0.00 | 9.7 |
| 2.6 | 3.95 | 3.48 | 3.57 | 0.15 | 0.23 | 0.19 | 0.00 | 0.00 | 0.00 | 0.00 | 0.00 | 0.00 | 1.915 | 0.000 | 0.00 | 9.8 |
| 2.7 | 3.98 | 3.51 | 3.60 | 0.15 | 0.24 | 0.19 | 0.00 | 0.00 | 0.00 | 0.00 | 0.00 | 0.00 | 1.923 | 0.000 | 0.00 | 9.9 |
| 2.8 | 4.02 | 3.54 | 3.63 | 0.15 | 0.24 | 0.20 | 0.00 | 0.00 | 0.00 | 0.00 | 0.00 | 0.00 | 1.931 | 0.000 | 0.00 | 10.1 |
| 2.9 | 4.06 | 3.57 | 3.67 | 0.15 | 0.24 | 0.20 | 0.00 | 0.00 | 0.00 | 0.00 | 0.00 | 0.00 | 1.940 | 0.000 | 0.00 | 10.2 |
| 3.0 | 4.10 | 3.61 | 3.70 | 0.15 | 0.24 | 0.21 | 0.00 | 0.00 | 0.00 | 0.00 | 0.00 | 0.00 | 1.950 | 0.000 | 0.00 | 10.3 |
| 3.1 | 4.15 | 3.65 | 3.74 | 0.16 | 0.24 | 0.22 | 0.00 | 0.00 | 0.00 | 0.00 | 0.00 | 0.00 | 1.961 | 0.000 | 0.00 | 10.5 |
| 3.2 | 4.20 | 3.69 | 3.79 | 0.16 | 0.24 | 0.22 | 0.00 | 0.00 | 0.00 | 0.00 | 0.00 | 0.00 | 1.973 | 0.000 | 0.00 | 10.7 |
| 3.3 | 4.25 | 3.74 | 3.84 | 0.16 | 0.24 | 0.23 | 0.00 | 0.00 | 0.00 | 0.00 | 0.00 | 0.00 | 1.986 | 0.000 | 0.00 | 10.9 |
| 3.4 | 4.32 | 3.80 | 3.90 | 0.16 | 0.24 | 0.25 | 0.00 | 0.00 | 0.00 | 0.00 | 0.00 | 0.00 | 2.001 | 0.000 | 0.00 | 11.1 |
| 3.5 | 4.39 | 3.86 | 3.96 | 0.16 | 0.23 | 0.26 | 0.00 | 0.00 | 0.00 | 0.00 | 0.00 | 0.00 | 2.018 | 0.000 | 0.00 | 11.3 |
| 3.6 | 4.47 | 3.94 | 4.04 | 0.15 | 0.22 | 0.28 | 0.00 | 0.00 | 0.00 | 0.00 | 0.00 | 0.00 | 2.038 | 0.000 | 0.01 | 11.6 |
| 3.7 | 4.58 | 4.04 | 4.14 | 0.15 | 0.21 | 0.30 | 0.00 | 0.01 | 0.02 | 0.00 | 0.00 | 0.00 | 2.062 | 0.002 | 0.08 | 12.0 |
| 3.8 | 4.70 | 4.17 | 4.25 | 0.14 | 0.20 | 0.33 | 0.02 | 0.03 | 0.04 | -0.01 | 0.00 | 0.01 | 2.091 | 0.008 | 0.29 | 12.4 |
| 3.9 | 4.86 | 4.32 | 4.40 | 0.13 | 0.15 | 0.38 | 0.06 | 0.09 | 0.09 | -0.02 | 0.00 | 0.02 | 2.128 | 0.019 | 0.74 | 13.0 |
| 4.0 | 5.03 | 4.51 | 4.54 | 0.13 | 0.08 | 0.40 | 0.17 | 0.22 | 0.22 | -0.08 | -0.08 | 0.10 | 2.167 | 0.046 | 1.88 | 13.6 |
| 4.1 | 5.15 | 4.59 | 4.64 | 0.20 | 0.09 | 0.36 | 0.33 | 0.46 | 0.38 | -0.09 | -0.21 | 0.14 | 2.191 | 0.089 | 3.68 | 14.0 |
| 4.2 | 5.21 | 4.61 | 4.68 | 0.22 | 0.18 | 0.34 | 0.47 | 0.56 | 0.53 | -0.07 | -0.28 | 0.13 | 2.201 | 0.118 | 5.03 | 14.2 |
| 4.3 | 5.31 | 4.83 | 4.74 | 0.27 | 0.22 | 0.37 | 0.62 | 0.81 | 0.65 | -0.03 | -0.31 | 0.11 | 2.232 | 0.156 | 6.79 | 14.7 |
| 4.4 | 5.31 | 4.64 | 4.83 | 0.17 | 0.28 | 0.46 | 0.83 | 1.21 | 0.85 | 0.06 | -0.37 | 0.16 | 2.229 | 0.216 | 9.64 | 14.9 |
| 4.5 | 5.28 | 4.56 | 4.81 | 0.08 | 0.34 | 0.45 | 0.91 | 1.28 | 1.11 | -0.07 | -0.43 | 0.27 | 2.224 | 0.248 | 11.29 | 15.0 |
| 4.6 | 5.37 | 4.42 | 4.70 | 0.16 | 0.43 | 0.41 | 1.03 | 1.66 | 1.33 | -0.17 | -0.51 | 0.35 | 2.219 | 0.302 | 14.09 | 15.2 |
| 4.7 | 5.37 | 3.96 | 4.50 | 0.24 | 0.61 | 0.32 | 1.25 | 1.68 | 1.53 | -0.18 | -0.59 | 0.38 | 2.173 | 0.342 | 16.28 | 14.9 |
| 4.8 | 5.27 | 3.84 | 4.24 | 0.28 | 0.87 | 0.28 | 1.40 | 1.46 | 1.52 | -0.17 | -0.51 | 0.38 | 2.137 | 0.341 | 16.59 | 14.4 |
| 4.9 | 5.17 | 3.90 | 4.17 | 0.31 | 0.96 | 0.24 | 1.41 | 1.47 | 1.43 | -0.23 | -0.33 | 0.39 | 2.128 | 0.338 | 16.80 | 14.1 |
| 5.0 | 5.29 | 3.70 | 4.13 | 0.49 | 1.04 | 0.15 | 1.39 | 1.58 | 1.42 | -0.22 | -0.24 | 0.37 | 2.120 | 0.345 | 17.49 | 14.1 |
| 5.1 | 5.38 | 3.56 | 4.15 | 0.53 | 1.09 | 0.18 | 1.69 | 1.40 | 1.39 | -0.03 | -0.06 | 0.27 | 2.118 | 0.353 | 18.22 | 13.8 |
| 5.2 | 5.17 | 3.56 | 4.11 | 0.44 | 1.05 | 0.21 | 1.88 | 1.30 | 1.48 | 0.01 | 0.06 | 0.33 | 2.102 | 0.370 | 19.49 | 13.7 |
| 5.3 | 4.98 | 3.57 | 4.02 | 0.42 | 0.97 | 0.17 | 1.87 | 1.25 | 1.42 | 0.01 | 0.13 | 0.28 | 2.079 | 0.364 | 19.56 | 13.3 |
| 5.4 | 4.91 | 3.53 | 4.06 | 0.36 | 0.95 | 0.27 | 1.75 | 1.17 | 1.37 | -0.01 | 0.10 | 0.28 | 2.070 | 0.345 | 18.87 | 13.1 |
| 5.5 | 4.96 | 3.61 | 4.09 | 0.39 | 0.96 | 0.27 | 1.60 | 1.02 | 1.38 | -0.12 | 0.11 | 0.38 | 2.080 | 0.320 | 17.86 | 13.1 |
| 5.6 | 5.18 | 3.79 | 4.10 | 0.49 | 1.00 | 0.22 | 1.54 | 1.00 | 1.36 | -0.19 | 0.05 | 0.42 | 2.110 | 0.309 | 17.53 | 13.5 |
| 5.7 | 5.31 | 3.87 | 4.16 | 0.64 | 1.11 | 0.17 | 1.64 | 1.11 | 1.35 | -0.20 | 0.06 | 0.44 | 2.133 | 0.319 | 18.45 | 13.9 |
| 5.8 | 5.45 | 3.87 | 4.21 | 0.81 | 1.24 | 0.10 | 1.52 | 1.13 | 1.30 | -0.14 | 0.00 | 0.43 | 2.146 | 0.307 | 18.06 | 14.0 |
| 5.9 | 5.94 | 3.95 | 4.40 | 0.96 | 1.55 | 0.05 | 1.56 | 1.12 | 1.26 | 0.06 | 0.09 | 0.38 | 2.203 | 0.298 | 17.83 | 14.5 |
| 6.0 | 6.28 | 3.99 | 4.62 | 0.89 | 1.74 | 0.04 | 1.95 | 1.16 | 1.37 | 0.28 | 0.38 | 0.30 | 2.252 | 0.332 | 20.16 | 15.1 |
| 6.1 | 6.52 | 4.10 | 4.76 | 0.83 | 1.85 | 0.11 | 2.21 | 1.10 | 1.50 | 0.24 | 0.62 | 0.25 | 2.291 | 0.349 | 21.61 | 15.6 |
| 6.2 | 7.06 | 4.27 | 5.02 | 1.01 | 2.07 | 0.16 | 2.76 | 1.15 | 1.67 | 0.38 | 0.97 | 0.24 | 2.368 | 0.393 | 24.70 | 16.6 |
| 6.3 | 6.93 | 4.44 | 5.16 | 0.84 | 1.92 | 0.28 | 3.70 | 1.22 | 2.06 | 0.66 | 1.65 | 0.19 | 2.398 | 0.486 | 31.03 | 17.5 |
| 6.4 | 6.74 | 4.67 | 5.17 | 0.68 | 1.45 | 0.46 | 4.07 | 1.39 | 2.43 | 0.54 | 1.90 | 0.30 | 2.413 | 0.545 | 35.33 | 18.4 |
| 6.5 | 6.78 | 4.83 | 5.09 | 0.83 | 1.19 | 0.55 | 4.53 | 1.63 | 2.66 | 0.52 | 1.89 | 0.50 | 2.435 | 0.604 | 39.78 | 19.2 |
| 6.6 | 6.94 | 5.02 | 5.33 | 0.93 | 1.19 | 0.60 | 5.28 | 1.94 | 2.99 | 0.63 | 1.89 | 0.80 | 2.496 | 0.682 | 45.62 | 20.5 |
| 6.7 | 6.77 | 5.20 | 5.29 | 1.12 | 1.40 | 0.35 | 6.70 | 2.50 | 3.93 | 0.89 | 2.37 | 1.26 | 2.548 | 0.859 | 58.32 | 22.5 |
| 6.8 | 5.37 | 4.89 | 4.33 | 1.00 | 0.80 | -0.28 | 8.15 | 3.25 | 4.68 | 1.46 | 3.22 | 1.29 | 2.459 | 1.089 | 75.07 | 23.8 |
| 6.9 | 3.24 | 4.20 | 3.34 | 0.40 | -0.33 | -0.57 | 8.41 | 3.70 | 4.47 | 1.83 | 3.34 | 0.92 | 2.257 | 1.225 | 85.65 | 24.0 |
| 7.0 | 1.46 | 3.29 | 2.88 | -0.34 | -1.25 | -0.56 | 7.31 | 3.57 | 4.02 | 1.58 | 2.71 | 0.59 | 2.016 | 1.232 | 87.39 | 23.6 |
| 7.1 | 1.30 | 3.10 | 2.82 | -0.49 | -1.35 | -0.41 | 5.82 | 2.91 | 3.66 | 0.97 | 1.84 | 0.51 | 1.896 | 1.089 | 78.40 | 21.8 |
| 7.2 | 1.46 | 3.20 | 2.73 | -0.23 | -1.05 | -0.46 | 5.51 | 2.84 | 3.65 | 0.66 | 1.47 | 0.51 | 1.892 | 1.057 | 77.11 | 21.1 |
| 7.3 | 1.31 | 3.08 | 2.56 | -0.02 | -0.91 | -0.41 | 5.10 | 2.64 | 3.44 | 0.72 | 1.50 | 0.40 | 1.831 | 1.018 | 75.29 | 19.8 |
| 7.4 | 1.28 | 3.25 | 2.53 | -0.10 | -1.05 | -0.38 | 5.03 | 2.52 | 3.46 | 0.82 | 1.60 | 0.48 | 1.832 | 1.001 | 75.08 | 19.8 |
| 7.5 | 0.86 | 3.42 | 2.24 | -0.12 | -1.41 | -0.53 | 4.69 | 2.53 | 3.33 | 0.61 | 1.44 | 0.46 | 1.776 | 0.990 | 75.25 | 20.4 |
| 7.6 | 0.86 | 3.58 | 2.26 | 0.20 | -1.60 | -0.57 | 4.20 | 2.83 | 3.09 | 0.71 | 1.02 | 0.26 | 1.772 | 0.952 | 73.35 | 20.3 |
| 7.7 | 0.89 | 3.26 | 2.22 | 0.07 | -1.51 | -0.40 | 3.83 | 3.06 | 3.11 | 0.96 | 0.54 | 0.16 | 1.743 | 0.956 | 74.61 | 19.7 |
| 7.8 | 1.28 | 3.28 | 2.10 | 0.11 | -1.16 | -0.35 | 3.63 | 3.02 | 2.99 | 1.03 | 0.32 | 0.30 | 1.750 | 0.918 | 72.59 | 17.9 |
| 7.9 | 1.30 | 3.11 | 2.10 | -0.13 | -0.98 | -0.46 | 3.87 | 3.40 | 2.87 | 1.33 | 0.34 | 0.30 | 1.759 | 0.961 | 76.96 | 18.2 |
| 8.0 | 1.18 | 2.61 | 2.08 | -0.43 | -0.80 | -0.50 | 3.91 | 3.45 | 2.94 | 1.33 | 0.30 | 0.20 | 1.719 | 0.999 | 81.00 | 18.6 |
| 8.1 | 0.76 | 2.27 | 1.77 | -0.79 | -0.71 | -0.48 | 4.07 | 3.16 | 2.89 | 1.25 | 0.53 | 0.21 | 1.633 | 1.033 | 84.77 | 19.2 |
| 8.2 | 0.21 | 2.24 | 1.66 | -1.01 | -0.92 | -0.63 | 3.50 | 2.97 | 2.49 | 0.91 | 0.52 | 0.09 | 1.525 | 0.978 | 81.32 | 19.2 |
| 8.3 | 0.39 | 2.04 | 1.84 | -0.96 | -0.90 | -0.49 | 2.86 | 2.82 | 2.29 | 0.64 | 0.40 | -0.14 | 1.490 | 0.892 | 75.00 | 17.8 |
| 8.4 | 0.63 | 2.02 | 1.95 | -0.92 | -0.90 | -0.27 | 2.63 | 2.41 | 2.19 | 0.50 | 0.39 | -0.11 | 1.482 | 0.814 | 69.27 | 16.2 |
| 8.5 | 0.78 | 2.36 | 2.07 | -0.86 | -0.99 | -0.26 | 2.47 | 2.23 | 2.18 | 0.35 | 0.34 | 0.02 | 1.519 | 0.755 | 65.08 | 15.5 |
| 8.6 | 0.91 | 2.53 | 2.10 | -0.77 | -1.02 | -0.30 | 2.29 | 2.39 | 2.16 | 0.28 | 0.17 | -0.01 | 1.547 | 0.738 | 64.30 | 15.2 |
| 8.7 | 1.16 | 2.47 | 2.18 | -0.72 | -0.94 | -0.23 | 2.12 | 2.46 | 2.10 | 0.23 | 0.04 | -0.06 | 1.563 | 0.712 | 62.75 | 14.0 |
| 8.8 | 1.47 | 2.48 | 2.29 | -0.66 | -0.89 | -0.15 | 2.17 | 2.42 | 2.14 | 0.21 | -0.03 | 0.01 | 1.603 | 0.700 | 62.41 | 13.4 |
| 8.9 | 1.55 | 2.53 | 2.28 | -0.65 | -0.80 | -0.15 | 2.32 | 2.41 | 2.19 | 0.22 | -0.14 | 0.07 | 1.621 | 0.711 | 64.13 | 13.4 |
| 9.0 | 1.60 | 2.60 | 2.35 | -0.67 | -0.68 | -0.17 | 2.32 | 2.47 | 2.13 | 0.16 | -0.17 | 0.17 | 1.636 | 0.705 | 64.32 | 13.1 |
| 9.1 | 1.70 | 2.62 | 2.43 | -0.60 | -0.60 | -0.28 | 2.39 | 2.55 | 2.20 | 0.10 | -0.19 | 0.19 | 1.662 | 0.715 | 65.95 | 13.3 |
| 9.2 | 1.71 | 2.63 | 2.48 | -0.55 | -0.48 | -0.33 | 2.51 | 2.66 | 2.26 | 0.12 | -0.21 | 0.14 | 1.678 | 0.738 | 68.82 | 13.7 |
| 9.3 | 1.67 | 2.56 | 2.49 | -0.58 | -0.37 | -0.35 | 2.51 | 2.76 | 2.34 | 0.14 | -0.11 | 0.12 | 1.676 | 0.756 | 71.29 | 14.0 |
| 9.4 | 1.73 | 2.45 | 2.51 | -0.61 | -0.40 | -0.40 | 2.53 | 2.81 | 2.40 | 0.09 | -0.04 | 0.06 | 1.680 | 0.768 | 73.15 | 14.3 |
| 9.5 | 1.77 | 2.38 | 2.51 | -0.58 | -0.41 | -0.38 | 2.65 | 2.81 | 2.50 | 0.07 | -0.06 | 0.01 | 1.685 | 0.788 | 75.84 | 14.6 |
| 9.6 | 1.66 | 2.35 | 2.47 | -0.61 | -0.36 | -0.36 | 2.74 | 2.77 | 2.58 | 0.02 | -0.06 | 0.00 | 1.676 | 0.804 | 78.27 | 14.8 |
| 9.7 | 1.60 | 2.43 | 2.47 | -0.58 | -0.34 | -0.39 | 2.75 | 2.82 | 2.64 | -0.05 | -0.01 | 0.01 | 1.682 | 0.814 | 79.98 | 15.0 |
| 9.8 | 1.54 | 2.38 | 2.44 | -0.53 | -0.35 | -0.46 | 2.78 | 3.01 | 2.78 | -0.06 | 0.01 | -0.04 | 1.685 | 0.848 | 84.25 | 15.7 |
| 9.9 | 1.48 | 2.19 | 2.29 | -0.52 | -0.37 | -0.47 | 2.78 | 3.10 | 2.90 | -0.07 | 0.02 | -0.21 | 1.662 | 0.881 | 88.37 | 16.1 |
| 10.0 | 1.40 | 2.03 | 2.15 | -0.50 | -0.37 | -0.32 | 2.77 | 3.07 | 2.89 | -0.10 | 0.01 | -0.27 | 1.631 | 0.892 | 90.45 | 16.0 |
| 10.1 | 1.35 | 1.95 | 2.07 | -0.49 | -0.37 | -0.29 | 2.73 | 3.01 | 2.88 | -0.11 | 0.00 | -0.23 | 1.608 | 0.893 | 91.41 | 15.9 |
| 10.2 | 1.35 | 1.98 | 2.01 | -0.48 | -0.36 | -0.29 | 2.70 | 2.99 | 2.84 | -0.17 | 0.01 | -0.28 | 1.602 | 0.887 | 91.71 | 15.7 |
| 10.3 | 1.32 | 1.94 | 2.03 | -0.42 | -0.36 | -0.20 | 2.72 | 3.15 | 2.87 | -0.19 | 0.01 | -0.35 | 1.608 | 0.907 | 94.68 | 16.0 |
| 10.4 | 1.28 | 1.73 | 1.92 | -0.38 | -0.39 | -0.12 | 2.73 | 3.27 | 2.98 | -0.18 | 0.03 | -0.33 | 1.592 | 0.942 | 99.26 | 16.6 |
| 10.5 | 1.17 | 1.42 | 1.77 | -0.35 | -0.42 | -0.03 | 2.77 | 3.24 | 2.97 | -0.16 | -0.04 | -0.34 | 1.546 | 0.968 | 103.00 | 17.0 |
| 10.6 | 1.07 | 1.24 | 1.68 | -0.37 | -0.37 | 0.08 | 2.65 | 3.02 | 2.92 | -0.15 | -0.07 | -0.28 | 1.498 | 0.956 | 102.67 | 16.6 |
| 10.7 | 1.10 | 1.21 | 1.61 | -0.38 | -0.35 | 0.14 | 2.58 | 2.88 | 2.89 | -0.19 | -0.06 | -0.15 | 1.480 | 0.940 | 101.96 | 16.2 |
| 10.8 | 1.09 | 1.13 | 1.56 | -0.32 | -0.35 | 0.07 | 2.57 | 2.75 | 2.83 | -0.19 | -0.04 | -0.06 | 1.459 | 0.932 | 102.02 | 16.0 |
| 10.9 | 1.06 | 1.14 | 1.54 | -0.37 | -0.38 | 0.06 | 2.56 | 2.59 | 2.86 | -0.16 | -0.05 | -0.06 | 1.448 | 0.923 | 101.97 | 15.8 |
| 11.0 | 0.99 | 1.19 | 1.39 | -0.39 | -0.40 | 0.06 | 2.54 | 2.54 | 2.84 | -0.24 | -0.10 | 0.01 | 1.429 | 0.923 | 102.90 | 15.8 |
| 11.1 | 0.95 | 1.16 | 1.36 | -0.34 | -0.35 | -0.01 | 2.45 | 2.52 | 2.73 | -0.30 | -0.16 | 0.06 | 1.408 | 0.911 | 102.44 | 15.4 |
| 11.2 | 0.97 | 1.08 | 1.33 | -0.29 | -0.32 | -0.06 | 2.37 | 2.41 | 2.71 | -0.33 | -0.16 | 0.03 | 1.390 | 0.897 | 101.84 | 15.0 |
| 11.3 | 1.01 | 1.15 | 1.28 | -0.23 | -0.27 | -0.07 | 2.35 | 2.23 | 2.65 | -0.34 | -0.21 | 0.01 | 1.381 | 0.873 | 99.96 | 14.2 |
| 11.4 | 1.00 | 1.28 | 1.27 | -0.17 | -0.19 | -0.08 | 2.36 | 2.18 | 2.60 | -0.33 | -0.17 | 0.00 | 1.385 | 0.859 | 99.23 | 13.8 |
| 11.5 | 0.98 | 1.36 | 1.26 | -0.13 | -0.18 | -0.08 | 2.32 | 2.21 | 2.56 | -0.31 | -0.11 | -0.02 | 1.388 | 0.851 | 99.19 | 13.6 |
| 11.6 | 1.00 | 1.41 | 1.23 | -0.09 | -0.21 | -0.07 | 2.30 | 2.25 | 2.55 | -0.27 | -0.07 | -0.02 | 1.391 | 0.849 | 99.87 | 13.6 |
| 11.7 | 0.99 | 1.40 | 1.20 | -0.11 | -0.23 | -0.05 | 2.29 | 2.32 | 2.48 | -0.23 | -0.10 | -0.02 | 1.387 | 0.852 | 101.00 | 13.7 |
| 11.8 | 1.00 | 1.35 | 1.23 | -0.11 | -0.21 | -0.04 | 2.26 | 2.34 | 2.42 | -0.23 | -0.10 | 0.02 | 1.382 | 0.847 | 101.28 | 13.6 |
| 11.9 | 1.01 | 1.28 | 1.26 | -0.11 | -0.20 | -0.08 | 2.27 | 2.30 | 2.42 | -0.24 | -0.12 | 0.08 | 1.378 | 0.846 | 102.00 | 13.5 |
| 12.0 | 1.01 | 1.31 | 1.28 | -0.11 | -0.16 | -0.16 | 2.26 | 2.22 | 2.40 | -0.23 | -0.09 | 0.04 | 1.376 | 0.834 | 101.44 | 13.3 |
| 12.1 | 1.02 | 1.36 | 1.31 | -0.12 | -0.18 | -0.17 | 2.27 | 2.23 | 2.44 | -0.27 | -0.07 | -0.02 | 1.389 | 0.834 | 102.26 | 13.3 |
| 12.2 | 1.00 | 1.37 | 1.30 | -0.07 | -0.16 | -0.14 | 2.29 | 2.27 | 2.50 | -0.31 | -0.07 | -0.05 | 1.392 | 0.845 | 104.46 | 13.5 |
| 12.3 | 0.97 | 1.36 | 1.25 | -0.01 | -0.16 | -0.13 | 2.29 | 2.31 | 2.59 | -0.29 | -0.02 | -0.08 | 1.391 | 0.861 | 107.28 | 13.8 |
| 12.4 | 0.95 | 1.30 | 1.09 | 0.00 | -0.22 | -0.05 | 2.26 | 2.30 | 2.61 | -0.26 | 0.01 | -0.11 | 1.369 | 0.873 | 109.76 | 14.1 |
| 12.5 | 0.94 | 1.31 | 1.00 | 0.02 | -0.27 | 0.00 | 2.26 | 2.25 | 2.48 | -0.28 | -0.04 | -0.02 | 1.352 | 0.863 | 109.36 | 13.9 |
| 12.6 | 0.94 | 1.34 | 1.04 | 0.07 | -0.27 | -0.05 | 2.23 | 2.26 | 2.39 | -0.26 | -0.08 | 0.05 | 1.352 | 0.849 | 108.44 | 13.7 |
| 12.7 | 0.97 | 1.35 | 1.07 | 0.09 | -0.25 | -0.10 | 2.26 | 2.31 | 2.42 | -0.24 | -0.12 | 0.05 | 1.363 | 0.855 | 110.06 | 13.8 |
| 12.8 | 0.95 | 1.31 | 1.01 | 0.13 | -0.23 | -0.13 | 2.31 | 2.35 | 2.44 | -0.22 | -0.13 | 0.04 | 1.359 | 0.871 | 112.94 | 14.2 |
| 12.9 | 0.87 | 1.26 | 0.95 | 0.16 | -0.20 | -0.16 | 2.35 | 2.35 | 2.40 | -0.17 | -0.15 | 0.03 | 1.344 | 0.880 | 115.12 | 14.5 |
| 13.0 | 0.80 | 1.22 | 0.94 | 0.16 | -0.18 | -0.18 | 2.33 | 2.32 | 2.34 | -0.13 | -0.13 | 0.02 | 1.326 | 0.879 | 115.79 | 14.4 |
| 13.1 | 0.73 | 1.26 | 0.94 | 0.16 | -0.17 | -0.20 | 2.29 | 2.28 | 2.29 | -0.09 | -0.12 | -0.01 | 1.317 | 0.870 | 115.50 | 14.3 |
| 13.2 | 0.68 | 1.28 | 0.98 | 0.13 | -0.17 | -0.22 | 2.23 | 2.33 | 2.27 | -0.06 | -0.11 | -0.02 | 1.315 | 0.865 | 115.78 | 14.2 |
| 13.3 | 0.68 | 1.24 | 0.99 | 0.12 | -0.18 | -0.25 | 2.14 | 2.36 | 2.30 | -0.06 | -0.11 | -0.07 | 1.311 | 0.865 | 116.55 | 14.2 |
| 13.4 | 0.72 | 1.23 | 0.97 | 0.12 | -0.19 | -0.22 | 2.08 | 2.35 | 2.29 | -0.05 | -0.12 | -0.14 | 1.307 | 0.857 | 116.42 | 14.0 |
| 13.5 | 0.79 | 1.26 | 0.98 | 0.13 | -0.18 | -0.17 | 2.08 | 2.35 | 2.30 | -0.04 | -0.14 | -0.12 | 1.318 | 0.852 | 116.57 | 13.8 |
| 14.0 | 0.69 | 1.04 | 0.89 | 0.09 | -0.16 | -0.15 | 2.17 | 2.62 | 2.37 | 0.07 | -0.17 | -0.23 | 1.307 | 0.914 | 129.68 | 15.2 |
| 14.5 | 0.71 | 0.66 | 0.68 | -0.07 | -0.02 | 0.11 | 2.12 | 2.66 | 2.31 | 0.10 | -0.15 | -0.30 | 1.253 | 0.943 | 138.63 | 15.9 |
| 15.0 | 0.52 | 0.43 | 0.47 | 0.00 | -0.04 | 0.20 | 2.17 | 2.53 | 2.34 | 0.01 | -0.11 | -0.16 | 1.197 | 0.979 | 148.87 | 17.2 |
| 15.5 | 0.21 | -0.01 | 0.25 | -0.11 | 0.05 | 0.21 | 2.20 | 2.22 | 2.12 | 0.06 | -0.17 | 0.01 | 1.080 | 1.009 | 158.57 | 19.3 |
| 16.0 | -0.09 | -0.16 | -0.02 | -0.06 | 0.06 | 0.11 | 1.98 | 1.96 | 1.97 | -0.04 | -0.08 | 0.10 | 0.970 | 1.015 | 164.63 | 21.1 |
| 16.5 | -0.17 | -0.10 | -0.13 | 0.00 | 0.04 | 0.04 | 1.64 | 1.64 | 1.70 | -0.03 | -0.01 | 0.09 | 0.875 | 0.949 | 158.74 | 20.8 |
| 17.0 | -0.14 | -0.06 | -0.03 | -0.02 | -0.01 | -0.03 | 1.42 | 1.50 | 1.47 | -0.01 | 0.00 | 0.06 | 0.833 | 0.878 | 151.22 | 19.4 |
| 17.5 | -0.04 | -0.01 | 0.03 | -0.01 | -0.04 | -0.05 | 1.28 | 1.33 | 1.35 | 0.01 | -0.03 | 0.04 | 0.810 | 0.816 | 144.69 | 17.8 |
| 18.0 | 0.00 | 0.05 | 0.02 | -0.01 | -0.02 | -0.02 | 1.21 | 1.25 | 1.28 | 0.00 | -0.03 | 0.01 | 0.798 | 0.781 | 142.50 | 17.0 |
| 18.5 | 0.01 | 0.04 | 0.01 | -0.06 | -0.01 | -0.02 | 1.18 | 1.17 | 1.16 | 0.06 | 0.01 | 0.01 | 0.771 | 0.758 | 142.05 | 16.9 |
| 19.0 | 0.01 | 0.07 | 0.06 | -0.08 | -0.03 | -0.04 | 0.99 | 1.04 | 1.01 | -0.01 | -0.03 | -0.01 | 0.728 | 0.695 | 133.86 | 16.2 |
| 19.5 | 0.06 | 0.17 | 0.13 | -0.05 | -0.04 | -0.05 | 0.92 | 0.96 | 0.94 | -0.04 | -0.03 | 0.00 | 0.732 | 0.643 | 127.09 | 14.4 |
| 20.0 | 0.12 | 0.16 | 0.17 | -0.04 | -0.02 | -0.03 | 0.85 | 0.91 | 0.91 | -0.03 | -0.04 | -0.03 | 0.726 | 0.614 | 124.49 | 13.6 |
| 20.5 | 0.17 | 0.20 | 0.22 | -0.07 | -0.03 | -0.02 | 0.83 | 0.91 | 0.87 | -0.03 | -0.01 | -0.05 | 0.738 | 0.589 | 122.46 | 12.5 |
| 21.0 | 0.20 | 0.23 | 0.27 | -0.04 | -0.05 | 0.01 | 0.80 | 0.83 | 0.83 | -0.04 | -0.02 | -0.05 | 0.737 | 0.556 | 118.31 | 11.5 |
| 21.5 | 0.28 | 0.31 | 0.32 | -0.06 | -0.04 | 0.02 | 0.78 | 0.83 | 0.83 | -0.05 | -0.04 | -0.02 | 0.764 | 0.531 | 115.81 | 10.1 |
| 22.0 | 0.23 | 0.29 | 0.31 | -0.04 | -0.05 | 0.01 | 0.90 | 0.91 | 1.01 | -0.10 | -0.05 | 0.01 | 0.794 | 0.593 | 132.32 | 11.2 |
| 22.5 | 0.12 | 0.22 | 0.11 | 0.04 | -0.02 | -0.02 | 0.93 | 0.96 | 1.00 | -0.09 | -0.07 | 0.02 | 0.749 | 0.643 | 146.58 | 13.7 |
| 23.0 | -0.01 | 0.02 | 0.01 | 0.02 | -0.02 | -0.01 | 0.77 | 0.82 | 0.77 | -0.02 | -0.04 | -0.01 | 0.630 | 0.625 | 145.70 | 17.4 |
| 23.5 | 0.02 | 0.06 | 0.07 | 0.00 | -0.02 | -0.01 | 0.65 | 0.71 | 0.72 | -0.03 | -0.05 | -0.03 | 0.611 | 0.568 | 135.32 | 16.4 |
| 24.0 | 0.04 | 0.04 | 0.04 | 0.01 | -0.01 | 0.00 | 0.54 | 0.66 | 0.63 | -0.02 | -0.06 | -0.02 | 0.570 | 0.534 | 129.91 | 17.2 |

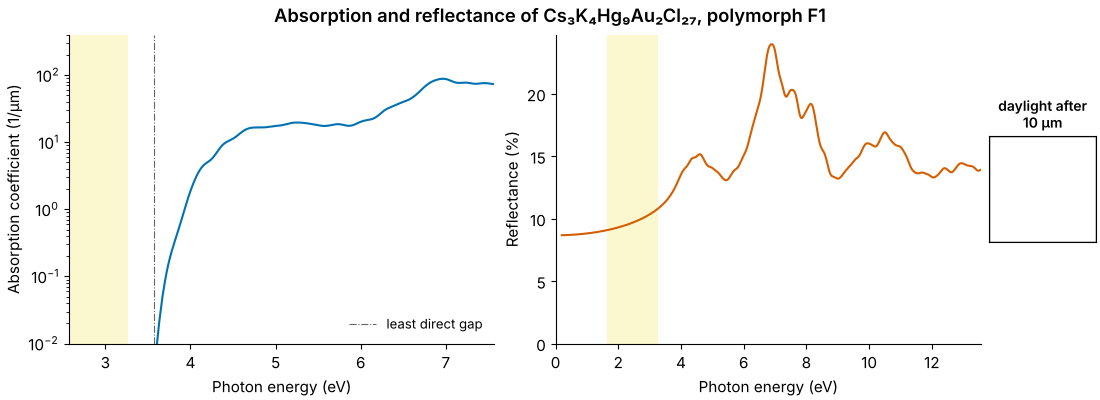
Ordering F1-1 (P1). The absorption coefficient of the mean permittivity (left), and the reflectance face on as a mean over polarisations, smoothed by 0.05 eV (middle), moved up by 0.82 eV to HSE06's gap. Yellow marks the visible range. The square is the colour of daylight after 10 µm of the crystal, with no loss to reflection.

Daylight that has passed 10 µm of the crystal has the CIELAB coordinates L* 100, a* 0, b* 0, which is colourless. With no shift it has L* 100, a* -6, b* 10, which is pale yellow-green. Daylight and the eye are the CIE's standards, D65 and the observer of 1931. Excitons, which are left out, absorb below the gap, and so could colour it.

These are the most prominent peaks of the mean ε₂ between bands below 14 eV, after smoothing by 0.1 eV. The shares are those of the transitions within 0.25 eV of each, by the shells on which they start and end.

| Energy (eV) | ε₂ | Largest shares |
| --- | --- | --- |
| 6.88 | 5.21 | Cl p → Hg s 19%, Cl p → Cl p 19% and Cl p → Hg p 8% |
| 10.42 | 2.96 | Cl p → Cs d 16%, Cl p → Hg p 16% and Cl p → K d 10% |

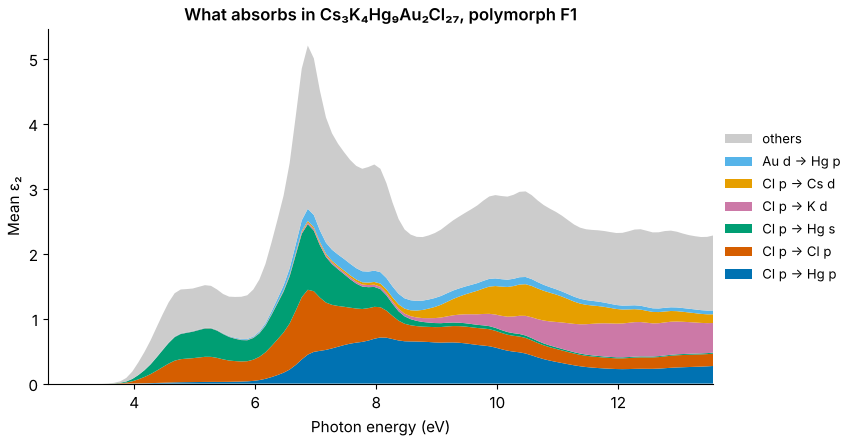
Ordering F1-1 (P1). The mean ε₂, moved up by 0.82 eV to HSE06's gap, smoothed by 0.1 eV and split by the shells on which its transitions start and end. The shares are those at the coarser mesh's points, by the states' weights in the atoms' spheres.

#### Energy loss and films

A fast electron loses energy in proportion to −Im(1/ε), which peaks at a plasmon, where ε₁ passes through zero. A peak at which ε₁ stays far from zero comes from transitions between bands, and the main plasmon can lie above the range shown. Local fields, which are left out, move such peaks, and transitions above 30 eV count here only by their static part. The curve is highest near the end of its range, and isn't reliable there, since local fields can damp such a rise strongly and the calculated bands are running out.

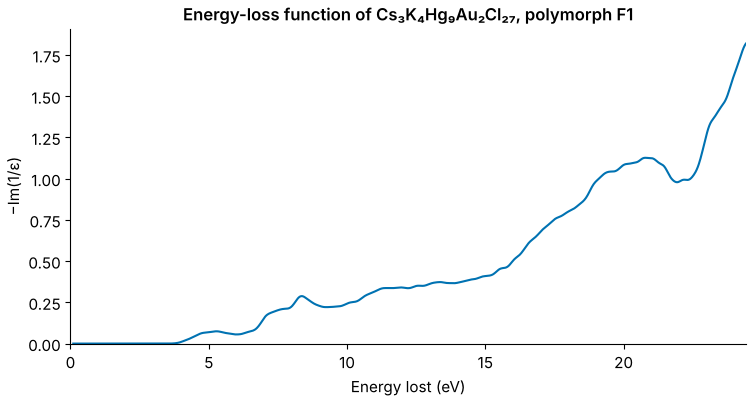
Ordering F1-1 (P1). The loss function of the mean permittivity, as fast electrons would see it at small angles, moved up by 0.82 eV to HSE06's gap, smoothed by 0.1 eV.

A free-standing film of thickness d passes the share |(1 − r²) e^(iδ) / (1 − r² e^(2iδ))|² of the light, with r = (√ε − 1)/(√ε + 1) and δ = 2π √ε d/λ. The table gives it in %, for the mean permittivity.

| Wavelength (nm) | 50 nm | 200 nm | 1000 nm |
| --- | --- | --- | --- |
| 193 | 10.8 | 0.0 | 0.0 |
| 248 | 35.1 | 2.3 | 0.0 |
| 355 | 64.4 | 75.3 | 67.9 |
| 405 | 65.8 | 97.7 | 71.5 |
| 486 | 69.9 | 68.6 | 92.6 |
| 589 | 75.4 | 78.6 | 70.8 |
| 656 | 78.5 | 92.2 | 78.4 |
| 1064 | 89.6 | 77.7 | 70.1 |
| 1550 | 94.7 | 70.4 | 73.4 |
| 2500 | 97.9 | 78.9 | 70.6 |

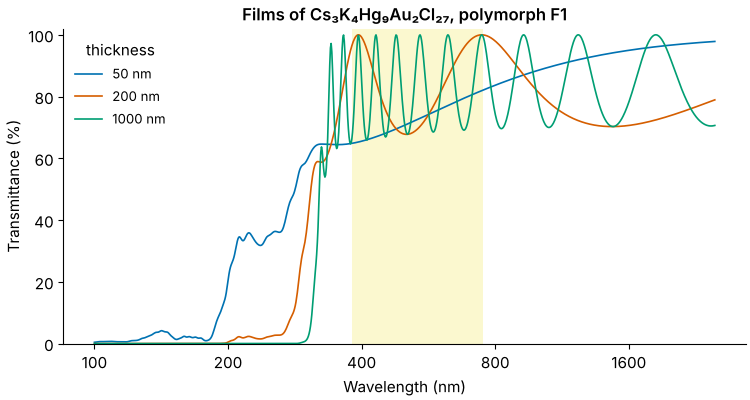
Ordering F1-1 (P1). The transmittance of free-standing films of fine grains, with their interference fringes, moved up by 0.82 eV to HSE06's gap. Yellow marks the visible range.

#### Refractive index

Under the gap the principal indices are the roots of the tensor's eigenvalues, and the birefringence is the greatest less the least. The lattice's part, which lowers the index in the infrared, is left out.

| Wavelength (nm) | Least | Middle | Greatest | Mean | Birefringence |
| --- | --- | --- | --- | --- | --- |
| 405 | 1.860 | 1.925 | 2.078 | 1.954 | 0.219 |
| 486 | 1.823 | 1.877 | 2.029 | 1.910 | 0.206 |
| 589 | 1.801 | 1.848 | 1.998 | 1.883 | 0.198 |
| 656 | 1.793 | 1.838 | 1.987 | 1.872 | 0.194 |
| 1064 | 1.773 | 1.813 | 1.958 | 1.848 | 0.186 |
| 1550 | 1.767 | 1.805 | 1.950 | 1.841 | 0.183 |
| 2500 | 1.764 | 1.802 | 1.945 | 1.837 | 0.182 |
| 5000 | 1.762 | 1.800 | 1.943 | 1.835 | 0.181 |

The Abbe number is (n₅₈₉ − 1)/(n₄₈₆ − n₆₅₆) = 0.8825/0.03730 = 24. Infrared phonons and excitons, which are missing, would both lower it.

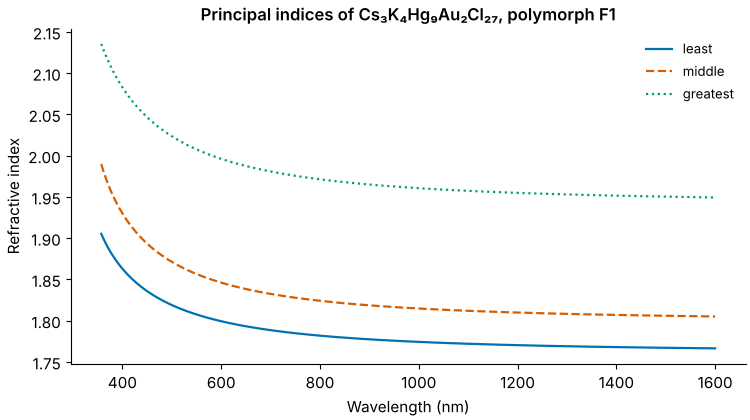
Ordering F1-1 (P1). The three principal refractive indices where the crystal doesn't absorb by direct transitions, moved up by 0.82 eV to HSE06's gap. The lattice's part is left out.

Up to 2.68 eV the mean permittivity fits Sellmeier's form n² = 2.1005 + 1.2707 λ²/(λ² − 0.04301), with λ in µm, and misses by 1.3e-04 as a root mean square. From it come the group index, n − λ dn/dλ, and the dispersion of the group velocity, λ³/(2πc²) d²n/dλ². The lattice's part, which turns the dispersion negative in the infrared, is left out.

| Wavelength (nm) | Index | Group index | Dispersion (fs²/mm) |
| --- | --- | --- | --- |
| 486 | 1.912 | 2.093 | 591 |
| 589 | 1.884 | 1.993 | 399 |
| 656 | 1.874 | 1.958 | 330 |
| 1064 | 1.850 | 1.878 | 167 |
| 1550 | 1.842 | 1.855 | 108 |
| 2500 | 1.838 | 1.843 | 65 |

#### Excitons

The gap is indirect, so this is the exciton between the two band edges, and not the one that light makes directly. The band structure's run gave the edges' curvatures along x, y and z, as inverse masses in units of the free electron's: 0.136, -0.157, 0.472 for holes and 2.530, 1.375, 1.417 for electrons. Their means are 0.150 and 1.774, so the reduced mass is μ = 1/(0.150 + 1.774) = 0.520. With the electronic permittivity ε = 3.37, the hydrogen model binds an exciton by 13.606 eV × μ/ε² = 622 meV, at a radius of 0.529 Å × ε/μ = 3.4 Å. That radius is under 8 Å, the least at which the model is trusted here, so the number only says that the exciton is tightly bound.

#### As a solar absorber

A film of thickness d with a mirror behind it absorbs the share 1 − exp(−2αd) of each energy in the standard spectrum AM1.5G (ASTM G173, 1000 W/m²), which gives its short-circuit current J. Its dark current is taken as the emission of a perfect absorber with its gap of 3.5237 eV, without spin–orbit coupling, at 300 K: J₀ = 2πq (kT)³ (x² + 2x + 2) exp(−x)/(h³c²) = 3.29e-53 mA/cm², with q the electron's charge and x the gap over kT. So a weak edge lowers the current, and isn't allowed to raise the open-circuit voltage, V = kT ln(J/J₀ + 1)/q. The efficiency is the greatest power on the diode's curve, J × V × the fill factor, over the sunlight's. All the sunlight above the gap would give 0.4 mA/cm² and 1.2%, which is Shockley and Queisser's limit. Defects, reflection and transport are left out.

| Thickness (nm) | J (mA/cm²) | Share of the light above the gap (%) | V (V) | Fill factor | Efficiency (%) |
| --- | --- | --- | --- | --- | --- |
| 50 | 0.01 | 2 | 3.000 | 0.951 | 0.0 |
| 100 | 0.02 | 4 | 3.016 | 0.951 | 0.0 |
| 200 | 0.03 | 7 | 3.032 | 0.951 | 0.1 |
| 500 | 0.06 | 15 | 3.051 | 0.951 | 0.2 |
| 1000 | 0.09 | 23 | 3.063 | 0.952 | 0.3 |
| 2000 | 0.14 | 34 | 3.072 | 0.952 | 0.4 |
| 5000 | 0.19 | 48 | 3.082 | 0.952 | 0.6 |

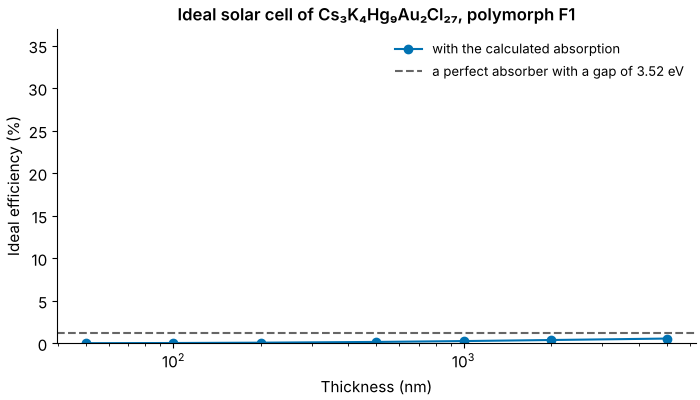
Ordering F1-1 (P1). An ideal solar cell's efficiency against the film's thickness, with two passes of the light and a perfect absorber's dark current.

#### Error bars

Each value was found again from the coarser mesh's spectrum, and with the gap raised by its own error bar. Its error bar is the root of the sum of the two changes' squares. That covers the sampling of the Brillouin zone alone. The last column has each value with r²SCAN+rVV10's own gap, and so shows how much it hangs on the functional. Neither covers excitons, local fields or the lattice's motion.

|  | Finer mesh | Coarser mesh | Gap raised by its error bar | ± | With no shift |
| --- | --- | --- | --- | --- | --- |
| Mean electronic permittivity after the shift | 3.371 | 3.367 | 3.365 | 0.007 | 3.619 |
| Least principal permittivity | 3.103 | 3.098 | 3.098 | 0.007 | 3.307 |
| Greatest principal permittivity | 3.773 | 3.770 | 3.766 | 0.008 | 4.078 |
| Mean index at 589 nm | 1.8825 | 1.8811 | 1.8804 | 0.0025 | 1.9754 |
| Birefringence at 589 nm without local fields | 0.1975 | 0.1982 | 0.1969 | 0.0010 | 0.2240 |
| Abbe number | 23.7 | 23.8 | 23.9 | 0.3 | 14.6 |
| Energy at which absorption first reaches 1 per µm (eV) | 3.930 | 3.946 | 3.952 | 0.027 | 3.137 |
| Absorption 0.5 eV above the least direct gap (1/µm) | 3.15 | 2.59 | 3.16 | 0.56 | 2.48 |
| Absorption 1 eV above the least direct gap (1/µm) | 13.20 | 15.35 | 13.26 | 2.16 | 10.72 |
| Ideal solar efficiency of a 500 nm film (%) | 0.17 | 0.12 | 0.14 | 0.05 | 3.32 |
| Ideal solar efficiency of a 2 µm film (%) | 0.40 | 0.28 | 0.34 | 0.13 | 4.69 |
| Solar limit of a perfect absorber with the same gap (%) | 1.18 | 1.18 | 1.09 | 0.09 | 8.73 |
| Reflectance at 589 nm (%) | 9.38 | 9.36 | 9.35 | 0.04 | 10.75 |

The error bar of HSE06's gaps is the 0.0222 eV between its two meshes, and covers the mesh alone.

### Ordering F1-2 (P1)

#### Set-up

The cell has 45 atoms, and these vectors in Å, which fix the axes x, y and z and all fractional coordinates: a₁ = (9.2127, -0.0263, 0.0526); a₂ = (-0.3444, 9.3067, -0.0083); a₃ = (-2.0838, -3.1568, 15.1302). The ground state is that of r²SCAN+rVV10 in VASP, at 600 eV on a 3×3×2 mesh, with 470 valence electrons.

```
       N       E                     dE             d eps       ncg     rms          rms(c)
DAV:   1    -0.860164740071E+03   -0.86016E+03   -0.98554E+00  7950   0.145E+01    0.804E+00
DAV:   2    -0.860147976854E+03    0.16763E-01   -0.52936E-01 10275   0.400E+00    0.505E+00
DAV:   3    -0.860155260336E+03   -0.72835E-02   -0.15061E-01 10170   0.205E+00    0.109E+00
DAV:   4    -0.860153055865E+03    0.22045E-02   -0.24651E-02 10065   0.108E+00    0.839E-01
DAV:   5    -0.860153400376E+03   -0.34451E-03   -0.66418E-03 10920   0.312E-01    0.241E-01
DAV:   6    -0.860153337293E+03    0.63083E-04   -0.79467E-04 10080   0.243E-01    0.127E-01
DAV:   7    -0.860153378068E+03   -0.40775E-04   -0.27416E-04  7920   0.696E-02    0.617E-02
DAV:   8    -0.860153365953E+03    0.12115E-04   -0.26670E-05  5115   0.424E-02
   1 F= -.86015337E+03 E0= -.86015337E+03  d E =-.434397E-65
```

Its density was then held while many empty bands were found on other meshes. ε₂ is the sum of the squared dipoles of all the vertical transitions at each energy, broadened by Gaussians of 0.1 eV, since tetrahedra need too much memory in so large a cell. This treats electrons and holes as independent, so it has no excitons, no local fields and no transitions that need a phonon. These are the optical run's main settings.

```
ENCUT = 600
NBANDS = 592
ISMEAR = 0
SIGMA = 0.1
METAGGA = R2SCAN
LUSE_VDW = True
BPARAM = 11.95
CPARAM = 0.0093
ICHARG = 11
LOPTICS = True
OMEGAMAX = 120
NEDOS = 12001
CSHIFT = 1e-06
```

#### Convergence

Both meshes are moved off Γ by half a step, along each axis that has more than one point. A point that lies right on a light band's edge gives that edge too much weight, and here the edge is at Γ.

On the 2×2×1 mesh VASP's real part begins with the static tensor:

```
  frequency dependent      REAL DIELECTRIC FUNCTION (independent particle, no local field effects) density-density
     E(ev)        X           Y           Z
    0.000000    3.882684    3.435259    3.512965
```

On the 3×3×2 mesh VASP's real part begins with the static tensor:

```
  frequency dependent      REAL DIELECTRIC FUNCTION (independent particle, no local field effects) density-density
     E(ev)        X           Y           Z
    0.000000    3.889419    3.437205    3.519507
```

| Mesh | Distinct points | Bands | Complete to (eV) | Least direct gap (eV) | ε₁(0) along x | Along y | Along z | Mean |
| --- | --- | --- | --- | --- | --- | --- | --- | --- |
| 2×2×1 | 2 | 600 | 23.8 | 2.996 | 3.882 | 3.435 | 3.513 | 3.610 |
| 3×3×2 | 9 | 600 | 23.58 | 2.897 | 3.889 | 3.437 | 3.519 | 3.615 |

A run is complete up to its top band's lowest level, measured from the valence top. VASP rounds the number of bands up to suit its processors, so two meshes can have unlike numbers. The finer mesh is the one used from here on. As a check, the static limit was also summed directly from the dipoles at the mesh's points, as ε = 1 + (8π e²/V) Σ w r²/ΔE, where r² is the squared dipole as a mean over x, y and z, with e² = 14.400 eV Å, V = 1297.96 Å³ and w each point's weight with its spins. That gives 3.615, against 3.615 from VASP. Up to 21 eV, where both runs are complete, this sum is 3.510 on the coarser mesh and 3.515 on the finer. The table shows how this sum and the oscillator strengths build up with the transitions' energy.

| Up to (eV) | ε₁(0) so far | Electrons' worth of strength |
| --- | --- | --- |
| 3 | 1.001 | 0.00 |
| 4 | 1.134 | 1.71 |
| 5 | 1.336 | 5.53 |
| 6 | 1.634 | 14.39 |
| 7 | 2.028 | 29.76 |
| 8 | 2.265 | 42.15 |
| 9 | 2.455 | 55.09 |
| 10 | 2.648 | 71.48 |
| 12 | 2.926 | 103.02 |
| 14 | 3.156 | 139.47 |
| 16 | 3.330 | 176.03 |
| 18 | 3.427 | 202.21 |
| 20 | 3.489 | 223.17 |
| 22 | 3.543 | 245.49 |
| 24 | 3.579 | 263.21 |
| 26 | 3.597 | 273.83 |
| 28 | 3.607 | 280.55 |
| 30 | 3.611 | 283.95 |
| all | 3.615 | 294.60 |

A complete set of bands would give about the cell's 470 electrons, so 175 are missing, all in transitions above 23.58 eV. One electron's strength at the energy ΔE adds (4π e² ħ²/mV)/ΔE² = 1.06 eV²/ΔE² to the static permittivity. So the permittivity here is too low, by at most 175 × 1.06/23.58² = 0.34, and by less as far as those transitions lie higher.

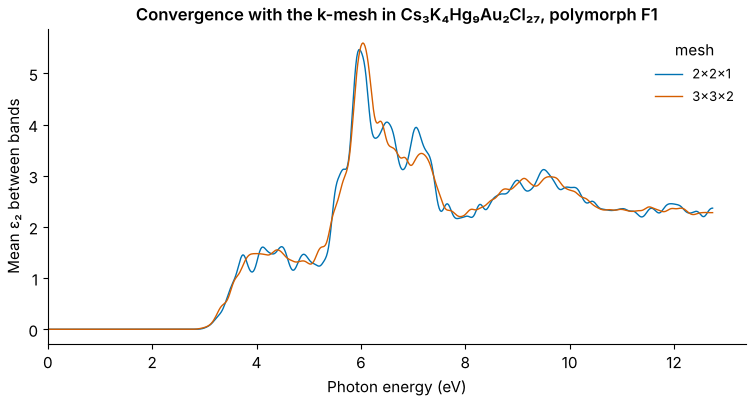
Ordering F1-2 (P1). The mean ε₂ of transitions between bands on each k-mesh, as calculated, with no shift and no further smoothing.

#### The gap

The band edges were sought on the finer mesh and in a further run at the held density, at Γ and at the band edges' own points. These are VASP's levels in eV round the gap, where the edges and the least direct gap lie.

```
 k-point     4 :       0.1667    0.5000    0.2500
  band No.  band energies     occupation
    234       0.6163      2.00000
    235       0.6744      2.00000
    236       3.8054      0.00000
    237       3.8732      0.00000
 k-point     3 :       0.0000    0.0000    0.0000
  band No.  band energies     occupation
    234       0.6223      2.00000
    235       0.6363      2.00000
    236       3.3825      0.00000
    237       3.8336      0.00000
```

So r²SCAN+rVV10 has the valence top at (0.167, 0.5, 0.25) and the conduction bottom at Γ, and its gap is 3.3825 − 0.6744 = 2.708 eV. The least direct gap is 2.746 eV, at Γ.

A semilocal functional tends to make gaps too narrow, so the levels were calculated again in the hybrid HSE06. A gap needs fewer k-points than a spectrum does. It was run at 500 eV on a 2×2×1 mesh, with the band edges' own points added at no weight where the mesh lacks them. r²SCAN was run first with the same settings and no rVV10, to give the starting orbitals and a gap to compare with.

```
 k-point     3 :       0.0000    0.5000    0.0000
  band No.  band energies     occupation
    234       0.5963      2.00000
    235       0.6904      2.00000
    236       3.8242      0.00000
    237       3.8869      0.00000
 k-point     1 :       0.0000    0.0000    0.0000
  band No.  band energies     occupation
    234       0.6349      2.00000
    235       0.6491      2.00000
    236       3.4220      0.00000
    237       3.8607      0.00000
```

Its gap is 3.4220 − 0.6904 = 2.732 eV, and its least direct gap among these few points 2.773 eV. The hybrid then took these settings and cycles.

```
ENCUT = 500
NBANDS = 260
GGA = PE
LHFCALC = True
HFSCREEN = 0.20787
PRECFOCK = Fast
```

```
       N       E                     dE             d eps       ncg     rms          rms(c)
DAV:   1    -0.147559367948E+03   -0.14756E+03   -0.52138E+00  3480   0.108E+01    0.217E+01
DAV:   2    -0.147631443717E+03   -0.72076E-01   -0.51107E-01  4500   0.260E+00    0.189E+01
DAV:   3    -0.147625471455E+03    0.59723E-02   -0.35338E-02  4780   0.756E-01    0.149E+01
DAV:   4    -0.147621569940E+03    0.39015E-02   -0.78877E-03  2960   0.336E-01    0.114E+01
DAV:   5    -0.147620419883E+03    0.11501E-02   -0.23049E-03  1940   0.221E-01    0.864E+00
DAV:   6    -0.147620120415E+03    0.29947E-03   -0.23345E-03  1880   0.242E-01    0.657E+00
DAV:   7    -0.147620103164E+03    0.17251E-04   -0.13951E-03  1600   0.213E-01
   1 F= -.14762010E+03 E0= -.14762010E+03  d E =-.205855E-33
```

These are its levels at every point that was run.

```
 k-point     1 :       0.0000    0.0000    0.0000
  band No.  band energies     occupation
    234       0.0887      2.00000
    235       0.1674      2.00000
    236       3.7585      0.00000
    237       4.2228      0.00000
 k-point     2 :       0.5000    0.0000    0.0000
  band No.  band energies     occupation
    234      -0.0116      2.00000
    235       0.2277      2.00000
    236       4.2627      0.00000
    237       4.3016      0.00000
 k-point     3 :       0.0000    0.5000    0.0000
  band No.  band energies     occupation
    234       0.1150      2.00000
    235       0.2307      2.00000
    236       4.1806      0.00000
    237       4.2530      0.00000
 k-point     4 :       0.5000    0.5000    0.0000
  band No.  band energies     occupation
    234       0.1481      2.00000
    235       0.1932      2.00000
    236       4.2949      0.00000
    237       4.3400      0.00000
 k-point     5 :       0.3333    0.3333    0.5000
  band No.  band energies     occupation
    234       0.1524      2.00000
    235       0.2191      2.00000
    236       4.2728      0.00000
    237       4.3766      0.00000
```

The valence top lies at (0, 0.5, 0) and the conduction bottom at Γ, so the gap is 3.7585 − 0.2307 = 3.528 eV. Among these points the least direct gap is 3.591 eV, at Γ. At the same settings the hybrid thus changes the gap by +0.796 eV. Those settings, with no rVV10, a lower cutoff and fewer points, take the gap from r²SCAN+rVV10's 2.708 to 2.732 eV, which no error bar here covers. Against the gap of the spectrum's own bands, HSE06's lies 3.5278 − 2.7081 = 0.8197 eV higher. Moving all their empty levels up by that puts their least direct gap at 2.746 + 0.820 = 3.57 eV.

For an error bar both were run again on a 1×1×1 mesh. First r²SCAN, then HSE06:

```
 k-point     2 :       0.3333    0.3333    0.5000
  band No.  band energies     occupation
    234       0.6323      2.00000
    235       0.6834      2.00000
    236       3.9087      0.00000
    237       4.0130      0.00000
 k-point     1 :       0.0000    0.0000    0.0000
  band No.  band energies     occupation
    234       0.6399      2.00000
    235       0.6582      2.00000
    236       3.4237      0.00000
    237       3.8641      0.00000
```

```
 k-point     2 :       0.3333    0.3333    0.5000
  band No.  band energies     occupation
    234       0.1625      2.00000
    235       0.2320      1.99941
    236       4.2706      0.00000
    237       4.3749      0.00000
 k-point     1 :       0.0000    0.0000    0.0000
  band No.  band energies     occupation
    234       0.0834      2.00000
    235       0.1603      2.00000
    236       3.7729      0.00000
    237       4.2375      0.00000
```

Here the gaps are 3.4237 − 0.6834 = 2.740 eV and 3.7729 − 0.2320 = 3.541 eV, so the hybrid's change is +0.801 eV. HSE06's gaps on the two meshes differ by |3.5278 − 3.5409| = 0.0131 eV.

Heavy atoms' orbitals make up part of the band edges, so r²SCAN was also run with spinors and spin–orbit coupling, self-consistently on a 2×2×1 mesh with the band edges' own points added. Without the coupling it gave edges that are already printed above. These are the edges with it, where each level holds one electron.

```
 k-point     2 :       0.5000    0.0000    0.0000
  band No.  band energies     occupation
    467       0.7464      1.00000
    468       0.7464      1.00000
    469       0.8044      1.00000
    470       0.8044      1.00000
    471       3.8985      0.00000
    472       3.8985      0.00000
    473       3.9330      0.00000
    474       3.9330      0.00000
 k-point     1 :       0.0000    0.0000    0.0000
  band No.  band energies     occupation
    467       0.7649      1.00000
    468       0.7649      1.00000
    469       0.7934      1.00000
    470       0.7934      1.00000
    471       3.4269      0.00000
    472       3.4269      0.00000
    473       3.8605      0.00000
    474       3.8605      0.00000
```

The gap goes from 3.4220 − 0.6904 = 2.732 eV to 3.4269 − 0.8044 = 2.622 eV, a change of -0.109 eV. Added to HSE06's gap, that gives 3.42 eV. The spectrum below leaves the coupling out.

#### Which transitions are allowed

A transition's oscillator strength along an axis is f = ΔE |r|² / (ħ²/2m), with r the dipole between its two states, read from VASP's file WAVEDER. It is added up over degenerate levels, for one spin. ħ²/2m is 3.810 eV Å². Here and below, physical constants are CODATA's. V1 is the highest filled band and C1 the lowest empty one. Here a transition counts as allowed if f reaches 0.05 along some axis, as forbidden if it stays under 0.001, and as weak in between. These are the lowest at the points of the further run, among those from at most the 11 highest filled bands to at most the 7 lowest empty ones, with r²SCAN+rVV10's own energies.

At (-0.167, 0.167, 0.25):

| ΔE (eV) | From | To | r² along x, y, z (Å²) | f along x | f along y | f along z | Kind |
| --- | --- | --- | --- | --- | --- | --- | --- |
| 2.897 | V1 (Cl p 44%, Au d 26% and Hg d 21%) | C1 (Hg s 36%, Cl p 31%, Hg d 13% and Cl s 11%) | 0.0007, 0.0004, 0.0062 | 0.0006 | 0.0003 | 0.0047 | weak |
| 2.919 | V2 (Cl p 50% and Au d 38%) | C1 (Hg s 36%, Cl p 31%, Hg d 13% and Cl s 11%) | 0.0013, 0.0020, 0.0002 | 0.0010 | 0.0015 | 0.0001 | weak |
| 2.965 | V3 (Cl p 47% and Au d 46%) | C1 (Hg s 36%, Cl p 31%, Hg d 13% and Cl s 11%) | 0.0000, 0.0016, 0.0017 | 0.0000 | 0.0013 | 0.0013 | weak |
| 2.978 | V4 (Cl p 49%, Au d 24% and Hg d 20%) | C1 (Hg s 36%, Cl p 31%, Hg d 13% and Cl s 11%) | 0.0011, 0.0011, 0.0042 | 0.0008 | 0.0009 | 0.0032 | weak |
| 3.002 | V5 (Au d 50% and Cl p 45%) | C1 (Hg s 36%, Cl p 31%, Hg d 13% and Cl s 11%) | 0.0002, 0.0003, 0.0022 | 0.0001 | 0.0002 | 0.0018 | weak |
| 3.073 | V6 (Cl p 47% and Au d 46%) | C1 (Hg s 36%, Cl p 31%, Hg d 13% and Cl s 11%) | 0.0006, 0.0026, 0.0109 | 0.0005 | 0.0021 | 0.0088 | weak |
| 3.205 | V7 (Cl p 61%, Hg d 20% and Au d 11%) | C1 (Hg s 36%, Cl p 31%, Hg d 13% and Cl s 11%) | 0.0004, 0.0171, 0.0367 | 0.0003 | 0.0144 | 0.0309 | weak |
| 3.231 | V8 (Cl p 69% and Hg d 19%) | C1 (Hg s 36%, Cl p 31%, Hg d 13% and Cl s 11%) | 0.0079, 0.0407, 0.0196 | 0.0067 | 0.0345 | 0.0167 | weak |
| 3.297 | V1 (Cl p 44%, Au d 26% and Hg d 21%) | C2 (Cl p 37%, Hg s 36% and Hg d 12%) | 0.0004, 0.0250, 0.0228 | 0.0003 | 0.0217 | 0.0197 | weak |
| 3.319 | V2 (Cl p 50% and Au d 38%) | C2 (Cl p 37%, Hg s 36% and Hg d 12%) | 0.0009, 0.0234, 0.0006 | 0.0008 | 0.0204 | 0.0005 | weak |
| 3.329 | V9 (Cl p 66%, Hg d 16% and Au d 13%) | C1 (Hg s 36%, Cl p 31%, Hg d 13% and Cl s 11%) | 0.0237, 0.1600, 0.0242 | 0.0207 | 0.1398 | 0.0211 | allowed |
| 3.364 | V3 (Cl p 47% and Au d 46%) | C2 (Cl p 37%, Hg s 36% and Hg d 12%) | 0.0031, 0.0393, 0.0032 | 0.0027 | 0.0347 | 0.0029 | weak |

At (0.333, 0.333, 0.5):

| ΔE (eV) | From | To | r² along x, y, z (Å²) | f along x | f along y | f along z | Kind |
| --- | --- | --- | --- | --- | --- | --- | --- |
| 3.213 | V1 (Cl p 46%, Au d 23% and Hg d 22%) | C1 (Hg s 39%, Cl p 37% and Hg d 12%) | 0.0173, 0.0221, 0.0107 | 0.0146 | 0.0186 | 0.0091 | weak |
| 3.264 | V2 (Cl p 54%, Hg d 22% and Au d 17%) | C1 (Hg s 39%, Cl p 37% and Hg d 12%) | 0.0135, 0.0057, 0.0421 | 0.0115 | 0.0049 | 0.0361 | weak |
| 3.315 | V1 (Cl p 46%, Au d 23% and Hg d 22%) | C2 (Cl p 38%, Hg s 37% and Hg d 12%) | 0.0306, 0.0002, 0.0068 | 0.0267 | 0.0002 | 0.0059 | weak |
| 3.357 | V3 (Cl p 47% and Au d 46%) | C1 (Hg s 39%, Cl p 37% and Hg d 12%) | 0.0060, 0.0108, 0.0024 | 0.0053 | 0.0095 | 0.0021 | weak |
| 3.365 | V2 (Cl p 54%, Hg d 22% and Au d 17%) | C2 (Cl p 38%, Hg s 37% and Hg d 12%) | 0.0281, 0.0096, 0.0018 | 0.0248 | 0.0085 | 0.0016 | weak |
| 3.396 | V4 (Cl p 48% and Au d 44%) | C1 (Hg s 39%, Cl p 37% and Hg d 12%) | 0.0067, 0.0029, 0.0050 | 0.0060 | 0.0026 | 0.0044 | weak |
| 3.424 | V5 (Cl p 50% and Au d 42%) | C1 (Hg s 39%, Cl p 37% and Hg d 12%) | 0.0046, 0.0217, 0.0053 | 0.0041 | 0.0195 | 0.0047 | weak |
| 3.428 | V1 (Cl p 46%, Au d 23% and Hg d 22%) | C3 (Hg s 39%, Cl p 35% and Hg d 11%) | 0.0041, 0.0179, 0.0294 | 0.0037 | 0.0161 | 0.0264 | weak |
| 3.459 | V3 (Cl p 47% and Au d 46%) | C2 (Cl p 38%, Hg s 37% and Hg d 12%) | 0.0063, 0.0024, 0.0050 | 0.0057 | 0.0022 | 0.0045 | weak |
| 3.459 | V6 (Cl p 51% and Au d 39%) | C1 (Hg s 39%, Cl p 37% and Hg d 12%) | 0.0031, 0.0020, 0.0065 | 0.0028 | 0.0018 | 0.0059 | weak |
| 3.479 | V2 (Cl p 54%, Hg d 22% and Au d 17%) | C3 (Hg s 39%, Cl p 35% and Hg d 11%) | 0.0029, 0.0085, 0.0084 | 0.0027 | 0.0078 | 0.0076 | weak |
| 3.498 | V4 (Cl p 48% and Au d 44%) | C2 (Cl p 38%, Hg s 37% and Hg d 12%) | 0.0106, 0.0132, 0.0104 | 0.0098 | 0.0121 | 0.0095 | weak |

At Γ:

| ΔE (eV) | From | To | r² along x, y, z (Å²) | f along x | f along y | f along z | Kind |
| --- | --- | --- | --- | --- | --- | --- | --- |
| 2.746 | V1 (Cl p 51%, Au d 36% and Hg d 10%) | C1 (Hg s 36%, Cl p 27%, Hg d 14% and Cl s 12%) | 0.0025, 0.0004, 0.0004 | 0.0018 | 0.0003 | 0.0003 | weak |
| 2.760 | V2 (Cl p 46%, Au d 27% and Hg d 20%) | C1 (Hg s 36%, Cl p 27%, Hg d 14% and Cl s 12%) | 0.0086, 0.0117, 0.0004 | 0.0063 | 0.0085 | 0.0003 | weak |
| 2.834 | V3 (Cl p 46% and Au d 46%) | C1 (Hg s 36%, Cl p 27%, Hg d 14% and Cl s 12%) | 0.0033, 0.0001, 0.0003 | 0.0024 | 0.0001 | 0.0003 | weak |
| 2.855 | V4 (Au d 46% and Cl p 45%) | C1 (Hg s 36%, Cl p 27%, Hg d 14% and Cl s 12%) | 0.0006, 0.0010, 0.0003 | 0.0004 | 0.0008 | 0.0002 | forbidden |
| 2.945 | V5 (Cl p 42%, Au d 32% and Hg d 17%) | C1 (Hg s 36%, Cl p 27%, Hg d 14% and Cl s 12%) | 0.0000, 0.0021, 0.0009 | 0.0000 | 0.0017 | 0.0007 | weak |
| 2.951 | V6 (Au d 51% and Cl p 46%) | C1 (Hg s 36%, Cl p 27%, Hg d 14% and Cl s 12%) | 0.0005, 0.0012, 0.0170 | 0.0003 | 0.0009 | 0.0132 | weak |
| 3.064 | V7 (Cl p 66% and Hg d 23%) | C1 (Hg s 36%, Cl p 27%, Hg d 14% and Cl s 12%) | 0.0267, 0.0943, 0.0057 | 0.0215 | 0.0758 | 0.0046 | allowed |
| 3.181 | V8 (Cl p 67% and Hg d 20%) | C1 (Hg s 36%, Cl p 27%, Hg d 14% and Cl s 12%) | 0.0007, 0.0050, 0.0025 | 0.0006 | 0.0041 | 0.0021 | weak |
| 3.197 | V1 (Cl p 51%, Au d 36% and Hg d 10%) | C2 (Cl p 38%, Hg s 37% and Hg d 13%) | 0.0003, 0.0026, 0.0004 | 0.0002 | 0.0022 | 0.0004 | weak |
| 3.211 | V2 (Cl p 46%, Au d 27% and Hg d 20%) | C2 (Cl p 38%, Hg s 37% and Hg d 13%) | 0.0001, 0.0045, 0.0126 | 0.0001 | 0.0038 | 0.0107 | weak |
| 3.222 | V9 (Cl p 70% and Hg d 15%) | C1 (Hg s 36%, Cl p 27%, Hg d 14% and Cl s 12%) | 0.0711, 0.0002, 0.1853 | 0.0601 | 0.0002 | 0.1567 | allowed |
| 3.257 | V10 (Cl p 61%, Au d 18% and Hg d 12%) | C1 (Hg s 36%, Cl p 27%, Hg d 14% and Cl s 12%) | 0.0009, 0.0025, 0.0043 | 0.0008 | 0.0022 | 0.0037 | weak |

The lowest transition, at Γ, goes from Cl p 51%, Au d 36% and Hg d 10% to Hg s 36%, Cl p 27%, Hg d 14% and Cl s 12%. It is weak, with f = 0.002 along x. The lowest allowed one at the points listed lies 0.318 eV higher, at Γ.

#### The spectrum

These are rows of VASP's imaginary part, every 0.1 eV and then every 0.5, on the 3×3×2 mesh, from just under the gap, before any shift.

```
  frequency dependent IMAGINARY DIELECTRIC FUNCTION (independent particle, no local field effects) density-density
     E(ev)      X         Y         Z
    2.500000    0.000000    0.000000    0.000000
    2.600000    0.000000    0.000000    0.000001
    2.700000    0.000019    0.000019    0.000091
    2.800000    0.000680    0.000824    0.002739
    2.900000    0.005863    0.009135    0.019622
    3.000000    0.019179    0.036066    0.048374
    3.100000    0.053823    0.094286    0.098845
    3.200000    0.160817    0.244571    0.230462
    3.300000    0.350599    0.476138    0.409505
    3.400000    0.484819    0.544080    0.530784
    3.500000    0.660287    0.895760    0.666980
    3.600000    0.880538    1.262115    0.844657
    3.700000    0.951321    1.358344    1.140010
    3.800000    1.074500    1.666340    1.376796
    3.900000    1.294255    1.585996    1.532583
    4.000000    1.494704    1.474579    1.486643
    4.100000    1.425627    1.556959    1.439034
    4.200000    1.378642    1.558815    1.418156
    4.300000    1.707360    1.354785    1.416712
    4.400000    1.908777    1.290868    1.457593
    4.500000    1.840104    1.245842    1.363796
    4.600000    1.691604    1.126970    1.334779
    4.700000    1.655004    0.977846    1.346954
    4.800000    1.615458    0.989024    1.369217
    4.900000    1.578713    1.106938    1.311924
    5.000000    1.452678    1.131631    1.256591
    5.100000    1.600809    1.141747    1.247142
    5.200000    2.052038    1.147220    1.421513
    5.300000    2.295876    1.073676    1.515729
    5.400000    2.970455    1.151291    1.731331
    5.500000    3.749632    1.221878    2.097136
    5.600000    4.197506    1.435811    2.465447
    5.700000    4.621812    1.706438    2.651122
    5.800000    5.672431    1.976578    3.071184
    5.900000    7.404379    2.742302    4.196414
    6.000000    8.264188    3.434999    4.842081
    6.100000    8.161308    3.736369    4.456497
    6.200000    6.808592    3.408725    3.780781
    6.300000    5.658065    2.875304    3.555401
    6.400000    5.581279    2.834755    3.689688
    6.500000    4.986281    2.602237    3.463556
    6.600000    4.741789    2.547488    3.334575
    6.700000    4.558472    2.560068    3.159709
    6.800000    4.099685    2.937708    3.047008
    6.900000    3.684004    3.001310    3.163191
    7.000000    3.632310    3.100897    2.969078
    7.100000    3.872302    3.470757    2.827388
    7.200000    3.889757    3.470379    2.942099
    7.300000    3.947171    3.121285    2.798057
    7.400000    3.422837    3.017055    2.470549
    7.500000    2.865500    2.791960    2.305824
    7.600000    2.608983    2.382832    2.197152
    7.700000    2.470994    2.257187    2.235921
    7.800000    2.269625    2.389707    2.126540
    7.900000    2.108551    2.388415    2.098972
    8.000000    2.195657    2.402362    2.163409
    8.100000    2.366004    2.511800    2.136910
    8.200000    2.352472    2.525833    2.083309
    8.300000    2.367520    2.618229    2.152608
    8.400000    2.411014    2.681167    2.213041
    8.500000    2.521665    2.706052    2.327339
    8.600000    2.583364    2.772159    2.429143
    8.700000    2.746225    2.860031    2.522742
    8.800000    2.765992    2.790918    2.635434
    8.900000    2.759796    2.776007    2.707853
    9.000000    2.791773    2.987156    2.771067
    9.100000    2.747548    3.134747    2.934824
    9.200000    2.712287    3.092136    2.882306
    9.300000    2.674464    3.001650    2.766036
    9.400000    2.656436    3.051593    2.758401
    9.500000    2.754511    3.176900    2.874186
    9.600000    2.747064    3.263102    2.938358
    9.700000    2.701032    3.174721    3.032581
    9.800000    2.685074    2.965233    3.049820
    9.900000    2.655967    2.806072    2.864603
   10.000000    2.603259    2.718544    2.829191
   10.100000    2.561769    2.622466    2.880867
   10.200000    2.509935    2.498796    2.804966
   10.300000    2.466063    2.487664    2.717802
   10.400000    2.418000    2.377998    2.635923
   10.500000    2.358257    2.222938    2.597521
   10.600000    2.262668    2.153685    2.609411
   10.700000    2.263749    2.161909    2.565781
   10.800000    2.299892    2.245941    2.458596
   10.900000    2.273046    2.315305    2.406249
   11.000000    2.299880    2.294528    2.434356
   11.100000    2.299927    2.243429    2.429232
   11.200000    2.267032    2.242821    2.397796
   11.300000    2.261107    2.211099    2.472188
   11.400000    2.206520    2.239179    2.542262
   11.500000    2.214469    2.338935    2.592461
   11.600000    2.220305    2.293196    2.582206
   11.700000    2.222097    2.247508    2.532223
   11.800000    2.236172    2.208619    2.448771
   11.900000    2.287308    2.300236    2.424403
   12.000000    2.313808    2.366676    2.400715
   12.100000    2.346994    2.351811    2.399237
   12.200000    2.319323    2.308690    2.395262
   12.300000    2.263632    2.214263    2.320275
   12.400000    2.210549    2.274828    2.252214
   12.500000    2.168117    2.389347    2.268148
   12.600000    2.129392    2.396825    2.311824
   12.700000    2.130025    2.372482    2.331341
   13.000000    2.135243    2.537020    2.357525
   13.500000    2.051245    2.730910    2.393033
   14.000000    2.164921    2.540176    2.404499
   14.500000    2.346649    2.450327    2.218966
   15.000000    2.152815    2.137386    2.155793
   15.500000    1.797475    1.726415    1.833103
   16.000000    1.497297    1.544896    1.540355
   16.500000    1.358295    1.370085    1.383445
   17.000000    1.225941    1.298713    1.302258
   17.500000    1.163133    1.208966    1.202841
   18.000000    1.051189    1.087113    1.063826
   18.500000    0.951641    0.967969    0.964964
   19.000000    0.865956    0.965761    0.917157
   19.500000    0.838166    0.903815    0.868640
   20.000000    0.763922    0.853604    0.818165
   20.500000    0.781069    0.843844    0.853448
   21.000000    0.859920    0.874707    0.955702
   21.500000    0.929654    0.952594    1.019397
   22.000000    0.822520    0.868364    0.856289
   22.500000    0.683459    0.741458    0.741215
   23.000000    0.567696    0.680377    0.679229
   23.500000    0.499900    0.584589    0.575139
```

Every transition under 30 eV was moved up by the 0.820 eV that brings the gap to HSE06's, with its dipole kept, and ε₁ was found again. That takes the mean static permittivity from 3.62 to 3.37, with principal values from 3.10 to 3.77.

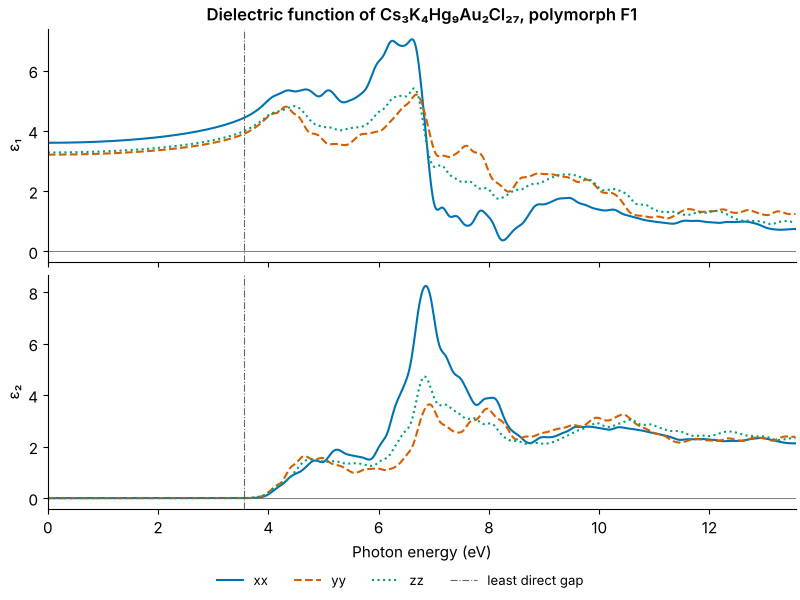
Ordering F1-2 (P1). The real (top) and imaginary (bottom) diagonal parts of the dielectric tensor from independent transitions in r²SCAN+rVV10, moved up by 0.82 eV to HSE06's gap, smoothed by 0.05 eV.

The table gives the tensor that results, in the axes above, each value as a mean over 0.02 eV. The complex index is n + ik = √ε, the absorption coefficient is α = 4πk/λ, and the reflectance face on is |(√ε − 1)/(√ε + 1)|². In the table n, k and α are those of the mean of the tensor's diagonal, and R is the mean over its three principal polarisations.

| Energy (eV) | ε₁ xx | ε₁ yy | ε₁ zz | ε₁ xy | ε₁ xz | ε₁ yz | ε₂ xx | ε₂ yy | ε₂ zz | ε₂ xy | ε₂ xz | ε₂ yz | n | k | α (1/µm) | R (%) |
| --- | --- | --- | --- | --- | --- | --- | --- | --- | --- | --- | --- | --- | --- | --- | --- | --- |
| 0.0 | 3.61 | 3.21 | 3.28 | 0.14 | 0.21 | 0.14 | 0.00 | 0.00 | 0.00 | 0.00 | 0.00 | 0.00 | 1.835 | 0.000 | 0.00 | 8.7 |
| 0.5 | 3.62 | 3.22 | 3.29 | 0.14 | 0.21 | 0.15 | 0.00 | 0.00 | 0.00 | 0.00 | 0.00 | 0.00 | 1.838 | 0.000 | 0.00 | 8.7 |
| 1.0 | 3.65 | 3.25 | 3.32 | 0.14 | 0.21 | 0.15 | 0.00 | 0.00 | 0.00 | 0.00 | 0.00 | 0.00 | 1.845 | 0.000 | 0.00 | 8.8 |
| 1.5 | 3.70 | 3.29 | 3.36 | 0.14 | 0.22 | 0.16 | 0.00 | 0.00 | 0.00 | 0.00 | 0.00 | 0.00 | 1.858 | 0.000 | 0.00 | 9.0 |
| 2.0 | 3.79 | 3.36 | 3.44 | 0.15 | 0.23 | 0.17 | 0.00 | 0.00 | 0.00 | 0.00 | 0.00 | 0.00 | 1.878 | 0.000 | 0.00 | 9.3 |
| 2.5 | 3.91 | 3.46 | 3.54 | 0.15 | 0.23 | 0.19 | 0.00 | 0.00 | 0.00 | 0.00 | 0.00 | 0.00 | 1.907 | 0.000 | 0.00 | 9.7 |
| 2.6 | 3.95 | 3.48 | 3.56 | 0.16 | 0.24 | 0.19 | 0.00 | 0.00 | 0.00 | 0.00 | 0.00 | 0.00 | 1.914 | 0.000 | 0.00 | 9.8 |
| 2.7 | 3.98 | 3.51 | 3.59 | 0.16 | 0.24 | 0.19 | 0.00 | 0.00 | 0.00 | 0.00 | 0.00 | 0.00 | 1.922 | 0.000 | 0.00 | 9.9 |
| 2.8 | 4.01 | 3.54 | 3.62 | 0.16 | 0.24 | 0.20 | 0.00 | 0.00 | 0.00 | 0.00 | 0.00 | 0.00 | 1.930 | 0.000 | 0.00 | 10.0 |
| 2.9 | 4.05 | 3.57 | 3.66 | 0.16 | 0.24 | 0.21 | 0.00 | 0.00 | 0.00 | 0.00 | 0.00 | 0.00 | 1.939 | 0.000 | 0.00 | 10.2 |
| 3.0 | 4.10 | 3.60 | 3.69 | 0.16 | 0.24 | 0.21 | 0.00 | 0.00 | 0.00 | 0.00 | 0.00 | 0.00 | 1.949 | 0.000 | 0.00 | 10.3 |
| 3.1 | 4.14 | 3.64 | 3.73 | 0.16 | 0.24 | 0.22 | 0.00 | 0.00 | 0.00 | 0.00 | 0.00 | 0.00 | 1.959 | 0.000 | 0.00 | 10.5 |
| 3.2 | 4.19 | 3.69 | 3.78 | 0.16 | 0.24 | 0.23 | 0.00 | 0.00 | 0.00 | 0.00 | 0.00 | 0.00 | 1.971 | 0.000 | 0.00 | 10.7 |
| 3.3 | 4.25 | 3.74 | 3.83 | 0.16 | 0.24 | 0.24 | 0.00 | 0.00 | 0.00 | 0.00 | 0.00 | 0.00 | 1.984 | 0.000 | 0.00 | 10.8 |
| 3.4 | 4.31 | 3.79 | 3.88 | 0.17 | 0.24 | 0.25 | 0.00 | 0.00 | 0.00 | 0.00 | 0.00 | 0.00 | 1.999 | 0.000 | 0.00 | 11.1 |
| 3.5 | 4.39 | 3.86 | 3.95 | 0.17 | 0.23 | 0.26 | 0.00 | 0.00 | 0.00 | 0.00 | 0.00 | 0.00 | 2.016 | 0.000 | 0.00 | 11.3 |
| 3.6 | 4.47 | 3.94 | 4.03 | 0.16 | 0.23 | 0.28 | 0.00 | 0.00 | 0.00 | 0.00 | 0.00 | 0.00 | 2.036 | 0.000 | 0.01 | 11.6 |
| 3.7 | 4.57 | 4.04 | 4.13 | 0.16 | 0.22 | 0.30 | 0.00 | 0.01 | 0.01 | 0.00 | 0.00 | 0.00 | 2.060 | 0.002 | 0.07 | 12.0 |
| 3.8 | 4.69 | 4.16 | 4.24 | 0.15 | 0.21 | 0.33 | 0.02 | 0.03 | 0.04 | -0.01 | 0.00 | 0.01 | 2.088 | 0.007 | 0.27 | 12.4 |
| 3.9 | 4.84 | 4.31 | 4.37 | 0.15 | 0.16 | 0.37 | 0.04 | 0.08 | 0.09 | -0.02 | 0.00 | 0.02 | 2.123 | 0.017 | 0.66 | 12.9 |
| 4.0 | 5.03 | 4.50 | 4.53 | 0.14 | 0.09 | 0.41 | 0.14 | 0.21 | 0.20 | -0.06 | -0.06 | 0.09 | 2.165 | 0.042 | 1.69 | 13.5 |
| 4.1 | 5.17 | 4.59 | 4.62 | 0.20 | 0.09 | 0.36 | 0.31 | 0.44 | 0.38 | -0.09 | -0.20 | 0.15 | 2.190 | 0.086 | 3.57 | 14.0 |
| 4.2 | 5.22 | 4.61 | 4.65 | 0.24 | 0.18 | 0.34 | 0.46 | 0.53 | 0.51 | -0.06 | -0.26 | 0.11 | 2.200 | 0.114 | 4.84 | 14.2 |
| 4.3 | 5.34 | 4.86 | 4.72 | 0.26 | 0.19 | 0.41 | 0.61 | 0.78 | 0.64 | -0.02 | -0.30 | 0.10 | 2.235 | 0.151 | 6.59 | 14.7 |
| 4.4 | 5.34 | 4.68 | 4.80 | 0.17 | 0.26 | 0.48 | 0.85 | 1.24 | 0.80 | 0.05 | -0.38 | 0.17 | 2.233 | 0.216 | 9.62 | 14.9 |
| 4.5 | 5.29 | 4.54 | 4.84 | 0.09 | 0.32 | 0.44 | 0.95 | 1.32 | 1.08 | -0.08 | -0.43 | 0.30 | 2.226 | 0.251 | 11.43 | 15.0 |
| 4.6 | 5.36 | 4.38 | 4.70 | 0.18 | 0.43 | 0.40 | 1.05 | 1.63 | 1.34 | -0.15 | -0.53 | 0.31 | 2.214 | 0.302 | 14.09 | 15.2 |
| 4.7 | 5.39 | 3.99 | 4.49 | 0.22 | 0.62 | 0.37 | 1.25 | 1.63 | 1.52 | -0.17 | -0.58 | 0.37 | 2.176 | 0.336 | 16.02 | 14.9 |
| 4.8 | 5.28 | 3.90 | 4.25 | 0.27 | 0.87 | 0.32 | 1.46 | 1.48 | 1.50 | -0.20 | -0.52 | 0.41 | 2.144 | 0.345 | 16.77 | 14.5 |
| 4.9 | 5.11 | 3.89 | 4.18 | 0.36 | 0.97 | 0.24 | 1.46 | 1.53 | 1.44 | -0.25 | -0.34 | 0.44 | 2.124 | 0.347 | 17.23 | 14.2 |
| 5.0 | 5.23 | 3.67 | 4.13 | 0.53 | 1.04 | 0.14 | 1.35 | 1.58 | 1.43 | -0.18 | -0.23 | 0.38 | 2.112 | 0.344 | 17.46 | 14.0 |
| 5.1 | 5.39 | 3.54 | 4.12 | 0.53 | 1.08 | 0.18 | 1.64 | 1.38 | 1.40 | 0.01 | -0.07 | 0.29 | 2.115 | 0.349 | 18.03 | 13.8 |
| 5.2 | 5.20 | 3.58 | 4.07 | 0.41 | 1.05 | 0.19 | 1.89 | 1.30 | 1.46 | 0.02 | 0.02 | 0.35 | 2.102 | 0.369 | 19.42 | 13.7 |
| 5.3 | 4.96 | 3.55 | 4.00 | 0.44 | 1.03 | 0.15 | 1.87 | 1.26 | 1.39 | -0.03 | 0.10 | 0.26 | 2.075 | 0.363 | 19.50 | 13.3 |
| 5.4 | 4.94 | 3.51 | 4.05 | 0.41 | 1.00 | 0.28 | 1.70 | 1.15 | 1.33 | 0.01 | 0.15 | 0.26 | 2.070 | 0.337 | 18.47 | 13.0 |
| 5.5 | 5.02 | 3.60 | 4.10 | 0.38 | 0.95 | 0.29 | 1.67 | 1.00 | 1.35 | -0.08 | 0.18 | 0.38 | 2.084 | 0.321 | 17.91 | 13.1 |
| 5.6 | 5.11 | 3.80 | 4.12 | 0.49 | 0.95 | 0.24 | 1.61 | 0.97 | 1.36 | -0.18 | 0.08 | 0.44 | 2.107 | 0.312 | 17.71 | 13.5 |
| 5.7 | 5.25 | 3.91 | 4.13 | 0.64 | 1.07 | 0.16 | 1.60 | 1.09 | 1.32 | -0.19 | 0.02 | 0.46 | 2.128 | 0.314 | 18.13 | 13.8 |
| 5.8 | 5.46 | 3.90 | 4.23 | 0.82 | 1.25 | 0.10 | 1.48 | 1.14 | 1.27 | -0.14 | 0.00 | 0.44 | 2.149 | 0.302 | 17.74 | 14.0 |
| 5.9 | 5.97 | 3.96 | 4.42 | 0.99 | 1.55 | 0.06 | 1.54 | 1.13 | 1.24 | 0.04 | 0.07 | 0.40 | 2.207 | 0.295 | 17.64 | 14.6 |
| 6.0 | 6.33 | 3.97 | 4.65 | 0.93 | 1.78 | 0.04 | 2.00 | 1.17 | 1.40 | 0.31 | 0.37 | 0.32 | 2.258 | 0.337 | 20.49 | 15.2 |
| 6.1 | 6.48 | 4.08 | 4.71 | 0.85 | 1.85 | 0.11 | 2.26 | 1.07 | 1.52 | 0.26 | 0.66 | 0.26 | 2.284 | 0.353 | 21.85 | 15.5 |
| 6.2 | 7.01 | 4.28 | 5.01 | 1.03 | 2.06 | 0.17 | 2.76 | 1.12 | 1.64 | 0.39 | 1.00 | 0.26 | 2.364 | 0.389 | 24.47 | 16.5 |
| 6.3 | 6.94 | 4.47 | 5.13 | 0.91 | 1.90 | 0.26 | 3.63 | 1.20 | 2.03 | 0.69 | 1.64 | 0.20 | 2.396 | 0.477 | 30.48 | 17.5 |
| 6.4 | 6.81 | 4.72 | 5.18 | 0.70 | 1.48 | 0.48 | 4.07 | 1.37 | 2.37 | 0.63 | 1.91 | 0.31 | 2.421 | 0.538 | 34.87 | 18.5 |
| 6.5 | 6.82 | 4.86 | 5.09 | 0.80 | 1.20 | 0.53 | 4.55 | 1.67 | 2.65 | 0.57 | 1.92 | 0.53 | 2.441 | 0.606 | 39.94 | 19.3 |
| 6.6 | 7.13 | 5.05 | 5.39 | 0.95 | 1.26 | 0.61 | 5.35 | 1.89 | 2.90 | 0.66 | 1.95 | 0.78 | 2.512 | 0.673 | 45.02 | 20.6 |
| 6.7 | 6.71 | 5.29 | 5.40 | 1.12 | 1.34 | 0.38 | 7.10 | 2.58 | 3.98 | 0.99 | 2.54 | 1.31 | 2.566 | 0.887 | 60.25 | 22.9 |
| 6.8 | 5.02 | 4.85 | 4.38 | 0.91 | 0.62 | -0.30 | 8.21 | 3.34 | 4.80 | 1.54 | 3.31 | 1.35 | 2.447 | 1.113 | 76.73 | 24.1 |
| 6.9 | 3.03 | 4.14 | 3.18 | 0.31 | -0.55 | -0.62 | 8.29 | 3.70 | 4.60 | 1.82 | 3.26 | 0.95 | 2.232 | 1.238 | 86.60 | 24.2 |
| 7.0 | 1.42 | 3.31 | 2.75 | -0.38 | -1.28 | -0.58 | 7.11 | 3.52 | 3.90 | 1.55 | 2.50 | 0.61 | 1.992 | 1.216 | 86.25 | 23.4 |
| 7.1 | 1.41 | 3.12 | 2.88 | -0.52 | -1.24 | -0.47 | 5.76 | 2.93 | 3.54 | 0.94 | 1.75 | 0.57 | 1.903 | 1.072 | 77.11 | 21.5 |
| 7.2 | 1.44 | 3.20 | 2.78 | -0.19 | -1.01 | -0.55 | 5.65 | 2.85 | 3.69 | 0.67 | 1.55 | 0.50 | 1.902 | 1.069 | 78.00 | 21.3 |
| 7.3 | 1.07 | 3.11 | 2.50 | -0.11 | -1.06 | -0.47 | 5.08 | 2.65 | 3.50 | 0.78 | 1.50 | 0.34 | 1.814 | 1.031 | 76.30 | 20.2 |
| 7.4 | 1.24 | 3.24 | 2.42 | -0.16 | -1.08 | -0.37 | 4.75 | 2.56 | 3.36 | 0.70 | 1.40 | 0.39 | 1.808 | 0.985 | 73.85 | 19.6 |
| 7.5 | 1.00 | 3.39 | 2.28 | -0.06 | -1.30 | -0.50 | 4.66 | 2.52 | 3.22 | 0.56 | 1.39 | 0.46 | 1.781 | 0.974 | 74.06 | 19.9 |
| 7.6 | 0.83 | 3.57 | 2.33 | 0.24 | -1.59 | -0.59 | 4.18 | 2.82 | 3.03 | 0.68 | 1.00 | 0.26 | 1.771 | 0.944 | 72.73 | 20.2 |
| 7.7 | 0.89 | 3.29 | 2.30 | 0.15 | -1.47 | -0.41 | 3.75 | 3.04 | 3.15 | 0.99 | 0.47 | 0.14 | 1.748 | 0.947 | 73.94 | 19.4 |
| 7.8 | 1.34 | 3.30 | 2.07 | 0.12 | -1.04 | -0.35 | 3.56 | 3.05 | 3.02 | 1.10 | 0.28 | 0.28 | 1.754 | 0.915 | 72.36 | 17.6 |
| 7.9 | 1.35 | 3.15 | 2.10 | -0.14 | -0.92 | -0.48 | 3.88 | 3.42 | 2.84 | 1.39 | 0.43 | 0.27 | 1.765 | 0.957 | 76.62 | 18.1 |
| 8.0 | 1.14 | 2.60 | 2.09 | -0.52 | -0.82 | -0.47 | 3.87 | 3.50 | 2.92 | 1.34 | 0.31 | 0.14 | 1.716 | 1.000 | 81.11 | 18.7 |
| 8.1 | 0.87 | 2.31 | 1.80 | -0.77 | -0.64 | -0.39 | 3.94 | 3.18 | 2.85 | 1.20 | 0.52 | 0.20 | 1.639 | 1.014 | 83.23 | 18.8 |
| 8.2 | 0.35 | 2.23 | 1.73 | -0.98 | -0.90 | -0.58 | 3.57 | 3.05 | 2.51 | 0.94 | 0.63 | 0.17 | 1.549 | 0.982 | 81.61 | 19.0 |
| 8.3 | 0.39 | 2.01 | 1.84 | -0.96 | -0.98 | -0.52 | 2.96 | 2.86 | 2.33 | 0.67 | 0.41 | -0.09 | 1.496 | 0.908 | 76.40 | 18.2 |
| 8.4 | 0.61 | 1.97 | 1.96 | -0.95 | -0.90 | -0.32 | 2.64 | 2.44 | 2.21 | 0.53 | 0.35 | -0.09 | 1.479 | 0.821 | 69.91 | 16.4 |
| 8.5 | 0.80 | 2.30 | 2.06 | -0.87 | -0.99 | -0.29 | 2.50 | 2.24 | 2.24 | 0.34 | 0.36 | 0.00 | 1.519 | 0.765 | 65.92 | 15.7 |
| 8.6 | 0.89 | 2.48 | 2.04 | -0.77 | -1.04 | -0.31 | 2.32 | 2.37 | 2.15 | 0.31 | 0.14 | -0.03 | 1.535 | 0.743 | 64.77 | 15.3 |
| 8.7 | 1.15 | 2.46 | 2.19 | -0.77 | -0.93 | -0.22 | 2.13 | 2.40 | 2.09 | 0.25 | 0.00 | -0.06 | 1.559 | 0.707 | 62.34 | 14.0 |
| 8.8 | 1.46 | 2.54 | 2.24 | -0.68 | -0.84 | -0.16 | 2.15 | 2.38 | 2.15 | 0.17 | -0.06 | 0.01 | 1.601 | 0.695 | 62.02 | 13.2 |
| 8.9 | 1.59 | 2.60 | 2.25 | -0.64 | -0.75 | -0.16 | 2.34 | 2.49 | 2.14 | 0.22 | -0.10 | 0.09 | 1.630 | 0.714 | 64.41 | 13.4 |
| 9.0 | 1.55 | 2.56 | 2.33 | -0.67 | -0.69 | -0.19 | 2.37 | 2.54 | 2.09 | 0.16 | -0.13 | 0.13 | 1.630 | 0.716 | 65.35 | 13.4 |
| 9.1 | 1.62 | 2.57 | 2.43 | -0.60 | -0.59 | -0.23 | 2.36 | 2.59 | 2.14 | 0.10 | -0.19 | 0.19 | 1.650 | 0.717 | 66.15 | 13.2 |
| 9.2 | 1.71 | 2.54 | 2.50 | -0.54 | -0.46 | -0.33 | 2.39 | 2.67 | 2.20 | 0.13 | -0.17 | 0.18 | 1.666 | 0.725 | 67.63 | 13.3 |
| 9.3 | 1.77 | 2.49 | 2.55 | -0.57 | -0.38 | -0.38 | 2.51 | 2.71 | 2.31 | 0.17 | -0.08 | 0.15 | 1.681 | 0.746 | 70.34 | 13.9 |
| 9.4 | 1.77 | 2.48 | 2.56 | -0.62 | -0.42 | -0.44 | 2.56 | 2.75 | 2.40 | 0.14 | 0.00 | 0.07 | 1.688 | 0.761 | 72.47 | 14.3 |
| 9.5 | 1.78 | 2.41 | 2.55 | -0.63 | -0.44 | -0.41 | 2.71 | 2.85 | 2.51 | 0.08 | -0.04 | -0.01 | 1.696 | 0.793 | 76.35 | 14.9 |
| 9.6 | 1.62 | 2.29 | 2.52 | -0.63 | -0.40 | -0.38 | 2.79 | 2.82 | 2.62 | 0.03 | -0.05 | -0.03 | 1.676 | 0.818 | 79.58 | 15.2 |
| 9.7 | 1.58 | 2.35 | 2.43 | -0.62 | -0.38 | -0.40 | 2.75 | 2.76 | 2.70 | -0.03 | -0.04 | -0.03 | 1.670 | 0.820 | 80.57 | 15.1 |
| 9.8 | 1.50 | 2.40 | 2.40 | -0.57 | -0.36 | -0.45 | 2.79 | 2.94 | 2.74 | -0.08 | -0.01 | -0.08 | 1.676 | 0.842 | 83.67 | 15.5 |
| 9.9 | 1.43 | 2.26 | 2.32 | -0.55 | -0.38 | -0.44 | 2.76 | 3.11 | 2.91 | -0.07 | -0.01 | -0.21 | 1.665 | 0.878 | 88.11 | 16.1 |
| 10.0 | 1.39 | 2.01 | 2.07 | -0.56 | -0.36 | -0.32 | 2.72 | 3.13 | 2.91 | -0.13 | -0.01 | -0.25 | 1.623 | 0.900 | 91.21 | 16.2 |
| 10.1 | 1.35 | 1.93 | 2.02 | -0.50 | -0.37 | -0.31 | 2.69 | 3.01 | 2.78 | -0.18 | 0.01 | -0.23 | 1.597 | 0.885 | 90.57 | 15.7 |
| 10.2 | 1.39 | 1.96 | 2.06 | -0.44 | -0.38 | -0.30 | 2.65 | 3.02 | 2.75 | -0.20 | -0.03 | -0.29 | 1.603 | 0.875 | 90.49 | 15.4 |
| 10.3 | 1.39 | 1.89 | 2.08 | -0.40 | -0.34 | -0.22 | 2.74 | 3.15 | 2.85 | -0.20 | -0.01 | -0.36 | 1.612 | 0.903 | 94.31 | 15.9 |
| 10.4 | 1.26 | 1.70 | 1.99 | -0.34 | -0.37 | -0.13 | 2.76 | 3.25 | 2.92 | -0.18 | 0.02 | -0.35 | 1.589 | 0.937 | 98.75 | 16.5 |
| 10.5 | 1.21 | 1.40 | 1.92 | -0.34 | -0.40 | -0.05 | 2.70 | 3.22 | 3.00 | -0.12 | -0.03 | -0.38 | 1.556 | 0.956 | 101.74 | 16.8 |
| 10.6 | 1.15 | 1.22 | 1.68 | -0.40 | -0.36 | 0.11 | 2.69 | 3.00 | 3.08 | -0.13 | -0.06 | -0.32 | 1.512 | 0.967 | 103.87 | 16.9 |
| 10.7 | 1.11 | 1.19 | 1.53 | -0.39 | -0.35 | 0.15 | 2.65 | 2.83 | 2.89 | -0.19 | -0.02 | -0.16 | 1.474 | 0.947 | 102.66 | 16.4 |
| 10.8 | 1.05 | 1.18 | 1.57 | -0.34 | -0.39 | 0.10 | 2.62 | 2.74 | 2.83 | -0.20 | -0.04 | -0.10 | 1.462 | 0.933 | 102.14 | 16.1 |
| 10.9 | 1.02 | 1.13 | 1.51 | -0.34 | -0.39 | 0.12 | 2.57 | 2.65 | 2.88 | -0.18 | -0.09 | -0.06 | 1.446 | 0.933 | 103.02 | 16.0 |
| 11.0 | 0.99 | 1.14 | 1.37 | -0.37 | -0.38 | 0.10 | 2.52 | 2.51 | 2.83 | -0.20 | -0.12 | 0.03 | 1.420 | 0.922 | 102.81 | 15.7 |
| 11.1 | 0.97 | 1.17 | 1.33 | -0.37 | -0.34 | 0.02 | 2.48 | 2.49 | 2.73 | -0.27 | -0.17 | 0.09 | 1.409 | 0.911 | 102.50 | 15.4 |
| 11.2 | 0.95 | 1.09 | 1.29 | -0.34 | -0.29 | -0.06 | 2.43 | 2.41 | 2.65 | -0.33 | -0.16 | 0.08 | 1.386 | 0.901 | 102.24 | 15.1 |
| 11.3 | 0.92 | 1.12 | 1.33 | -0.25 | -0.26 | -0.10 | 2.38 | 2.25 | 2.60 | -0.39 | -0.17 | 0.03 | 1.374 | 0.876 | 100.35 | 14.4 |
| 11.4 | 0.93 | 1.23 | 1.30 | -0.13 | -0.20 | -0.11 | 2.28 | 2.16 | 2.61 | -0.35 | -0.16 | 0.00 | 1.374 | 0.856 | 98.95 | 13.7 |
| 11.5 | 1.02 | 1.35 | 1.23 | -0.11 | -0.19 | -0.08 | 2.26 | 2.16 | 2.58 | -0.27 | -0.10 | -0.04 | 1.382 | 0.843 | 98.30 | 13.4 |
| 11.6 | 1.02 | 1.41 | 1.20 | -0.12 | -0.22 | -0.04 | 2.30 | 2.23 | 2.48 | -0.23 | -0.08 | -0.03 | 1.386 | 0.843 | 99.11 | 13.5 |
| 11.7 | 1.01 | 1.39 | 1.26 | -0.14 | -0.24 | -0.02 | 2.27 | 2.30 | 2.41 | -0.23 | -0.10 | 0.01 | 1.387 | 0.839 | 99.49 | 13.5 |
| 11.8 | 1.02 | 1.32 | 1.30 | -0.14 | -0.23 | -0.03 | 2.29 | 2.31 | 2.43 | -0.24 | -0.14 | 0.08 | 1.388 | 0.844 | 100.96 | 13.6 |
| 11.9 | 0.99 | 1.32 | 1.28 | -0.12 | -0.16 | -0.12 | 2.30 | 2.24 | 2.43 | -0.26 | -0.15 | 0.10 | 1.380 | 0.843 | 101.62 | 13.5 |
| 12.0 | 0.97 | 1.33 | 1.31 | -0.12 | -0.14 | -0.19 | 2.27 | 2.24 | 2.39 | -0.25 | -0.08 | 0.04 | 1.379 | 0.835 | 101.61 | 13.4 |
| 12.1 | 0.96 | 1.33 | 1.35 | -0.12 | -0.15 | -0.19 | 2.26 | 2.22 | 2.46 | -0.28 | -0.05 | -0.03 | 1.384 | 0.836 | 102.55 | 13.4 |
| 12.2 | 0.94 | 1.40 | 1.32 | -0.07 | -0.17 | -0.16 | 2.22 | 2.22 | 2.53 | -0.31 | -0.03 | -0.07 | 1.386 | 0.837 | 103.54 | 13.3 |
| 12.3 | 0.99 | 1.39 | 1.25 | -0.02 | -0.21 | -0.12 | 2.21 | 2.33 | 2.59 | -0.29 | -0.01 | -0.10 | 1.392 | 0.854 | 106.42 | 13.7 |
| 12.4 | 0.97 | 1.29 | 1.14 | -0.01 | -0.24 | -0.04 | 2.23 | 2.31 | 2.59 | -0.26 | -0.04 | -0.08 | 1.372 | 0.866 | 108.85 | 13.9 |
| 12.5 | 0.98 | 1.28 | 1.06 | -0.01 | -0.24 | -0.02 | 2.22 | 2.26 | 2.54 | -0.28 | -0.06 | -0.01 | 1.358 | 0.861 | 109.03 | 13.8 |
| 12.6 | 0.99 | 1.32 | 1.01 | 0.04 | -0.24 | -0.06 | 2.23 | 2.21 | 2.46 | -0.30 | -0.08 | 0.03 | 1.353 | 0.850 | 108.55 | 13.6 |
| 12.7 | 0.99 | 1.39 | 1.03 | 0.11 | -0.24 | -0.09 | 2.28 | 2.27 | 2.42 | -0.29 | -0.09 | 0.03 | 1.365 | 0.852 | 109.68 | 13.7 |
| 12.8 | 0.94 | 1.32 | 1.01 | 0.16 | -0.24 | -0.10 | 2.31 | 2.36 | 2.41 | -0.22 | -0.12 | 0.04 | 1.358 | 0.869 | 112.71 | 14.2 |
| 12.9 | 0.90 | 1.27 | 1.01 | 0.14 | -0.23 | -0.13 | 2.34 | 2.35 | 2.39 | -0.16 | -0.13 | 0.08 | 1.349 | 0.874 | 114.27 | 14.3 |
| 13.0 | 0.80 | 1.20 | 0.96 | 0.14 | -0.21 | -0.22 | 2.33 | 2.33 | 2.41 | -0.15 | -0.16 | 0.08 | 1.332 | 0.885 | 116.62 | 14.6 |
| 13.1 | 0.75 | 1.22 | 0.90 | 0.17 | -0.16 | -0.28 | 2.27 | 2.23 | 2.34 | -0.13 | -0.16 | -0.01 | 1.309 | 0.871 | 115.64 | 14.3 |
| 13.2 | 0.72 | 1.33 | 0.94 | 0.17 | -0.14 | -0.26 | 2.22 | 2.25 | 2.25 | -0.06 | -0.12 | -0.08 | 1.314 | 0.853 | 114.14 | 13.9 |
| 13.3 | 0.72 | 1.33 | 1.00 | 0.11 | -0.15 | -0.22 | 2.18 | 2.37 | 2.26 | -0.02 | -0.10 | -0.11 | 1.323 | 0.858 | 115.60 | 14.0 |
| 13.4 | 0.73 | 1.25 | 1.01 | 0.08 | -0.17 | -0.19 | 2.14 | 2.40 | 2.31 | -0.06 | -0.09 | -0.13 | 1.320 | 0.864 | 117.34 | 14.1 |
| 13.5 | 0.75 | 1.23 | 0.98 | 0.11 | -0.21 | -0.18 | 2.13 | 2.37 | 2.33 | -0.07 | -0.11 | -0.11 | 1.317 | 0.866 | 118.44 | 14.1 |
| 14.0 | 0.67 | 1.07 | 0.87 | 0.10 | -0.16 | -0.17 | 2.16 | 2.55 | 2.37 | 0.06 | -0.18 | -0.27 | 1.301 | 0.908 | 128.81 | 15.1 |
| 14.5 | 0.71 | 0.68 | 0.66 | -0.04 | -0.02 | 0.13 | 2.11 | 2.67 | 2.36 | 0.14 | -0.19 | -0.35 | 1.257 | 0.947 | 139.22 | 16.0 |
| 15.0 | 0.58 | 0.42 | 0.41 | -0.05 | -0.03 | 0.20 | 2.20 | 2.52 | 2.36 | 0.02 | -0.09 | -0.21 | 1.199 | 0.984 | 149.58 | 17.3 |
| 15.5 | 0.17 | 0.04 | 0.26 | -0.10 | 0.00 | 0.21 | 2.23 | 2.25 | 2.10 | 0.04 | -0.14 | 0.00 | 1.086 | 1.011 | 158.78 | 19.2 |
| 16.0 | -0.10 | -0.18 | -0.05 | -0.07 | 0.10 | 0.09 | 2.02 | 1.98 | 2.02 | -0.04 | -0.06 | 0.10 | 0.975 | 1.030 | 166.97 | 21.5 |
| 16.5 | -0.20 | -0.11 | -0.11 | -0.02 | 0.03 | 0.02 | 1.68 | 1.63 | 1.72 | -0.04 | 0.02 | 0.10 | 0.877 | 0.954 | 159.61 | 20.9 |
| 17.0 | -0.09 | -0.06 | -0.04 | 0.00 | -0.04 | -0.02 | 1.44 | 1.53 | 1.48 | -0.02 | 0.00 | 0.08 | 0.843 | 0.880 | 151.63 | 19.2 |
| 17.5 | -0.05 | -0.01 | 0.02 | -0.01 | -0.05 | -0.04 | 1.29 | 1.33 | 1.37 | 0.00 | -0.03 | 0.02 | 0.812 | 0.819 | 145.32 | 17.9 |
| 18.0 | 0.01 | 0.05 | 0.04 | -0.02 | -0.01 | -0.03 | 1.22 | 1.26 | 1.28 | 0.02 | -0.03 | 0.03 | 0.803 | 0.782 | 142.69 | 16.8 |
| 18.5 | 0.01 | 0.04 | 0.01 | -0.06 | -0.03 | -0.02 | 1.17 | 1.17 | 1.15 | 0.06 | 0.00 | 0.02 | 0.769 | 0.758 | 142.04 | 16.9 |
| 19.0 | 0.01 | 0.07 | 0.06 | -0.05 | -0.04 | -0.04 | 0.99 | 1.05 | 1.01 | 0.02 | -0.03 | -0.01 | 0.728 | 0.697 | 134.22 | 16.2 |
| 19.5 | 0.06 | 0.16 | 0.15 | -0.06 | -0.03 | -0.06 | 0.93 | 0.96 | 0.96 | -0.04 | -0.04 | 0.00 | 0.734 | 0.645 | 127.52 | 14.4 |
| 20.0 | 0.12 | 0.16 | 0.17 | -0.05 | -0.03 | -0.03 | 0.86 | 0.91 | 0.93 | -0.02 | -0.03 | -0.03 | 0.729 | 0.617 | 125.16 | 13.6 |
| 20.5 | 0.17 | 0.21 | 0.22 | -0.08 | -0.03 | -0.03 | 0.82 | 0.93 | 0.87 | -0.02 | -0.03 | -0.05 | 0.739 | 0.591 | 122.69 | 12.5 |
| 21.0 | 0.21 | 0.22 | 0.28 | -0.05 | -0.04 | 0.01 | 0.78 | 0.84 | 0.84 | -0.04 | -0.02 | -0.05 | 0.740 | 0.556 | 118.42 | 11.4 |
| 21.5 | 0.28 | 0.29 | 0.31 | -0.05 | -0.05 | 0.02 | 0.79 | 0.83 | 0.85 | -0.04 | -0.02 | -0.01 | 0.765 | 0.539 | 117.48 | 10.3 |
| 22.0 | 0.27 | 0.30 | 0.31 | -0.03 | -0.05 | 0.01 | 0.94 | 0.92 | 1.03 | -0.13 | -0.08 | 0.02 | 0.806 | 0.597 | 133.02 | 11.0 |
| 22.5 | 0.11 | 0.18 | 0.08 | 0.03 | -0.02 | -0.01 | 0.87 | 0.97 | 0.99 | -0.07 | -0.06 | -0.01 | 0.733 | 0.644 | 146.98 | 14.3 |
| 23.0 | 0.00 | 0.05 | 0.02 | 0.03 | -0.02 | -0.02 | 0.78 | 0.83 | 0.79 | -0.01 | -0.05 | -0.01 | 0.643 | 0.624 | 145.50 | 16.8 |
| 23.5 | 0.02 | 0.06 | 0.05 | 0.00 | -0.02 | 0.00 | 0.65 | 0.72 | 0.73 | -0.02 | -0.06 | -0.04 | 0.611 | 0.574 | 136.70 | 16.6 |
| 24.0 | 0.03 | 0.05 | 0.03 | 0.02 | 0.00 | 0.00 | 0.54 | 0.65 | 0.64 | -0.03 | -0.07 | -0.03 | 0.571 | 0.535 | 130.19 | 17.2 |

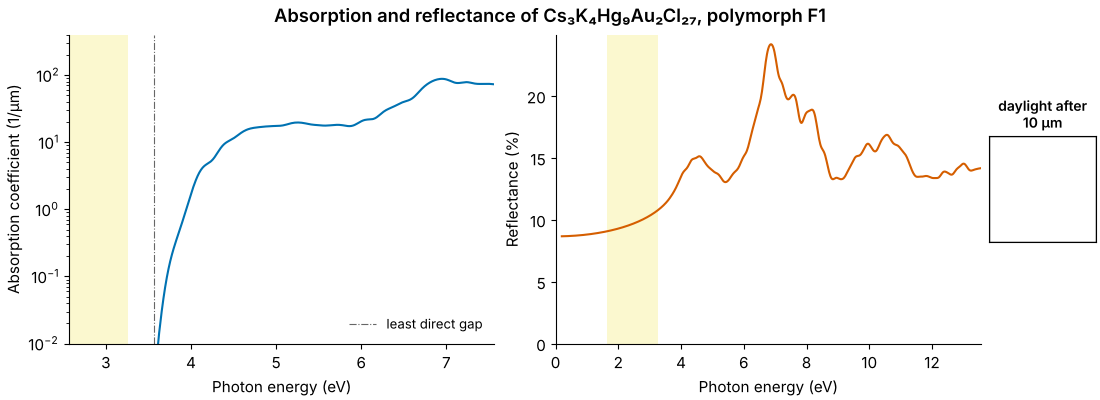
Ordering F1-2 (P1). The absorption coefficient of the mean permittivity (left), and the reflectance face on as a mean over polarisations, smoothed by 0.05 eV (middle), moved up by 0.82 eV to HSE06's gap. Yellow marks the visible range. The square is the colour of daylight after 10 µm of the crystal, with no loss to reflection.

Daylight that has passed 10 µm of the crystal has the CIELAB coordinates L* 100, a* 0, b* 0, which is colourless. With no shift it has L* 100, a* -5, b* 9, which is pale yellow-green. Daylight and the eye are the CIE's standards, D65 and the observer of 1931. Excitons, which are left out, absorb below the gap, and so could colour it.

These are the most prominent peaks of the mean ε₂ between bands below 14 eV, after smoothing by 0.1 eV. The shares are those of the transitions within 0.25 eV of each, by the shells on which they start and end.

| Energy (eV) | ε₂ | Largest shares |
| --- | --- | --- |
| 6.86 | 5.23 | Cl p → Hg s 19%, Cl p → Cl p 19% and Cl p → Hg p 8% |
| 10.46 | 2.95 | Cl p → Cs d 17%, Cl p → Hg p 16% and Cl p → K d 10% |

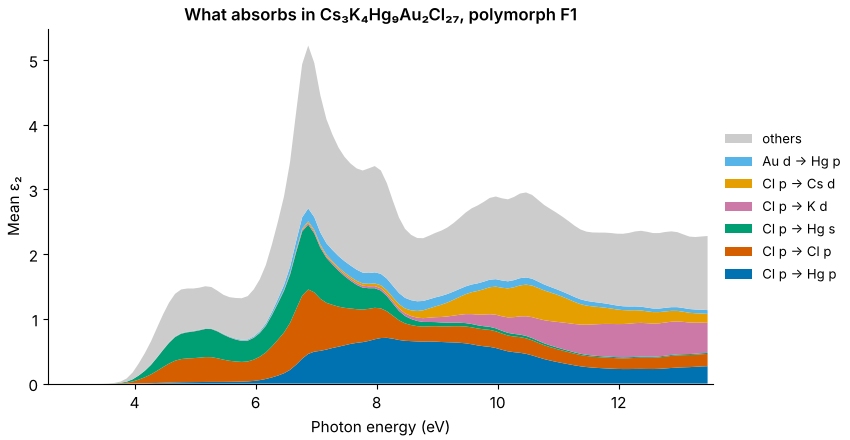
Ordering F1-2 (P1). The mean ε₂, moved up by 0.82 eV to HSE06's gap, smoothed by 0.1 eV and split by the shells on which its transitions start and end. The shares are those at the coarser mesh's points, by the states' weights in the atoms' spheres.

#### Energy loss and films

A fast electron loses energy in proportion to −Im(1/ε), which peaks at a plasmon, where ε₁ passes through zero. A peak at which ε₁ stays far from zero comes from transitions between bands, and the main plasmon can lie above the range shown. Local fields, which are left out, move such peaks, and transitions above 30 eV count here only by their static part. The curve is highest near the end of its range, and isn't reliable there, since local fields can damp such a rise strongly and the calculated bands are running out.

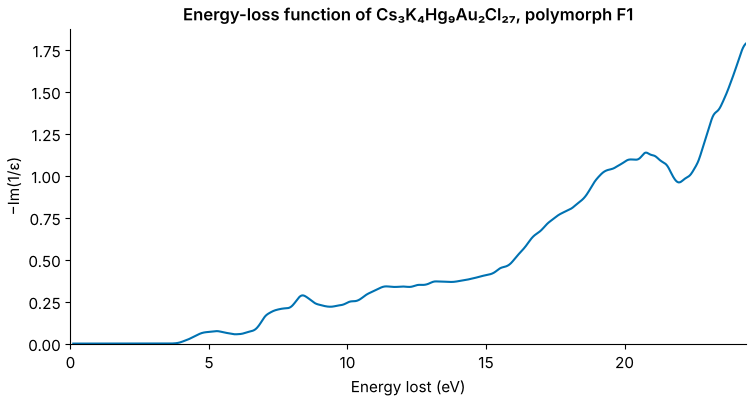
Ordering F1-2 (P1). The loss function of the mean permittivity, as fast electrons would see it at small angles, moved up by 0.82 eV to HSE06's gap, smoothed by 0.1 eV.

A free-standing film of thickness d passes the share |(1 − r²) e^(iδ) / (1 − r² e^(2iδ))|² of the light, with r = (√ε − 1)/(√ε + 1) and δ = 2π √ε d/λ. The table gives it in %, for the mean permittivity.

| Wavelength (nm) | 50 nm | 200 nm | 1000 nm |
| --- | --- | --- | --- |
| 193 | 10.9 | 0.0 | 0.0 |
| 248 | 35.2 | 2.3 | 0.0 |
| 355 | 64.5 | 75.6 | 68.7 |
| 405 | 65.8 | 97.6 | 71.1 |
| 486 | 70.0 | 68.7 | 92.2 |
| 589 | 75.4 | 78.7 | 71.0 |
| 656 | 78.5 | 92.3 | 78.2 |
| 1064 | 89.7 | 77.7 | 70.2 |
| 1550 | 94.7 | 70.5 | 73.5 |
| 2500 | 97.9 | 79.0 | 70.7 |

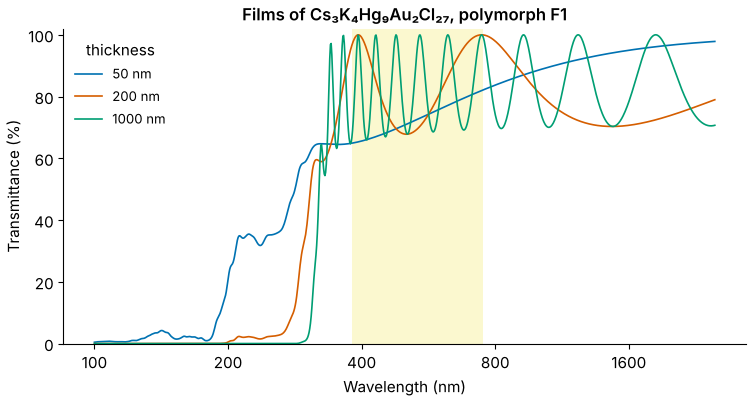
Ordering F1-2 (P1). The transmittance of free-standing films of fine grains, with their interference fringes, moved up by 0.82 eV to HSE06's gap. Yellow marks the visible range.

#### Refractive index

Under the gap the principal indices are the roots of the tensor's eigenvalues, and the birefringence is the greatest less the least. The lattice's part, which lowers the index in the infrared, is left out.

| Wavelength (nm) | Least | Middle | Greatest | Mean | Birefringence |
| --- | --- | --- | --- | --- | --- |
| 405 | 1.857 | 1.923 | 2.079 | 1.953 | 0.222 |
| 486 | 1.821 | 1.875 | 2.029 | 1.908 | 0.208 |
| 589 | 1.799 | 1.847 | 1.999 | 1.881 | 0.200 |
| 656 | 1.791 | 1.836 | 1.987 | 1.871 | 0.196 |
| 1064 | 1.771 | 1.811 | 1.959 | 1.847 | 0.187 |
| 1550 | 1.765 | 1.804 | 1.950 | 1.840 | 0.185 |
| 2500 | 1.762 | 1.800 | 1.945 | 1.836 | 0.183 |
| 5000 | 1.761 | 1.798 | 1.943 | 1.834 | 0.183 |

The Abbe number is (n₅₈₉ − 1)/(n₄₈₆ − n₆₅₆) = 0.8814/0.03717 = 24. Infrared phonons and excitons, which are missing, would both lower it.

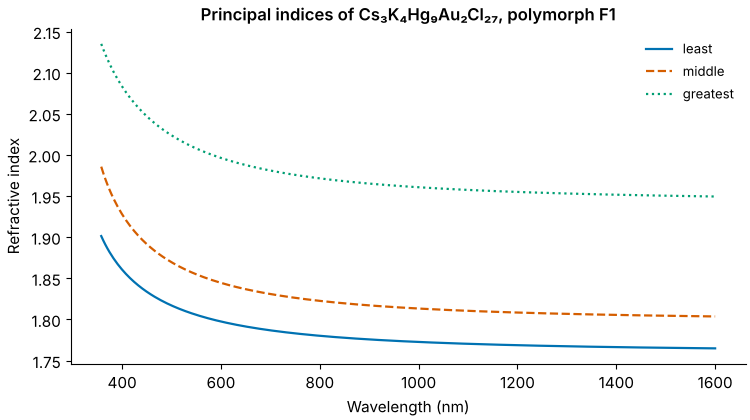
Ordering F1-2 (P1). The three principal refractive indices where the crystal doesn't absorb by direct transitions, moved up by 0.82 eV to HSE06's gap. The lattice's part is left out.

Up to 2.67 eV the mean permittivity fits Sellmeier's form n² = 2.0952 + 1.2725 λ²/(λ² − 0.04283), with λ in µm, and misses by 1.3e-04 as a root mean square. From it come the group index, n − λ dn/dλ, and the dispersion of the group velocity, λ³/(2πc²) d²n/dλ². The lattice's part, which turns the dispersion negative in the infrared, is left out.

| Wavelength (nm) | Index | Group index | Dispersion (fs²/mm) |
| --- | --- | --- | --- |
| 486 | 1.910 | 2.091 | 588 |
| 589 | 1.883 | 1.992 | 397 |
| 656 | 1.873 | 1.956 | 329 |
| 1064 | 1.849 | 1.877 | 167 |
| 1550 | 1.841 | 1.854 | 107 |
| 2500 | 1.838 | 1.842 | 64 |

#### Excitons

The gap is indirect, so this is the exciton between the two band edges, and not the one that light makes directly. The band structure's run gave the edges' curvatures along x, y and z, as inverse masses in units of the free electron's: 0.089, -0.084, 0.373 for holes and 2.562, 1.386, 1.428 for electrons. Their means are 0.126 and 1.792, so the reduced mass is μ = 1/(0.126 + 1.792) = 0.521. With the electronic permittivity ε = 3.37, the hydrogen model binds an exciton by 13.606 eV × μ/ε² = 625 meV, at a radius of 0.529 Å × ε/μ = 3.4 Å. That radius is under 8 Å, the least at which the model is trusted here, so the number only says that the exciton is tightly bound.

#### As a solar absorber

A film of thickness d with a mirror behind it absorbs the share 1 − exp(−2αd) of each energy in the standard spectrum AM1.5G (ASTM G173, 1000 W/m²), which gives its short-circuit current J. Its dark current is taken as the emission of a perfect absorber with its gap of 3.5278 eV, without spin–orbit coupling, at 300 K: J₀ = 2πq (kT)³ (x² + 2x + 2) exp(−x)/(h³c²) = 2.81e-53 mA/cm², with q the electron's charge and x the gap over kT. So a weak edge lowers the current, and isn't allowed to raise the open-circuit voltage, V = kT ln(J/J₀ + 1)/q. The efficiency is the greatest power on the diode's curve, J × V × the fill factor, over the sunlight's. All the sunlight above the gap would give 0.4 mA/cm² and 1.2%, which is Shockley and Queisser's limit. Defects, reflection and transport are left out.

| Thickness (nm) | J (mA/cm²) | Share of the light above the gap (%) | V (V) | Fill factor | Efficiency (%) |
| --- | --- | --- | --- | --- | --- |
| 50 | 0.01 | 2 | 3.001 | 0.951 | 0.0 |
| 100 | 0.01 | 4 | 3.018 | 0.951 | 0.0 |
| 200 | 0.03 | 7 | 3.034 | 0.951 | 0.1 |
| 500 | 0.05 | 14 | 3.053 | 0.951 | 0.2 |
| 1000 | 0.09 | 22 | 3.065 | 0.952 | 0.3 |
| 2000 | 0.13 | 33 | 3.075 | 0.952 | 0.4 |
| 5000 | 0.19 | 47 | 3.085 | 0.952 | 0.5 |

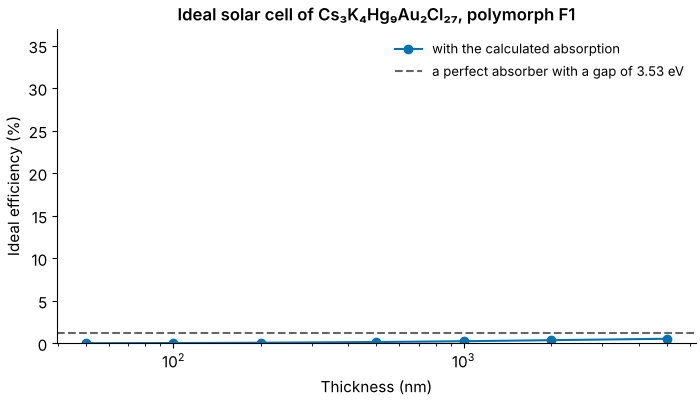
Ordering F1-2 (P1). An ideal solar cell's efficiency against the film's thickness, with two passes of the light and a perfect absorber's dark current.

#### Error bars

Each value was found again from the coarser mesh's spectrum, and with the gap raised by its own error bar. Its error bar is the root of the sum of the two changes' squares. That covers the sampling of the Brillouin zone alone. The last column has each value with r²SCAN+rVV10's own gap, and so shows how much it hangs on the functional. Neither covers excitons, local fields or the lattice's motion.

|  | Finer mesh | Coarser mesh | Gap raised by its error bar | ± | With no shift |
| --- | --- | --- | --- | --- | --- |
| Mean electronic permittivity after the shift | 3.368 | 3.364 | 3.364 | 0.005 | 3.615 |
| Least principal permittivity | 3.098 | 3.093 | 3.095 | 0.006 | 3.300 |
| Greatest principal permittivity | 3.773 | 3.770 | 3.769 | 0.006 | 4.079 |
| Mean index at 589 nm | 1.8814 | 1.8800 | 1.8802 | 0.0019 | 1.9742 |
| Birefringence at 589 nm without local fields | 0.1995 | 0.2000 | 0.1991 | 0.0006 | 0.2267 |
| Abbe number | 23.7 | 23.8 | 23.9 | 0.2 | 14.7 |
| Energy at which absorption first reaches 1 per µm (eV) | 3.944 | 3.954 | 3.956 | 0.016 | 3.150 |
| Absorption 0.5 eV above the least direct gap (1/µm) | 2.90 | 2.28 | 2.91 | 0.62 | 2.29 |
| Absorption 1 eV above the least direct gap (1/µm) | 13.15 | 15.44 | 13.19 | 2.30 | 10.68 |
| Ideal solar efficiency of a 500 nm film (%) | 0.16 | 0.12 | 0.14 | 0.05 | 3.24 |
| Ideal solar efficiency of a 2 µm film (%) | 0.38 | 0.27 | 0.35 | 0.11 | 4.60 |
| Solar limit of a perfect absorber with the same gap (%) | 1.16 | 1.16 | 1.11 | 0.05 | 8.68 |
| Reflectance at 589 nm (%) | 9.36 | 9.34 | 9.34 | 0.03 | 10.73 |

The error bar of HSE06's gaps is the 0.0131 eV between its two meshes, and covers the mesh alone.

### Means over the orderings

The weights are scaled to add to one: 0.572 and 0.428. The spread is the weighted standard deviation, and the error bar is the weighted mean of the orderings' own.

|  | F1-1 (P1) | F1-2 (P1) | Weighted mean | Spread |
| --- | --- | --- | --- | --- |
| Gap in r²SCAN+rVV10 (eV) | 2.71 | 2.71 | 2.71 | 0.00 |
| Least direct gap in r²SCAN+rVV10 (eV) | 2.75 | 2.75 | 2.75 | 0.00 |
| Gap in HSE06 (eV) | 3.52 | 3.53 | 3.53 ± 0.02 | 0.00 |
| Least direct gap after the shift (eV) | 3.57 | 3.57 | 3.57 ± 0.02 | 0.00 |
| Change of the gap by spin–orbit coupling (eV) | -0.10 | -0.11 | -0.10 | 0.00 |
| Gap in HSE06 with r²SCAN's spin–orbit change (eV) | 3.42 | 3.42 | 3.42 ± 0.02 | 0.00 |
| Mean electronic permittivity after the shift | 3.37 | 3.37 | 3.37 ± 0.01 | 0.00 |
| Most that the missing bands could add to it, by the sum rule | 0.33 | 0.34 | 0.33 | 0.00 |
| Least principal permittivity | 3.10 | 3.10 | 3.10 ± 0.01 | 0.00 |
| Greatest principal permittivity | 3.77 | 3.77 | 3.77 ± 0.01 | 0.00 |
| Mean permittivity with no shift | 3.62 | 3.62 | 3.62 | 0.00 |
| Mean index at 589 nm | 1.883 | 1.881 | 1.882 ± 0.002 | 0.001 |
| Birefringence at 589 nm without local fields | 0.198 | 0.200 | 0.198 ± 0.001 | 0.001 |
| Abbe number | 24 | 24 | 24 ± 1 | 0 |
| Energy at which absorption first reaches 1 per µm (eV) | 3.93 | 3.94 | 3.94 ± 0.02 | 0.01 |
| Absorption 0.5 eV above the least direct gap (1/µm) | 3.1 | 2.9 | 3.0 ± 0.6 | 0.1 |
| Absorption 1 eV above the least direct gap (1/µm) | 13.2 | 13.1 | 13.2 ± 2.2 | 0.0 |
| Exciton's radius in the hydrogen model (Å) | 3.4 | 3.4 | 3.4 | 0.0 |
| Ideal solar efficiency of a 500 nm film (%) | 0.2 | 0.2 | 0.2 ± 0.1 | 0.0 |
| Ideal solar efficiency of a 2 µm film (%) | 0.4 | 0.4 | 0.4 ± 0.1 | 0.0 |
| Solar limit of a perfect absorber with the same gap (%) | 1.2 | 1.2 | 1.2 ± 0.1 | 0.0 |
| Reflectance at 589 nm (%) | 9.4 | 9.4 | 9.4 ± 0.1 | 0.0 |

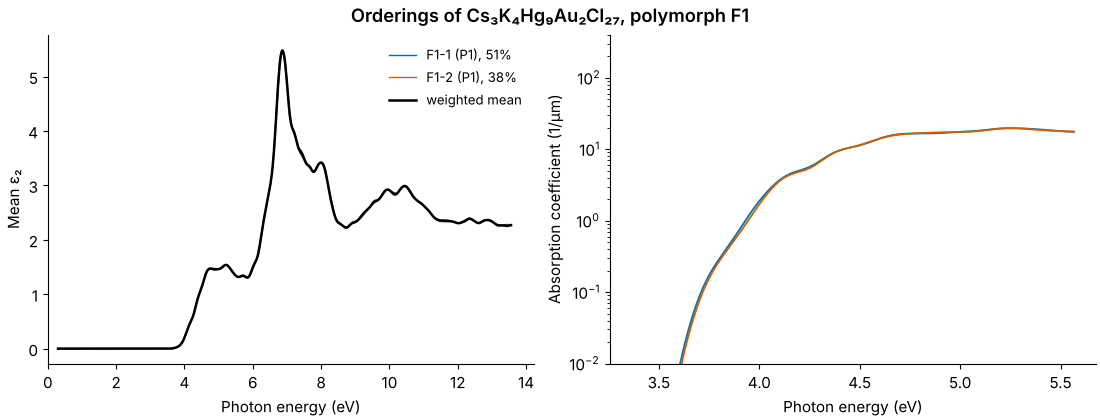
The mean ε₂ of each ordering, with the weight that it stands for at 300 K, and their weighted mean, smoothed by 0.05 eV (left), and each one's absorption near its edge (right). Any shift is each ordering's own.

### Limits

The shift rests on HSE06. Another hybrid can give another gap, which the error bars don't cover.

The exciton's radius is too small for the hydrogen model, so its binding is only a rough size.

Local fields differ between the axes, so they can change the birefringence by far more than its error bar here. A self-consistent response to a field includes them, and this spectrum doesn't.

Gaussians at a few k-points give the absorption just above the edge as separate bumps, and what they spill under the least direct gap is cut from ε₂ but kept in ε₁. So the onset and any thin film's efficiency are rough.



Further known sources of error: the limited number of empty bands.

## The gap against temperature of Cs3K4Hg9Au2Cl27 in polymorph F1

Structure: F1-1 (P1), 45 atoms, which stands for 51% of the polymorph's weight at 300 K; these results are for that ordering alone

Atoms move even at 0 K, and that moves the band edges. The shift is found here by freezing the motion. In a supercell every phonon is given its root mean square amplitude at a temperature, with a random sign, and DFT gives the levels of that one arrangement. Each pattern of signs is calculated forward and reversed, which cancels every term that is odd in the displacements, and several patterns show how much is left of the cross terms between modes. The same signs serve at every temperature. Freezing the atoms is sound between levels that lie far more than a phonon's energy apart, and is rough for closer ones.

The levels are from VASP with r²SCAN+rVV10 at a cutoff of 500 eV. The density is summed at the one wave vector (¼, ¼, ¼) of the supercell, which can split degenerate levels a little, and the wave vectors of the band edges are added with no weight. The weighted point alone sets the Fermi level, so the occupations that VASP prints at the others mean nothing, and the edges are found by counting bands. Only differences from the same supercell at rest are used. A single edge's shift is measured from the cell's mean electrostatic potential, and only the gap's is free of that reference.

### The supercells and their phonons

A displaced supercell samples only the phonons whose waves fit it, so it should be wide in every direction. Among the multiples of the cell of its size, the roundest was taken, and a smaller one to show how much the size matters.

| Supercell | Atoms | Rows, in the cell's vectors | Lengths (Å) | Volume (Å³) |
| --- | --- | --- | --- | --- |
| Main | 90 | −1 −1 0; −1 1 0; 0 0 −1 | 12.86, 13.35, 15.56 | 2593 |
| Small | 45 | 1 0 0; 0 1 0; 0 0 1 | 9.21, 9.33, 15.56 | 1297 |

The phonons come from PET-MAD, a potential learned from r²SCAN, which is the one meant here unless another is named, by displacements of 0.02 Å at DFT's lattice. Its atoms were first relaxed, and moved by at most 0.077 Å. The modes are then laid on DFT's own positions. All of that took 45 s of wall time on 16 virtual x86-64 CPUs (Intel(R) Xeon(R) Processor), loading included. The main supercell has 267 modes besides the translations, all real. Their frequencies in THz are:

```
0.46 0.52 0.56 0.59 0.59 0.63 0.64 0.64 0.68 0.70 0.74 0.75 0.78 0.78 0.80 0.81
0.82 0.84 0.85 0.85 0.85 0.86 0.89 0.91 0.95 0.96 0.97 0.98 1.00 1.02 1.04 1.05
1.06 1.07 1.09 1.10 1.11 1.12 1.14 1.15 1.17 1.17 1.19 1.20 1.22 1.23 1.25 1.25
1.27 1.27 1.29 1.31 1.32 1.33 1.33 1.34 1.36 1.38 1.41 1.43 1.43 1.44 1.45 1.48
1.48 1.51 1.53 1.56 1.56 1.59 1.61 1.61 1.64 1.65 1.69 1.69 1.70 1.72 1.72 1.73
1.76 1.79 1.79 1.82 1.84 1.88 1.90 1.95 1.95 1.96 1.97 2.01 2.01 2.04 2.05 2.07
2.14 2.14 2.18 2.19 2.26 2.27 2.29 2.31 2.31 2.36 2.38 2.42 2.44 2.46 2.50 2.52
2.54 2.56 2.60 2.61 2.61 2.63 2.67 2.69 2.71 2.73 2.75 2.75 2.76 2.81 2.82 2.84
2.86 2.87 2.88 2.90 2.96 2.97 3.01 3.06 3.10 3.11 3.12 3.13 3.15 3.18 3.22 3.25
3.28 3.28 3.31 3.31 3.32 3.33 3.38 3.40 3.40 3.42 3.43 3.46 3.47 3.50 3.52 3.53
3.61 3.64 3.66 3.67 3.75 3.76 3.77 3.78 3.83 3.85 3.87 3.89 3.90 3.91 3.96 3.97
3.99 4.02 4.03 4.05 4.07 4.11 4.14 4.15 4.15 4.17 4.20 4.21 4.27 4.30 4.31 4.32
4.35 4.35 4.40 4.42 4.47 4.49 4.51 4.53 4.57 4.61 4.62 4.65 4.70 4.73 4.74 4.75
4.77 4.81 4.88 4.94 4.94 4.96 5.02 5.04 5.13 5.16 5.25 5.29 5.29 5.32 5.37 7.78
7.82 8.07 8.17 8.23 8.24 8.27 8.32 8.49 8.49 8.97 8.98 9.19 9.22 9.26 9.30 9.32
9.32 9.40 9.45 9.46 9.50 9.50 9.54 9.75 9.78 9.87 9.89 9.90 9.90 9.93 9.99 10.03
10.05 10.06 10.15 10.57 10.58 10.80 10.84 10.94 10.97 11.10 11.19
```

A mode of angular frequency ω has the mean square amplitude σ² = (ħ/2ω) coth(ħω/2kT), in coordinates weighted by the square root of the mass. Summed over the modes, that gives each element's root mean square displacement along one axis, in pm:

| T (K) | Cl | K | Cs | Au | Hg |
| --- | --- | --- | --- | --- | --- |
| 0 | 6.9 | 7.0 | 5.2 | 4.5 | 4.5 |
| 75 | 9.8 | 9.7 | 9.0 | 8.5 | 8.2 |
| 150 | 13.2 | 13.0 | 12.5 | 11.8 | 11.4 |
| 300 | 18.4 | 18.1 | 17.6 | 16.6 | 16.1 |
| 600 | 25.9 | 25.5 | 24.9 | 23.5 | 22.7 |

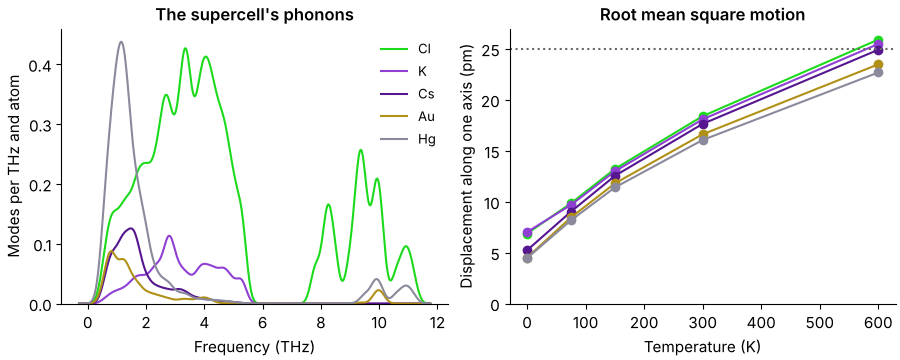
The phonons from which the supercell of 90 atoms is displaced, divided among the elements by their shares of each mode's kinetic energy (left), and each element's harmonic motion (right). Temperatures at which any element passes the dotted line aren't used.

Harmonic motion is taken as a guide only up to 25 pm, and the supercells are displaced as at 0, 150 and 300 K.

### The main supercell, of 90 atoms

At rest its 940 electrons fill 470 bands. VASP's settings, its cycles and its levels round the gap were:

```
ENCUT = 500
EDIFF = 2.7e-05
NBANDS = 551
ISMEAR = 0
SIGMA = 0.02
METAGGA = R2SCAN
LUSE_VDW = True
BPARAM = 11.95
CPARAM = 0.0093
ISYM = -1
```

```
       N       E                     dE             d eps       ncg     rms          rms(c)
DAV:   1    -0.172007497954E+04   -0.17201E+04   -0.18434E+01  4725   0.145E+01    0.114E+01
DAV:   2    -0.172005280164E+04    0.22178E-01   -0.11131E+00  5835   0.380E+00    0.709E+00
DAV:   3    -0.172006774937E+04   -0.14948E-01   -0.29836E-01  6030   0.217E+00    0.156E+00
DAV:   4    -0.172006491218E+04    0.28372E-02   -0.49978E-02  5970   0.122E+00    0.112E+00
DAV:   5    -0.172006600249E+04   -0.10903E-02   -0.15326E-02  6435   0.321E-01    0.355E-01
DAV:   6    -0.172006570534E+04    0.29714E-03   -0.24739E-03  6090   0.342E-01    0.206E-01
DAV:   7    -0.172006580746E+04   -0.10212E-03   -0.10806E-03  4890   0.864E-02    0.130E-01
DAV:   8    -0.172006575414E+04    0.53322E-04   -0.14157E-04  3570   0.658E-02    0.277E-02
DAV:   9    -0.172006575319E+04    0.95014E-06   -0.73400E-05  2895   0.249E-02    0.259E-02
DAV:  10    -0.172006575375E+04   -0.55961E-06   -0.14640E-05  2265   0.200E-02    0.217E-02
DAV:  11    -0.172006575502E+04   -0.12742E-05   -0.11185E-05  2205   0.204E-02    0.146E-02
DAV:  12    -0.172006575476E+04    0.26367E-06   -0.10961E-05  2205   0.139E-02
   1 F= -.17200658E+04 E0= -.17200658E+04  d E =-.262972E-11
```

```
 k-point     2 :       0.3334    0.0000   -0.5000
  band No.  band energies     occupation
    465       0.5298      2.00000
    466       0.5604      2.00000
    467       0.6038      2.00000
    468       0.6293      2.00000
    469       0.6393      2.00000
    470       0.6701      1.99984
    471       3.6203      0.00000
    472       3.8816      0.00000
    473       3.8825      0.00000
    474       3.9873      0.00000
    475       4.0770      0.00000
    476       4.0904      0.00000
 k-point     3 :       0.0000    0.0000    0.0000
  band No.  band energies     occupation
    465       0.5487      2.00000
    466       0.5542      2.00000
    467       0.6237      2.00000
    468       0.6275      2.00000
    469       0.6369      2.00000
    470       0.6490      2.00000
    471       3.3902      0.00000
    472       3.8394      0.00000
    473       3.9009      0.00000
    474       3.9520      0.00000
    475       4.0998      0.00000
    476       4.1769      0.00000
```
The first 12 valence levels, from the gap outwards: 0.6701 0.6393 0.6293 0.6038 0.5604 0.5298 0.5245 0.5012 0.4842 0.4609 0.4211 0.4160

In the supercell's zone the valence edge lies at (0.333, 0, −0.5), and the conduction edge at Γ. The gap at rest is 3.3902 − 0.6701 = 2.7201 eV, the energy is −1720.0658 eV, and the root mean square force 0.008 eV/Å.

Vibrations mix levels that are closer than a phonon's energy, which here reaches 46 meV. So each edge is followed as the mean of a group of levels, cut off at the widest spacing that starts within 46 meV of the edge and ends beyond 35 meV. That is the mean of 3 levels within 0.041 eV for the valence edge, at 0.6462 eV, and one level for the conduction edge, at 3.3902 eV. Their separation at rest is 2.7440 eV, and its change is taken as the gap's shift.

#### Main supercell at 0 K

Pattern 1, forward: 12 cycles, energy −1719.0237 eV, root mean square force 0.277 eV/Å.

```
 k-point     2 :       0.3334    0.0000   -0.5000
  band No.  band energies     occupation
    465       0.5774      2.00000
    466       0.6185      2.00000
    467       0.6283      2.00000
    468       0.6579      2.00000
    469       0.6857      2.00000
    470       0.7039      2.00000
    471       3.5444      0.00000
    472       3.6958      0.00000
    473       3.7729      0.00000
    474       3.9048      0.00000
    475       3.9606      0.00000
    476       4.1040      0.00000
 k-point     3 :       0.0000    0.0000    0.0000
  band No.  band energies     occupation
    465       0.5868      2.00000
    466       0.6222      2.00000
    467       0.6379      2.00000
    468       0.6693      2.00000
    469       0.6881      2.00000
    470       0.7109      2.00000
    471       3.3314      0.00000
    472       3.6720      0.00000
    473       3.7710      0.00000
    474       3.9186      0.00000
    475       4.0550      0.00000
    476       4.1094      0.00000
```
The first 12 valence levels, from the gap outwards: 0.7039 0.6857 0.6579 0.6283 0.6185 0.5774 0.5493 0.5224 0.5067 0.4970 0.4626 0.4236

Pattern 1, reversed: 12 cycles, energy −1719.0376 eV, root mean square force 0.287 eV/Å.

```
 k-point     2 :       0.3334    0.0000   -0.5000
  band No.  band energies     occupation
    465       0.5423      2.00000
    466       0.5671      2.00000
    467       0.6218      2.00000
    468       0.6529      2.00000
    469       0.6825      2.00000
    470       0.7226      2.00000
    471       3.5576      0.00000
    472       3.7758      0.00000
    473       3.8517      0.00000
    474       3.9322      0.00000
    475       4.0238      0.00000
    476       4.0580      0.00000
 k-point     3 :       0.0000    0.0000    0.0000
  band No.  band energies     occupation
    465       0.5444      2.00000
    466       0.5702      2.00000
    467       0.6262      2.00000
    468       0.6339      2.00000
    469       0.6516      2.00000
    470       0.6959      2.00000
    471       3.3462      0.00000
    472       3.7450      0.00000
    473       3.8848      0.00000
    474       3.9082      0.00000
    475       4.0563      0.00000
    476       4.0880      0.00000
```
The first 12 valence levels, from the gap outwards: 0.7226 0.6825 0.6529 0.6218 0.5671 0.5423 0.5055 0.4924 0.4425 0.4363 0.4088 0.3863

Pattern 2, forward: 12 cycles, energy −1719.0188 eV, root mean square force 0.299 eV/Å.

```
 k-point     2 :       0.3334    0.0000   -0.5000
  band No.  band energies     occupation
    465       0.5647      2.00000
    466       0.5779      2.00000
    467       0.6119      2.00000
    468       0.6283      2.00000
    469       0.6435      2.00000
    470       0.7042      2.00000
    471       3.5911      0.00000
    472       3.7984      0.00000
    473       3.8325      0.00000
    474       3.9518      0.00000
    475       4.0611      0.00000
    476       4.1275      0.00000
 k-point     3 :       0.0000    0.0000    0.0000
  band No.  band energies     occupation
    465       0.5707      2.00000
    466       0.5823      2.00000
    467       0.6072      2.00000
    468       0.6227      2.00000
    469       0.6581      2.00000
    470       0.7065      2.00000
    471       3.3720      0.00000
    472       3.7846      0.00000
    473       3.8248      0.00000
    474       3.9370      0.00000
    475       4.1115      0.00000
    476       4.1425      0.00000
```
The first 12 valence levels, from the gap outwards: 0.7042 0.6435 0.6283 0.6119 0.5779 0.5647 0.5369 0.5120 0.4965 0.4692 0.4452 0.4154

Pattern 2, reversed: 12 cycles, energy −1719.0658 eV, root mean square force 0.278 eV/Å.

```
 k-point     2 :       0.3334    0.0000   -0.5000
  band No.  band energies     occupation
    465       0.5373      2.00000
    466       0.5559      2.00000
    467       0.6120      2.00000
    468       0.6393      2.00000
    469       0.6753      2.00000
    470       0.6962      2.00000
    471       3.5292      0.00000
    472       3.7637      0.00000
    473       3.8178      0.00000
    474       3.9411      0.00000
    475       4.0092      0.00000
    476       4.0436      0.00000
 k-point     3 :       0.0000    0.0000    0.0000
  band No.  band energies     occupation
    465       0.5400      2.00000
    466       0.5684      2.00000
    467       0.6098      2.00000
    468       0.6450      2.00000
    469       0.6529      2.00000
    470       0.6760      2.00000
    471       3.3183      0.00000
    472       3.7540      0.00000
    473       3.8355      0.00000
    474       3.8966      0.00000
    475       4.0480      0.00000
    476       4.0717      0.00000
```
The first 12 valence levels, from the gap outwards: 0.6962 0.6753 0.6393 0.6120 0.5559 0.5373 0.5142 0.4970 0.4732 0.4401 0.4093 0.4008

Pattern 3, forward: 12 cycles, energy −1719.0415 eV, root mean square force 0.297 eV/Å.

```
 k-point     2 :       0.3334    0.0000   -0.5000
  band No.  band energies     occupation
    465       0.6021      2.00000
    466       0.6450      2.00000
    467       0.6533      2.00000
    468       0.6882      2.00000
    469       0.6989      2.00000
    470       0.7371      2.00000
    471       3.5669      0.00000
    472       3.7174      0.00000
    473       3.9355      0.00000
    474       3.9924      0.00000
    475       4.0947      0.00000
    476       4.1366      0.00000
 k-point     3 :       0.0000    0.0000    0.0000
  band No.  band energies     occupation
    465       0.6053      2.00000
    466       0.6355      2.00000
    467       0.6593      2.00000
    468       0.6851      2.00000
    469       0.7028      2.00000
    470       0.7308      2.00000
    471       3.3365      0.00000
    472       3.7017      0.00000
    473       3.9697      0.00000
    474       4.0367      0.00000
    475       4.0791      0.00000
    476       4.1490      0.00000
```
The first 12 valence levels, from the gap outwards: 0.7371 0.6989 0.6882 0.6533 0.6450 0.6021 0.5790 0.5441 0.4539 0.4387 0.3961 0.3511

Pattern 3, reversed: 12 cycles, energy −1719.0330 eV, root mean square force 0.280 eV/Å.

```
 k-point     2 :       0.3334    0.0000   -0.5000
  band No.  band energies     occupation
    465       0.5911      2.00000
    466       0.6062      2.00000
    467       0.6255      2.00000
    468       0.6383      2.00000
    469       0.6914      2.00000
    470       0.7069      2.00000
    471       3.5443      0.00000
    472       3.6918      0.00000
    473       3.7304      0.00000
    474       3.8637      0.00000
    475       3.9920      0.00000
    476       4.0641      0.00000
 k-point     3 :       0.0000    0.0000    0.0000
  band No.  band energies     occupation
    465       0.5724      2.00000
    466       0.5969      2.00000
    467       0.6227      2.00000
    468       0.6565      2.00000
    469       0.6936      2.00000
    470       0.7072      2.00000
    471       3.3522      0.00000
    472       3.6741      0.00000
    473       3.7088      0.00000
    474       3.8490      0.00000
    475       4.0609      0.00000
    476       4.1012      0.00000
```
The first 12 valence levels, from the gap outwards: 0.7069 0.6914 0.6383 0.6255 0.6062 0.5911 0.5677 0.5236 0.4634 0.4102 0.3877 0.3666

| Pattern | Separation, forward (eV) | Reversed (eV) | Their mean (eV) | Less that at rest (meV) | Valence edge's shift (meV) | Conduction edge's shift (meV) |
| --- | --- | --- | --- | --- | --- | --- |
| 1 | 2.6489 | 2.6602 | 2.6545 | −89.4 | +38.0 | −51.4 |
| 2 | 2.7133 | 2.6480 | 2.6807 | −63.3 | +18.2 | −45.1 |
| 3 | 2.6284 | 2.6733 | 2.6509 | −93.1 | +47.2 | −45.9 |

The mean shift of the gap is −81.9 meV, with a standard error of 9.4 meV over the 3 patterns.

#### Main supercell at 150 K

Pattern 1, forward: 12 cycles, energy −1717.9619 eV, root mean square force 0.307 eV/Å.

```
 k-point     2 :       0.3334    0.0000   -0.5000
  band No.  band energies     occupation
    465       0.5978      2.00000
    466       0.6385      2.00000
    467       0.6523      2.00000
    468       0.6814      2.00000
    469       0.7294      2.00000
    470       0.8404      2.00000
    471       3.4966      0.00000
    472       3.6317      0.00000
    473       3.7095      0.00000
    474       3.8610      0.00000
    475       3.9189      0.00000
    476       4.1016      0.00000
 k-point     3 :       0.0000    0.0000    0.0000
  band No.  band energies     occupation
    465       0.6060      2.00000
    466       0.6310      2.00000
    467       0.6684      2.00000
    468       0.6924      2.00000
    469       0.7360      2.00000
    470       0.8434      2.00000
    471       3.2874      0.00000
    472       3.6114      0.00000
    473       3.7124      0.00000
    474       3.8782      0.00000
    475       4.0475      0.00000
    476       4.0555      0.00000
```
The first 12 valence levels, from the gap outwards: 0.8404 0.7294 0.6814 0.6523 0.6385 0.5978 0.5621 0.5403 0.5182 0.5024 0.4702 0.4447

Pattern 1, reversed: 12 cycles, energy −1718.0314 eV, root mean square force 0.317 eV/Å.

```
 k-point     2 :       0.3334    0.0000   -0.5000
  band No.  band energies     occupation
    465       0.5427      2.00000
    466       0.5744      2.00000
    467       0.6295      2.00000
    468       0.6690      2.00000
    469       0.6997      2.00000
    470       0.7407      2.00000
    471       3.5029      0.00000
    472       3.6963      0.00000
    473       3.7943      0.00000
    474       3.8640      0.00000
    475       3.9718      0.00000
    476       4.0379      0.00000
 k-point     3 :       0.0000    0.0000    0.0000
  band No.  band energies     occupation
    465       0.5647      2.00000
    466       0.5833      2.00000
    467       0.6261      2.00000
    468       0.6314      2.00000
    469       0.6716      2.00000
    470       0.7157      2.00000
    471       3.3107      0.00000
    472       3.6552      0.00000
    473       3.8366      0.00000
    474       3.8512      0.00000
    475       4.0156      0.00000
    476       4.0623      0.00000
```
The first 12 valence levels, from the gap outwards: 0.7407 0.6997 0.6690 0.6295 0.5744 0.5427 0.5189 0.4913 0.4544 0.4237 0.4146 0.3721

Pattern 2, forward: 12 cycles, energy −1717.9427 eV, root mean square force 0.341 eV/Å.

```
 k-point     2 :       0.3334    0.0000   -0.5000
  band No.  band energies     occupation
    465       0.5737      2.00000
    466       0.5908      2.00000
    467       0.6253      2.00000
    468       0.6564      2.00000
    469       0.6662      2.00000
    470       0.7446      2.00000
    471       3.5578      0.00000
    472       3.7499      0.00000
    473       3.7914      0.00000
    474       3.8807      0.00000
    475       4.0101      0.00000
    476       4.0848      0.00000
 k-point     3 :       0.0000    0.0000    0.0000
  band No.  band energies     occupation
    465       0.5776      2.00000
    466       0.6021      2.00000
    467       0.6222      2.00000
    468       0.6463      2.00000
    469       0.6782      2.00000
    470       0.7510      2.00000
    471       3.3324      0.00000
    472       3.7364      0.00000
    473       3.7879      0.00000
    474       3.8673      0.00000
    475       4.0786      0.00000
    476       4.1206      0.00000
```
The first 12 valence levels, from the gap outwards: 0.7446 0.6662 0.6564 0.6253 0.5908 0.5737 0.5607 0.5281 0.5173 0.4722 0.4585 0.4093

Pattern 2, reversed: 12 cycles, energy −1718.1284 eV, root mean square force 0.292 eV/Å.

```
 k-point     2 :       0.3334    0.0000   -0.5000
  band No.  band energies     occupation
    465       0.5167      2.00000
    466       0.5317      2.00000
    467       0.6256      2.00000
    468       0.6450      2.00000
    469       0.6959      2.00000
    470       0.7062      2.00000
    471       3.4737      0.00000
    472       3.7351      0.00000
    473       3.7944      0.00000
    474       3.8744      0.00000
    475       3.9591      0.00000
    476       4.0126      0.00000
 k-point     3 :       0.0000    0.0000    0.0000
  band No.  band energies     occupation
    465       0.5445      2.00000
    466       0.5547      2.00000
    467       0.5960      2.00000
    468       0.6455      2.00000
    469       0.6688      2.00000
    470       0.6869      2.00000
    471       3.2687      0.00000
    472       3.7490      0.00000
    473       3.8003      0.00000
    474       3.8559      0.00000
    475       3.9855      0.00000
    476       4.0041      0.00000
```
The first 12 valence levels, from the gap outwards: 0.7062 0.6959 0.6450 0.6256 0.5317 0.5167 0.5032 0.4817 0.4588 0.4067 0.3867 0.3788

Pattern 3, forward: 12 cycles, energy −1718.0516 eV, root mean square force 0.327 eV/Å.

```
 k-point     2 :       0.3334    0.0000   -0.5000
  band No.  band energies     occupation
    465       0.6224      2.00000
    466       0.6373      2.00000
    467       0.6490      2.00000
    468       0.6968      2.00000
    469       0.7312      2.00000
    470       0.7602      2.00000
    471       3.5289      0.00000
    472       3.6493      0.00000
    473       3.8823      0.00000
    474       3.9654      0.00000
    475       4.0607      0.00000
    476       4.1332      0.00000
 k-point     3 :       0.0000    0.0000    0.0000
  band No.  band energies     occupation
    465       0.6225      2.00000
    466       0.6404      2.00000
    467       0.6626      2.00000
    468       0.6789      2.00000
    469       0.7288      2.00000
    470       0.7633      2.00000
    471       3.3068      0.00000
    472       3.6311      0.00000
    473       3.9508      0.00000
    474       3.9872      0.00000
    475       4.0424      0.00000
    476       4.1321      0.00000
```
The first 12 valence levels, from the gap outwards: 0.7602 0.7312 0.6968 0.6490 0.6373 0.6224 0.6063 0.5511 0.4689 0.4082 0.3674 0.3545

Pattern 3, reversed: 12 cycles, energy −1717.9571 eV, root mean square force 0.313 eV/Å.

```
 k-point     2 :       0.3334    0.0000   -0.5000
  band No.  band energies     occupation
    465       0.5984      2.00000
    466       0.6372      2.00000
    467       0.6486      2.00000
    468       0.6851      2.00000
    469       0.7143      2.00000
    470       0.7398      2.00000
    471       3.5074      0.00000
    472       3.6504      0.00000
    473       3.6931      0.00000
    474       3.8413      0.00000
    475       3.9694      0.00000
    476       4.0424      0.00000
 k-point     3 :       0.0000    0.0000    0.0000
  band No.  band energies     occupation
    465       0.5793      2.00000
    466       0.6315      2.00000
    467       0.6529      2.00000
    468       0.6809      2.00000
    469       0.7182      2.00000
    470       0.7433      2.00000
    471       3.3197      0.00000
    472       3.6314      0.00000
    473       3.6885      0.00000
    474       3.8162      0.00000
    475       4.0262      0.00000
    476       4.0836      0.00000
```
The first 12 valence levels, from the gap outwards: 0.7398 0.7143 0.6851 0.6486 0.6372 0.5984 0.5808 0.5058 0.4740 0.4239 0.3923 0.3805

| Pattern | Separation, forward (eV) | Reversed (eV) | Their mean (eV) | Less that at rest (meV) | Valence edge's shift (meV) | Conduction edge's shift (meV) |
| --- | --- | --- | --- | --- | --- | --- |
| 1 | 2.5370 | 2.6076 | 2.5723 | −171.7 | +80.5 | −91.1 |
| 2 | 2.6433 | 2.5863 | 2.6148 | −129.1 | +39.5 | −89.7 |
| 3 | 2.5774 | 2.6066 | 2.5920 | −151.9 | +75.0 | −77.0 |

The mean shift of the gap is −150.9 meV, with a standard error of 12.3 meV over the 3 patterns.

#### Main supercell at 300 K

Pattern 1, forward: 12 cycles, energy −1716.1261 eV, root mean square force 0.397 eV/Å.

```
 k-point     2 :       0.3334    0.0000   -0.5000
  band No.  band energies     occupation
    465       0.6272      2.00000
    466       0.6737      2.00000
    467       0.6988      2.00000
    468       0.7246      2.00000
    469       0.7858      2.00000
    470       1.1210      2.00000
    471       3.4020      0.00000
    472       3.5315      0.00000
    473       3.6067      0.00000
    474       3.7841      0.00000
    475       3.8716      0.00000
    476       4.0657      0.00000
 k-point     3 :       0.0000    0.0000    0.0000
  band No.  band energies     occupation
    465       0.6372      2.00000
    466       0.6616      2.00000
    467       0.7160      2.00000
    468       0.7312      2.00000
    469       0.7959      2.00000
    470       1.1218      2.00000
    471       3.2136      0.00000
    472       3.5129      0.00000
    473       3.6090      0.00000
    474       3.8186      0.00000
    475       3.9702      0.00000
    476       4.0142      0.00000
```
The first 12 valence levels, from the gap outwards: 1.1210 0.7858 0.7246 0.6988 0.6737 0.6272 0.5976 0.5603 0.5476 0.5237 0.4929 0.4710

Pattern 1, reversed: 12 cycles, energy −1716.3237 eV, root mean square force 0.401 eV/Å.

```
 k-point     2 :       0.3334    0.0000   -0.5000
  band No.  band energies     occupation
    465       0.5653      2.00000
    466       0.6021      2.00000
    467       0.6416      2.00000
    468       0.6978      2.00000
    469       0.7388      2.00000
    470       0.7847      2.00000
    471       3.4130      0.00000
    472       3.5738      0.00000
    473       3.7030      0.00000
    474       3.7700      0.00000
    475       3.8547      0.00000
    476       3.9956      0.00000
 k-point     3 :       0.0000    0.0000    0.0000
  band No.  band energies     occupation
    465       0.6006      2.00000
    466       0.6089      2.00000
    467       0.6387      2.00000
    468       0.6578      2.00000
    469       0.7129      2.00000
    470       0.7618      2.00000
    471       3.2454      0.00000
    472       3.5329      0.00000
    473       3.7256      0.00000
    474       3.7766      0.00000
    475       3.9153      0.00000
    476       4.0246      0.00000
```
The first 12 valence levels, from the gap outwards: 0.7847 0.7388 0.6978 0.6416 0.6021 0.5653 0.5451 0.4972 0.4841 0.4297 0.4065 0.3638

Pattern 2, forward: 12 cycles, energy −1716.1121 eV, root mean square force 0.438 eV/Å.

```
 k-point     2 :       0.3334    0.0000   -0.5000
  band No.  band energies     occupation
    465       0.5964      2.00000
    466       0.6189      2.00000
    467       0.6451      2.00000
    468       0.7015      2.00000
    469       0.7266      2.00000
    470       0.8154      2.00000
    471       3.4897      0.00000
    472       3.6740      0.00000
    473       3.7214      0.00000
    474       3.7937      0.00000
    475       3.9566      0.00000
    476       4.0324      0.00000
 k-point     3 :       0.0000    0.0000    0.0000
  band No.  band energies     occupation
    465       0.5935      2.00000
    466       0.6213      2.00000
    467       0.6519      2.00000
    468       0.6765      2.00000
    469       0.7378      2.00000
    470       0.8208      2.00000
    471       3.2707      0.00000
    472       3.6645      0.00000
    473       3.7042      0.00000
    474       3.8078      0.00000
    475       4.0118      0.00000
    476       4.0793      0.00000
```
The first 12 valence levels, from the gap outwards: 0.8154 0.7266 0.7015 0.6451 0.6189 0.5964 0.5830 0.5574 0.5302 0.5052 0.4774 0.4409

Pattern 2, reversed: 12 cycles, energy −1716.5412 eV, root mean square force 0.358 eV/Å.

```
 k-point     2 :       0.3334    0.0000   -0.5000
  band No.  band energies     occupation
    465       0.5220      2.00000
    466       0.5330      2.00000
    467       0.6542      2.00000
    468       0.6617      2.00000
    469       0.7150      2.00000
    470       0.7228      2.00000
    471       3.3868      0.00000
    472       3.6535      0.00000
    473       3.7343      0.00000
    474       3.8072      0.00000
    475       3.8855      0.00000
    476       3.9523      0.00000
 k-point     3 :       0.0000    0.0000    0.0000
  band No.  band energies     occupation
    465       0.5397      2.00000
    466       0.5587      2.00000
    467       0.6139      2.00000
    468       0.6586      2.00000
    469       0.6819      2.00000
    470       0.7120      2.00000
    471       3.1912      0.00000
    472       3.6792      0.00000
    473       3.7426      0.00000
    474       3.7990      0.00000
    475       3.9101      0.00000
    476       3.9228      0.00000
```
The first 12 valence levels, from the gap outwards: 0.7228 0.7150 0.6617 0.6542 0.5330 0.5220 0.5001 0.4640 0.4557 0.4148 0.3766 0.3587

Pattern 3, forward: 12 cycles, energy −1716.4083 eV, root mean square force 0.407 eV/Å.

```
 k-point     2 :       0.3334    0.0000   -0.5000
  band No.  band energies     occupation
    465       0.6411      2.00000
    466       0.6571      2.00000
    467       0.6980      2.00000
    468       0.7424      2.00000
    469       0.7703      2.00000
    470       0.8216      2.00000
    471       3.4416      0.00000
    472       3.5605      0.00000
    473       3.8169      0.00000
    474       3.9172      0.00000
    475       4.0385      0.00000
    476       4.0909      0.00000
 k-point     3 :       0.0000    0.0000    0.0000
  band No.  band energies     occupation
    465       0.6351      2.00000
    466       0.6803      2.00000
    467       0.6963      2.00000
    468       0.7202      2.00000
    469       0.7697      2.00000
    470       0.8301      2.00000
    471       3.2473      0.00000
    472       3.5309      0.00000
    473       3.8821      0.00000
    474       3.9320      0.00000
    475       4.0348      0.00000
    476       4.0897      0.00000
```
The first 12 valence levels, from the gap outwards: 0.8216 0.7703 0.7424 0.6980 0.6571 0.6411 0.6210 0.5431 0.4919 0.4292 0.3955 0.3480

Pattern 3, reversed: 12 cycles, energy −1716.0987 eV, root mean square force 0.398 eV/Å.

```
 k-point     2 :       0.3334    0.0000   -0.5000
  band No.  band energies     occupation
    465       0.6187      2.00000
    466       0.6693      2.00000
    467       0.6820      2.00000
    468       0.7089      2.00000
    469       0.7639      2.00000
    470       0.8444      2.00000
    471       3.4250      0.00000
    472       3.5382      0.00000
    473       3.6269      0.00000
    474       3.7770      0.00000
    475       3.9103      0.00000
    476       3.9779      0.00000
 k-point     3 :       0.0000    0.0000    0.0000
  band No.  band energies     occupation
    465       0.5861      2.00000
    466       0.6668      2.00000
    467       0.6747      2.00000
    468       0.7044      2.00000
    469       0.7725      2.00000
    470       0.8449      2.00000
    471       3.2533      0.00000
    472       3.5267      0.00000
    473       3.6217      0.00000
    474       3.7486      0.00000
    475       3.9553      0.00000
    476       4.0189      0.00000
```
The first 12 valence levels, from the gap outwards: 0.8444 0.7639 0.7089 0.6820 0.6693 0.6187 0.5887 0.4920 0.4829 0.4469 0.4021 0.3958

| Pattern | Separation, forward (eV) | Reversed (eV) | Their mean (eV) | Less that at rest (meV) | Valence edge's shift (meV) | Conduction edge's shift (meV) |
| --- | --- | --- | --- | --- | --- | --- |
| 1 | 2.3365 | 2.5050 | 2.4207 | −323.3 | +162.6 | −160.7 |
| 2 | 2.5229 | 2.4914 | 2.5071 | −236.8 | +77.6 | −159.3 |
| 3 | 2.4692 | 2.4809 | 2.4750 | −268.9 | +129.0 | −139.9 |

The mean shift of the gap is −276.3 meV, with a standard error of 25.2 meV over the 3 patterns.

### The small supercell, of 45 atoms

At rest its 470 electrons fill 235 bands. VASP's settings, its cycles and its levels round the gap were:

```
ENCUT = 500
EDIFF = 1.35e-05
NBANDS = 276
ISMEAR = 0
SIGMA = 0.02
METAGGA = R2SCAN
LUSE_VDW = True
BPARAM = 11.95
CPARAM = 0.0093
ISYM = -1
```

```
       N       E                     dE             d eps       ncg     rms          rms(c)
DAV:   1    -0.860074603380E+03   -0.86007E+03   -0.93089E+00  2370   0.143E+01    0.828E+00
DAV:   2    -0.860052330393E+03    0.22273E-01   -0.50584E-01  3030   0.398E+00    0.513E+00
DAV:   3    -0.860059826510E+03   -0.74961E-02   -0.15278E-01  3060   0.212E+00    0.116E+00
DAV:   4    -0.860057831481E+03    0.19950E-02   -0.25309E-02  3075   0.117E+00    0.826E-01
DAV:   5    -0.860058398191E+03   -0.56671E-03   -0.79433E-03  3210   0.302E-01    0.219E-01
DAV:   6    -0.860058258218E+03    0.13997E-03   -0.11317E-03  3015   0.299E-01    0.137E-01
DAV:   7    -0.860058312700E+03   -0.54483E-04   -0.46097E-04  2415   0.723E-02    0.792E-02
DAV:   8    -0.860058292040E+03    0.20660E-04   -0.50441E-05  1845   0.566E-02    0.178E-02
DAV:   9    -0.860058291507E+03    0.53348E-06   -0.27594E-05  1545   0.225E-02    0.155E-02
DAV:  10    -0.860058291542E+03   -0.34765E-07   -0.67932E-06  1170   0.155E-02    0.110E-02
DAV:  11    -0.860058292305E+03   -0.76371E-06   -0.47595E-06  1110   0.163E-02    0.115E-02
DAV:  12    -0.860058291841E+03    0.46494E-06   -0.32456E-06  1125   0.125E-02
   1 F= -.86005829E+03 E0= -.86005829E+03  d E =-.138028-108
```

```
 k-point     2 :       0.3333    0.3333   -0.5000
  band No.  band energies     occupation
    230       0.4131      2.00000
    231       0.4575      2.00000
    232       0.4808      2.00000
    233       0.5261      2.00000
    234       0.6284      2.00000
    235       0.6692      2.00000
    236       3.8831      0.00000
    237       3.9876      0.00000
    238       4.0904      0.00000
    239       4.2314      0.00000
    240       4.3320      0.00000
    241       4.4154      0.00000
 k-point     3 :       0.0000    0.0000    0.0000
  band No.  band energies     occupation
    230       0.4255      2.00000
    231       0.4451      2.00000
    232       0.5306      2.00000
    233       0.5452      2.00000
    234       0.6252      2.00000
    235       0.6346      2.00000
    236       3.3901      0.00000
    237       3.8397      0.00000
    238       4.1001      0.00000
    239       4.2576      0.00000
    240       4.4567      0.00000
    241       4.5117      0.00000
```
The first 7 valence levels, from the gap outwards: 0.6692 0.6284 0.5261 0.4808 0.4575 0.4131 0.3502

In the supercell's zone the valence edge lies at (0.333, 0.333, −0.5), and the conduction edge at Γ. The gap at rest is 3.3901 − 0.6692 = 2.7209 eV, the energy is −860.0583 eV, and the root mean square force 0.008 eV/Å.

Vibrations mix levels that are closer than a phonon's energy, which here reaches 46 meV. So each edge is followed as the mean of a group of levels, cut off at the widest spacing that starts within 46 meV of the edge and ends beyond 35 meV. That is the mean of 2 levels within 0.041 eV for the valence edge, at 0.6488 eV, and one level for the conduction edge, at 3.3901 eV. Their separation at rest is 2.7413 eV, and its change is taken as the gap's shift.

#### Small supercell at 300 K

Pattern 1, forward: 12 cycles, energy −858.1853 eV, root mean square force 0.395 eV/Å.

```
 k-point     2 :       0.3333    0.3333   -0.5000
  band No.  band energies     occupation
    230       0.4406      2.00000
    231       0.4870      2.00000
    232       0.5099      2.00000
    233       0.5793      2.00000
    234       0.6513      2.00000
    235       0.7059      2.00000
    236       3.6264      0.00000
    237       3.8128      0.00000
    238       3.9727      0.00000
    239       4.1715      0.00000
    240       4.3518      0.00000
    241       4.4203      0.00000
 k-point     3 :       0.0000    0.0000    0.0000
  band No.  band energies     occupation
    230       0.4456      2.00000
    231       0.4749      2.00000
    232       0.5541      2.00000
    233       0.5979      2.00000
    234       0.6766      2.00000
    235       0.6949      2.00000
    236       3.2424      0.00000
    237       3.6071      0.00000
    238       4.0530      0.00000
    239       4.2468      0.00000
    240       4.2907      0.00000
    241       4.5011      0.00000
```
The first 7 valence levels, from the gap outwards: 0.7059 0.6513 0.5793 0.5099 0.4870 0.4406 0.3883

Pattern 1, reversed: 12 cycles, energy −858.2581 eV, root mean square force 0.432 eV/Å.

```
 k-point     2 :       0.3333    0.3333   -0.5000
  band No.  band energies     occupation
    230       0.3552      2.00000
    231       0.4271      2.00000
    232       0.5161      2.00000
    233       0.5446      2.00000
    234       0.6544      2.00000
    235       0.7272      2.00000
    236       3.7290      0.00000
    237       3.7536      0.00000
    238       4.0169      0.00000
    239       4.1003      0.00000
    240       4.2720      0.00000
    241       4.3835      0.00000
 k-point     3 :       0.0000    0.0000    0.0000
  band No.  band energies     occupation
    230       0.4131      2.00000
    231       0.4477      2.00000
    232       0.4803      2.00000
    233       0.5806      2.00000
    234       0.6046      2.00000
    235       0.6815      2.00000
    236       3.2604      0.00000
    237       3.7053      0.00000
    238       4.0161      0.00000
    239       4.0899      0.00000
    240       4.3483      0.00000
    241       4.4787      0.00000
```
The first 7 valence levels, from the gap outwards: 0.7272 0.6544 0.5446 0.5161 0.4271 0.3552 0.3154

Pattern 2, forward: 12 cycles, energy −858.1072 eV, root mean square force 0.468 eV/Å.

```
 k-point     2 :       0.3333    0.3333   -0.5000
  band No.  band energies     occupation
    230       0.4414      2.00000
    231       0.4814      2.00000
    232       0.5141      2.00000
    233       0.5641      2.00000
    234       0.6377      2.00000
    235       0.7292      2.00000
    236       3.6718      0.00000
    237       3.7693      0.00000
    238       3.9203      0.00000
    239       4.1638      0.00000
    240       4.2265      0.00000
    241       4.3892      0.00000
 k-point     3 :       0.0000    0.0000    0.0000
  band No.  band energies     occupation
    230       0.4427      2.00000
    231       0.4863      2.00000
    232       0.5356      2.00000
    233       0.6721      2.00000
    234       0.6786      2.00000
    235       0.6887      2.00000
    236       3.2861      0.00000
    237       3.6972      0.00000
    238       4.0275      0.00000
    239       4.1466      0.00000
    240       4.2358      0.00000
    241       4.4350      0.00000
```
The first 7 valence levels, from the gap outwards: 0.7292 0.6377 0.5641 0.5141 0.4814 0.4414 0.3819

Pattern 2, reversed: 12 cycles, energy −858.1938 eV, root mean square force 0.390 eV/Å.

```
 k-point     2 :       0.3333    0.3333   -0.5000
  band No.  band energies     occupation
    230       0.3902      2.00000
    231       0.4273      2.00000
    232       0.4568      2.00000
    233       0.5018      2.00000
    234       0.6360      2.00000
    235       0.6863      2.00000
    236       3.6909      0.00000
    237       3.9059      0.00000
    238       4.0364      0.00000
    239       4.0916      0.00000
    240       4.2686      0.00000
    241       4.3644      0.00000
 k-point     3 :       0.0000    0.0000    0.0000
  band No.  band energies     occupation
    230       0.4018      2.00000
    231       0.4206      2.00000
    232       0.4417      2.00000
    233       0.5117      2.00000
    234       0.5799      2.00000
    235       0.6689      2.00000
    236       3.2135      0.00000
    237       3.7917      0.00000
    238       4.0906      0.00000
    239       4.1617      0.00000
    240       4.3009      0.00000
    241       4.3836      0.00000
```
The first 7 valence levels, from the gap outwards: 0.6863 0.6360 0.5018 0.4568 0.4273 0.3902 0.3497

| Pattern | Separation, forward (eV) | Reversed (eV) | Their mean (eV) | Less that at rest (meV) | Valence edge's shift (meV) | Conduction edge's shift (meV) |
| --- | --- | --- | --- | --- | --- | --- |
| 1 | 2.5638 | 2.5696 | 2.5667 | −174.6 | +35.9 | −138.7 |
| 2 | 2.6026 | 2.5523 | 2.5775 | −163.8 | +23.5 | −140.3 |

The mean shift of the gap is −169.2 meV, with a standard error of 5.4 meV over the 2 patterns.

### Wider groups of levels

Displacements also make the edge's levels repel those a little further out. That narrows the gap in the real crystal too, but a supercell holds only a few of those levels, and one that happens to lie close can push far too hard. In a flat band the outermost level is also just that of the site which the displacements favour most. The mean of a wider group, cut off at the widest spacing between 0.15 and 0.35 eV from the edge, has none of these effects among its own levels, real or not, though it keeps those with deeper ones, and may take in other bands that move differently. Its difference from the edge's own shift is counted as an error. In the main supercell the wide groups have 12 and 1 of the valence and conduction levels, whose means lie 2.8535 eV apart at rest. In the small supercell the wide groups have 7 and 1 of the valence and conduction levels, whose means lie 2.8865 eV apart at rest.

| Supercell | T (K) | Pattern | Separation, forward (eV) | Reversed (eV) | Their mean less that at rest (meV) |
| --- | --- | --- | --- | --- | --- |
| Main | 0 | 1 | 2.7620 | 2.8078 | −68.6 |
| Main | 0 | 2 | 2.8215 | 2.7807 | −52.3 |
| Main | 0 | 3 | 2.7709 | 2.8040 | −66.1 |
| Main | 150 | 1 | 2.6893 | 2.7665 | −125.6 |
| Main | 150 | 2 | 2.7655 | 2.7406 | −100.4 |
| Main | 150 | 3 | 2.7357 | 2.7546 | −108.3 |
| Main | 300 | 1 | 2.5616 | 2.6823 | −231.5 |
| Main | 300 | 2 | 2.6709 | 2.6597 | −188.2 |
| Main | 300 | 3 | 2.6507 | 2.6620 | −197.1 |
| Small | 300 | 1 | 2.7049 | 2.7547 | −156.7 |
| Small | 300 | 2 | 2.7504 | 2.7209 | −150.8 |

### The amplitudes against DFT's forces

The displaced supercells also test the amplitudes. DFT's forces F do the work W = −F·u against the displacements u, which for harmonic motion is twice the energy E above rest. So 2E − W/2 is the quadratic part of DFT's energy, which should equal the potential's harmonic energy, and W/2 − E is the quartic part.

| T (K) | Pattern | Potential's harmonic energy (eV) | E, mean of the pair (eV) | W, mean of the pair (eV) | Quadratic part (eV) | Quartic part (eV) |
| --- | --- | --- | --- | --- | --- | --- |
| 0 | 1 | 1.035 | 1.035 | 2.092 | 1.024 | 0.011 |
| 0 | 2 | 1.035 | 1.023 | 2.059 | 1.017 | 0.006 |
| 0 | 3 | 1.035 | 1.029 | 2.069 | 1.022 | 0.006 |
| 150 | 1 | 2.022 | 2.069 | 4.289 | 1.994 | 0.075 |
| 150 | 2 | 2.022 | 2.030 | 4.162 | 1.979 | 0.051 |
| 150 | 3 | 2.022 | 2.061 | 4.238 | 2.004 | 0.058 |
| 300 | 1 | 3.611 | 3.841 | 8.249 | 3.557 | 0.284 |
| 300 | 2 | 3.611 | 3.739 | 7.903 | 3.527 | 0.212 |
| 300 | 3 | 3.611 | 3.812 | 8.125 | 3.562 | 0.250 |

The mean work over twice the potential's mean harmonic energy is r = 1.002 at 0 K, r = 1.046 at 150 K and r = 1.121 at 300 K. A ratio above 1, from either part, means that DFT's own amplitudes would be smaller. Their squares, and with them the shift, go as 1/√r at 0 K and nearer to 1/r when warm.

### Polar waves longer than the supercell

A periodic supercell holds no wave longer than itself, and so misses the long-range field of those longitudinal optical phonons, which binds a free electron and a free hole. That part is added by Fröhlich's model, to lowest order, over a sphere of wave vectors with the volume of the supercell's zone. Its radius is q = (6π²/2593)^(1/3) = 0.2837 Å⁻¹. A phonon of energy ħω and strength s moves an edge of mass m into the gap by s (e²k/π) [(n + 1) arctan(q/k) + (n/2) ln|(q − k)/(q + k)|], where k = √(2mω/ħ), n is its Bose occupation and e² = 14.400 eV Å. The second term, for absorption, works against the first, so this part need not grow on warming. Its singularity at q = k is rounded off over a tenth of k.

The phonons and strengths are the poles of the inverse of the direction-averaged permittivity, from this structure's Born charges, modes at Γ and electronic permittivity, ε∞ = 3.278. Those three are taken from the calculation of the permittivity and Born charges, by perturbation theory and finite displacements. The strengths add up to 0.2038, which is 1/ε∞ less the inverse of the static permittivity. The bands' curvatures are second differences of VASP's r²SCAN levels in the relaxed structure, at each edge and 0.05 Å⁻¹ to either side of it:

| Inverse mass (1/mₑ) | Along x | Along y | Along z |
| --- | --- | --- | --- |
| Holes | 0.136 | −0.157 | 0.472 |
| Electrons | 2.530 | 1.375 | 1.417 |

The masses are the inverses of these, and are capped at 50 electron masses. An inverse mass under 0.1 means that the level moves by under 1 meV over that step, or the wrong way, so it shows little more than that the band is flat there. The formula is averaged over 400 directions d, along each of which the inverse mass is the sum of d²/m over x, y and z.

| Phonon (meV) | Strength s | Hole at 0 K (meV) | Electron at 0 K (meV) | Hole at 150 K (meV) | Electron at 150 K (meV) | Hole at 300 K (meV) | Electron at 300 K (meV) |
| --- | --- | --- | --- | --- | --- | --- | --- |
| 2.15 | 0.0012 | 0.5 | 0.2 | 2.5 | 1.0 | 4.7 | 1.8 |
| 2.45 | 0.0002 | 0.1 | 0.0 | 0.3 | 0.1 | 0.6 | 0.2 |
| 2.55 | 0.0001 | 0.0 | 0.0 | 0.2 | 0.1 | 0.4 | 0.2 |
| 2.60 | 0.0014 | 0.6 | 0.2 | 2.6 | 1.0 | 4.9 | 2.0 |
| 2.81 | 0.0023 | 1.0 | 0.3 | 4.0 | 1.6 | 7.5 | 3.1 |
| 3.09 | 0.0003 | 0.1 | 0.0 | 0.5 | 0.2 | 0.9 | 0.4 |
| 3.23 | 0.0009 | 0.4 | 0.1 | 1.5 | 0.6 | 2.8 | 1.2 |
| 3.39 | 0.0020 | 0.9 | 0.3 | 3.2 | 1.3 | 5.8 | 2.5 |
| 3.42 | 0.0008 | 0.3 | 0.1 | 1.2 | 0.5 | 2.1 | 0.9 |
| 3.47 | 0.0002 | 0.1 | 0.0 | 0.3 | 0.1 | 0.5 | 0.2 |
| 3.62 | 0.0005 | 0.2 | 0.1 | 0.8 | 0.3 | 1.4 | 0.6 |
| 3.92 | 0.0003 | 0.1 | 0.0 | 0.4 | 0.2 | 0.8 | 0.3 |
| 4.07 | 0.0003 | 0.1 | 0.0 | 0.4 | 0.2 | 0.7 | 0.3 |
| 4.17 | 0.0007 | 0.3 | 0.1 | 1.0 | 0.4 | 1.7 | 0.8 |
| 4.29 | 0.0012 | 0.6 | 0.2 | 1.6 | 0.7 | 2.8 | 1.3 |
| 4.41 | 0.0012 | 0.6 | 0.2 | 1.5 | 0.7 | 2.7 | 1.2 |
| 4.56 | 0.0002 | 0.1 | 0.0 | 0.3 | 0.1 | 0.6 | 0.3 |
| 4.65 | 0.0008 | 0.4 | 0.1 | 1.0 | 0.4 | 1.7 | 0.8 |
| 4.76 | 0.0005 | 0.3 | 0.1 | 0.6 | 0.3 | 1.1 | 0.5 |
| 4.85 | 0.0005 | 0.2 | 0.1 | 0.6 | 0.3 | 1.0 | 0.5 |
| 5.06 | 0.0011 | 0.6 | 0.2 | 1.4 | 0.6 | 2.3 | 1.1 |
| 5.09 | 0.0002 | 0.1 | 0.0 | 0.2 | 0.1 | 0.4 | 0.2 |
| 5.27 | 0.0005 | 0.2 | 0.1 | 0.5 | 0.2 | 0.9 | 0.4 |
| 5.35 | 0.0006 | 0.3 | 0.1 | 0.7 | 0.3 | 1.2 | 0.6 |
| 5.48 | 0.0002 | 0.1 | 0.0 | 0.2 | 0.1 | 0.3 | 0.2 |
| 5.54 | 0.0002 | 0.1 | 0.0 | 0.3 | 0.1 | 0.4 | 0.2 |
| 5.76 | 0.0013 | 0.7 | 0.3 | 1.5 | 0.7 | 2.5 | 1.2 |
| 5.90 | 0.0036 | 2.0 | 0.7 | 4.1 | 1.9 | 6.7 | 3.4 |
| 5.98 | 0.0034 | 1.9 | 0.7 | 3.8 | 1.8 | 6.2 | 3.1 |
| 6.07 | 0.0010 | 0.6 | 0.2 | 1.1 | 0.5 | 1.9 | 0.9 |
| 6.16 | 0.0014 | 0.8 | 0.3 | 1.6 | 0.7 | 2.5 | 1.3 |
| 6.43 | 0.0009 | 0.5 | 0.2 | 1.0 | 0.5 | 1.6 | 0.8 |
| 6.50 | 0.0025 | 1.4 | 0.5 | 2.7 | 1.3 | 4.3 | 2.2 |
| 6.54 | 0.0011 | 0.6 | 0.2 | 1.2 | 0.6 | 1.9 | 1.0 |
| 6.73 | 0.0014 | 0.8 | 0.3 | 1.5 | 0.7 | 2.4 | 1.3 |
| 6.77 | 0.0007 | 0.4 | 0.1 | 0.7 | 0.3 | 1.1 | 0.6 |
| 7.04 | 0.0014 | 0.8 | 0.3 | 1.4 | 0.7 | 2.2 | 1.2 |
| 7.12 | 0.0020 | 1.2 | 0.4 | 2.1 | 1.0 | 3.2 | 1.7 |
| 7.32 | 0.0015 | 0.9 | 0.3 | 1.5 | 0.7 | 2.4 | 1.3 |
| 7.57 | 0.0009 | 0.6 | 0.2 | 0.9 | 0.4 | 1.4 | 0.8 |
| 7.98 | 0.0012 | 0.8 | 0.3 | 1.2 | 0.6 | 1.8 | 1.0 |
| 8.04 | 0.0005 | 0.3 | 0.1 | 0.4 | 0.2 | 0.7 | 0.4 |
| 8.22 | 0.0025 | 1.5 | 0.6 | 2.4 | 1.2 | 3.6 | 2.0 |
| 8.32 | 0.0011 | 0.7 | 0.3 | 1.1 | 0.5 | 1.6 | 0.9 |
| 8.54 | 0.0009 | 0.6 | 0.2 | 0.9 | 0.4 | 1.3 | 0.7 |
| 8.71 | 0.0012 | 0.8 | 0.3 | 1.2 | 0.6 | 1.7 | 1.0 |
| 8.85 | 0.0002 | 0.1 | 0.0 | 0.2 | 0.1 | 0.2 | 0.1 |
| 9.35 | 0.0007 | 0.5 | 0.2 | 0.7 | 0.3 | 0.9 | 0.6 |
| 9.43 | 0.0001 | 0.1 | 0.0 | 0.1 | 0.1 | 0.2 | 0.1 |
| 9.72 | 0.0043 | 2.8 | 1.1 | 3.9 | 1.9 | 5.4 | 3.2 |
| 10.10 | 0.0006 | 0.4 | 0.1 | 0.5 | 0.3 | 0.7 | 0.4 |
| 10.39 | 0.0008 | 0.5 | 0.2 | 0.7 | 0.4 | 1.0 | 0.6 |
| 10.64 | 0.0010 | 0.7 | 0.3 | 0.9 | 0.4 | 1.2 | 0.7 |
| 10.75 | 0.0007 | 0.5 | 0.2 | 0.6 | 0.3 | 0.9 | 0.5 |
| 10.95 | 0.0012 | 0.8 | 0.3 | 1.1 | 0.5 | 1.4 | 0.9 |
| 11.12 | 0.0009 | 0.6 | 0.2 | 0.8 | 0.4 | 1.0 | 0.6 |
| 11.37 | 0.0008 | 0.6 | 0.2 | 0.7 | 0.4 | 1.0 | 0.6 |
| 11.69 | 0.0013 | 0.9 | 0.4 | 1.1 | 0.6 | 1.5 | 0.9 |
| 11.99 | 0.0019 | 1.3 | 0.5 | 1.6 | 0.8 | 2.1 | 1.3 |
| 12.22 | 0.0004 | 0.3 | 0.1 | 0.4 | 0.2 | 0.5 | 0.3 |
| 12.35 | 0.0005 | 0.3 | 0.1 | 0.4 | 0.2 | 0.5 | 0.3 |
| 12.91 | 0.0004 | 0.3 | 0.1 | 0.4 | 0.2 | 0.5 | 0.3 |
| 12.98 | 0.0007 | 0.5 | 0.2 | 0.6 | 0.3 | 0.7 | 0.5 |
| 13.08 | 0.0025 | 1.8 | 0.7 | 2.1 | 1.1 | 2.7 | 1.7 |
| 13.55 | 0.0001 | 0.1 | 0.0 | 0.1 | 0.0 | 0.1 | 0.1 |
| 13.65 | 0.0013 | 1.0 | 0.4 | 1.1 | 0.6 | 1.4 | 0.9 |
| 13.99 | 0.0006 | 0.4 | 0.2 | 0.5 | 0.2 | 0.6 | 0.4 |
| 14.13 | 0.0025 | 1.9 | 0.8 | 2.1 | 1.1 | 2.6 | 1.7 |
| 14.38 | 0.0012 | 0.9 | 0.4 | 1.0 | 0.5 | 1.2 | 0.8 |
| 14.54 | 0.0017 | 1.2 | 0.5 | 1.4 | 0.7 | 1.7 | 1.1 |
| 14.96 | 0.0016 | 1.2 | 0.5 | 1.3 | 0.7 | 1.6 | 1.0 |
| 15.14 | 0.0007 | 0.6 | 0.2 | 0.6 | 0.3 | 0.7 | 0.5 |
| 15.21 | 0.0011 | 0.8 | 0.3 | 0.9 | 0.5 | 1.1 | 0.7 |
| 15.41 | 0.0002 | 0.1 | 0.1 | 0.1 | 0.1 | 0.2 | 0.1 |
| 15.62 | 0.0032 | 2.4 | 1.0 | 2.7 | 1.4 | 3.1 | 2.1 |
| 15.92 | 0.0008 | 0.6 | 0.3 | 0.7 | 0.3 | 0.8 | 0.5 |
| 16.08 | 0.0010 | 0.8 | 0.3 | 0.9 | 0.4 | 1.0 | 0.7 |
| 16.16 | 0.0016 | 1.2 | 0.5 | 1.3 | 0.7 | 1.5 | 1.0 |
| 16.31 | 0.0004 | 0.3 | 0.1 | 0.3 | 0.2 | 0.3 | 0.2 |
| 16.64 | 0.0031 | 2.4 | 1.0 | 2.6 | 1.3 | 2.9 | 1.9 |
| 16.89 | 0.0025 | 1.9 | 0.8 | 2.1 | 1.1 | 2.3 | 1.6 |
| 17.06 | 0.0020 | 1.6 | 0.7 | 1.7 | 0.9 | 1.9 | 1.3 |
| 17.11 | 0.0003 | 0.2 | 0.1 | 0.2 | 0.1 | 0.3 | 0.2 |
| 17.25 | 0.0072 | 5.6 | 2.4 | 6.0 | 3.1 | 6.8 | 4.5 |
| 17.39 | 0.0034 | 2.6 | 1.1 | 2.8 | 1.4 | 3.1 | 2.1 |
| 17.83 | 0.0007 | 0.6 | 0.2 | 0.6 | 0.3 | 0.7 | 0.4 |
| 18.06 | 0.0062 | 4.9 | 2.1 | 5.2 | 2.7 | 5.8 | 3.8 |
| 18.27 | 0.0059 | 4.7 | 2.0 | 4.9 | 2.5 | 5.4 | 3.6 |
| 18.58 | 0.0009 | 0.7 | 0.3 | 0.7 | 0.4 | 0.8 | 0.5 |
| 18.94 | 0.0058 | 4.7 | 2.0 | 4.9 | 2.5 | 5.3 | 3.6 |
| 19.13 | 0.0132 | 10.6 | 4.5 | 11.1 | 5.7 | 12.0 | 8.1 |
| 19.28 | 0.0050 | 4.0 | 1.7 | 4.2 | 2.1 | 4.5 | 3.0 |
| 19.48 | 0.0002 | 0.2 | 0.1 | 0.2 | 0.1 | 0.2 | 0.1 |
| 19.68 | 0.0132 | 10.7 | 4.6 | 11.1 | 5.7 | 11.9 | 8.0 |
| 20.04 | 0.0073 | 6.0 | 2.6 | 6.2 | 3.1 | 6.6 | 4.4 |
| 20.36 | 0.0016 | 1.3 | 0.6 | 1.3 | 0.7 | 1.4 | 1.0 |
| 20.60 | 0.0013 | 1.0 | 0.4 | 1.1 | 0.5 | 1.1 | 0.8 |
| 20.83 | 0.0011 | 0.9 | 0.4 | 0.9 | 0.5 | 0.9 | 0.6 |
| 21.19 | 0.0074 | 6.1 | 2.6 | 6.2 | 3.2 | 6.5 | 4.4 |
| 21.77 | 0.0100 | 8.3 | 3.6 | 8.5 | 4.3 | 8.8 | 5.9 |
| 22.14 | 0.0024 | 2.0 | 0.9 | 2.1 | 1.0 | 2.1 | 1.4 |
| 32.32 | 0.0004 | 0.3 | 0.2 | 0.3 | 0.2 | 0.3 | 0.2 |
| 33.52 | 0.0002 | 0.2 | 0.1 | 0.1 | 0.1 | 0.1 | 0.1 |
| 39.35 | 0.0021 | 2.0 | 1.0 | 1.9 | 1.0 | 1.8 | 1.2 |
| 40.62 | 0.0009 | 0.9 | 0.4 | 0.9 | 0.4 | 0.8 | 0.5 |
| 40.73 | 0.0004 | 0.4 | 0.2 | 0.4 | 0.2 | 0.4 | 0.2 |
| 40.91 | 0.0012 | 1.1 | 0.5 | 1.1 | 0.6 | 1.0 | 0.7 |
| 41.20 | 0.0010 | 1.0 | 0.5 | 1.0 | 0.5 | 0.9 | 0.6 |
| 41.36 | 0.0011 | 1.1 | 0.5 | 1.0 | 0.5 | 1.0 | 0.6 |
| 41.71 | 0.0030 | 2.9 | 1.4 | 2.8 | 1.5 | 2.7 | 1.7 |
| 43.72 | 0.0027 | 2.7 | 1.3 | 2.6 | 1.4 | 2.5 | 1.6 |
| 44.17 | 0.0023 | 2.3 | 1.1 | 2.3 | 1.2 | 2.1 | 1.3 |
| 44.59 | 0.0011 | 1.1 | 0.5 | 1.1 | 0.6 | 1.0 | 0.6 |
| 45.18 | 0.0007 | 0.7 | 0.3 | 0.7 | 0.3 | 0.6 | 0.4 |
| Sum | 0.2038 | 150.3 | 62.7 | 192.5 | 94.7 | 247.9 | 144.6 |

Both edges move into the gap, so its shift is minus their sum. A band isn't parabolic over the whole sphere, so the sum is repeated with every mass halved and doubled, and the larger change is its error bar.

| T (K) | Shift of the gap (meV) | With the masses halved | Doubled | Error bar |
| --- | --- | --- | --- | --- |
| 0 | −213.1 | −167.4 | −263.3 | 50.2 |
| 150 | −287.2 | −238.4 | −326.3 | 48.8 |
| 300 | −392.5 | −344.0 | −408.4 | 48.5 |

Fröhlich's coupling constant, the sum of s e²k/2ħω averaged over directions, is 17.37 for holes and 5.10 for electrons with these masses. The carriers' calculation uses its own bands' thermally averaged masses and one effective phonon, so its constants differ.

### Thermal expansion

The supercells keep the static lattice. In the calculation of compression and biaxial strain, VASP's relaxations under pressure changed this polymorph's gap by dE/d ln V = 1.55 eV. The calculation of thermal expansion and heat capacity works to first order in the phonons' Grüneisen tensors, in the structure search's learned potential, which isn't PET-MAD. It gave the volume's expansion coefficient, in 10⁻⁶/K, as 97.6 at 100 K, 109.3 at 200 K and 112.0 at 300 K. That is joined by straight lines from zero at 0 K and integrated. This leaves out the expansion by zero-point motion, and takes the cell to swell in the shape in which it shrinks under pressure.

| T (K) | ΔV/V | Shift of the gap (meV) |
| --- | --- | --- |
| 150 | 0.00991 | 1.55 eV × 0.00991 = +15.4 |
| 300 | 0.02629 | 1.55 eV × 0.02629 = +40.8 |

### Error bars and the sum

The sampling error is the standard error over the patterns. The error from the choice of levels is the difference from the wide groups' mean shifts, of −62.3 meV at 0 K, −111.5 meV at 150 K and −205.6 meV at 300 K. The error from the size is the difference between the two supercells' wide groups at 300 K, |−205.6 − (−153.7)| = 51.9 meV, or that difference's standard error of 13.5 meV if it is more. It includes the smaller supercell's sampling noise and its coarser sum over the electrons' wave vectors, and tests no direction in which the two are equally long. At another temperature it is multiplied by the ratio of the wide groups' shifts, capped at 2. The error from the amplitudes is the shift times |1/√r − 1| at 0 K, and times |1/r − 1| above.

| T (K) | Sampling (meV) | Choice of levels (meV) | Supercell's size, by the wider groups (meV) | Amplitudes (meV) | In quadrature (meV) | DFT's restoring work over the harmonic one |
| --- | --- | --- | --- | --- | --- | --- |
| 0 | 9.4 | 19.6 | 15.7 | 0.1 | 26.8 | 1.00 |
| 150 | 12.3 | 39.5 | 28.1 | 6.6 | 50.4 | 1.05 |
| 300 | 25.2 | 70.7 | 51.9 | 29.7 | 96.0 | 1.12 |

The parts add up as follows, and their bars in quadrature.

| T (K) | In the supercell (meV) | By longer polar waves (meV) | By expansion (meV) | In all (meV) |
| --- | --- | --- | --- | --- |
| 0 | −82 ± 27 | −213 ± 50 | 0 | −295 ± 57 |
| 150 | −151 ± 50 | −287 ± 49 | +15 | −423 ± 70 |
| 300 | −276 ± 96 | −392 ± 49 | +41 | −627 ± 108 |

Between 150 and 300 K the slope is (−627 − (−423))/150 = −1.360 meV/K. The patterns' own slopes in the supercell are −1.010, −0.718 and −0.780 meV/K, with a standard error of 0.089. The errors from the levels, the size and the amplitudes change between those temperatures by 0.208, 0.158 and 0.154 meV/K, and all four in quadrature give ±0.317 meV/K.

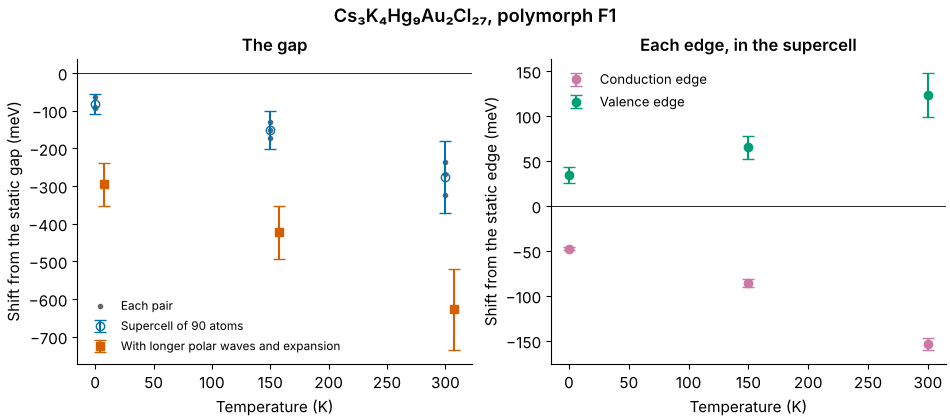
The gap's shift from its value with the atoms at rest, with its error bars (left), and each edge's shift in the main supercell, with its standard error (right). Points of one temperature are set a little apart.

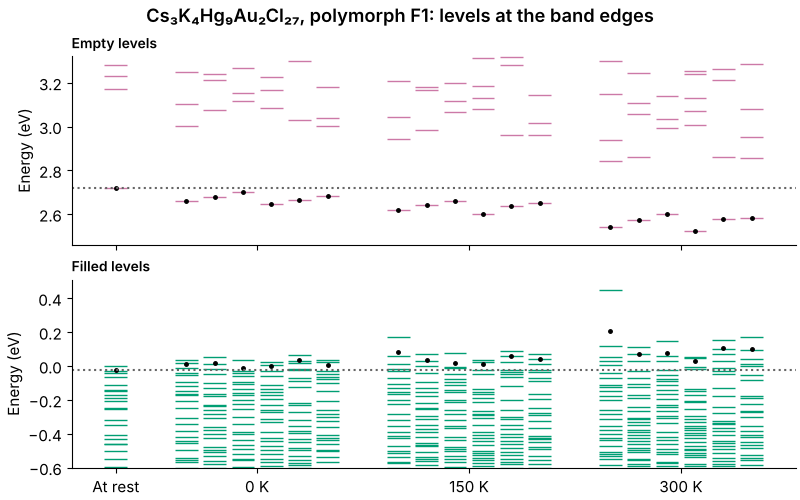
The levels at each band edge's wave vector in the main supercell, at rest and in each displaced arrangement that is used, measured from the highest filled level at rest. Black dots are the means that stand for the edges, and the dotted lines are those at rest.

### Limits

No bar covers the functional's error in the coupling, or the error of the expansion's part. Self-trapping and spin–orbit coupling are left out. Each edge is followed at one wave vector, and another may pass it.

The valence edge lies among many close levels, so its outermost ones pick out whichever sites the displacements favour. Reversal doesn't cancel that, and it grows with the supercell. Its wider group moves by +15, +26 and +52 meV, which that edge's standard errors don't cover, and the error from the choice of levels is one-sided, towards a smaller shift.

Fröhlich's coupling constant is 17.4 for holes and 5.1 for electrons, from the masses at the very edges and summed over all polar phonons (thermally averaged masses and one effective phonon, as used for mobility, give other values). The longer polar waves are taken only to lowest order, which no bar covers.

The longer polar waves' part is for a free electron and a free hole, and would be smaller for a bound pair. Its bar is from halving and doubling the masses.

The expansion by zero-point motion is left out.

Harmonic motion would pass 25 pm at 600 K, so no harmonic displacements were made above 300 K.

### Wall time and hardware

Phonons by finite displacements in PET-MAD, supercells of 90 and 45 atoms: 45 s of wall time on 16 virtual x86-64 CPUs (Intel(R) Xeon(R) Processor), loading included
VASP, r²SCAN+rVV10, self-consistent supercell of 90 atoms: a median of 22 min of wall time each (18 to 58 over 19 runs, to the nearest minute), on 60 virtual x86-64 CPUs of shared hosts
VASP, r²SCAN+rVV10, self-consistent supercell of 45 atoms: a median of 5 min of wall time each (4 to 5 over 5 runs, to the nearest minute), on 60 virtual x86-64 CPUs of shared hosts

## Molecular dynamics of Cs3K4Hg9Au2Cl27, polymorph F1

Classical molecular dynamics in a learned interatomic potential, by velocity Verlet with stochastic rescaling of the velocities and of the cell, which sample the constant-temperature, constant-pressure ensemble. It asks whether the structure survives heat, where it melts, and how its atoms move. The nuclei are classical, which overstates the heat capacity and the expansion of light or stiffly bound atoms near room temperature, and understates their motion. The potential has no explicit electrons. The runs last tens of picoseconds in small boxes, so surviving them shows that nothing happens quickly, and says nothing of slow decomposition.

Polymorph F1 has several orderings. Those run were F1-1 (51%) and F1-2 (38%), with the shares that they stand for at 300 K, by which the averages are weighted. No run is long enough for the orderings to come to equilibrium, so each keeps the one that it began with unless atoms are seen to move.

### Ordering F1-1

#### The box

Relaxed again in the learned potential, the cell has 45 atoms, with a = 9.179, b = 9.380 and c = 15.566 Å, α = 101.6°, β = 97.8° and γ = 91.8°. Its volume is 28.852 Å³ per atom, 0.1% more than in r²SCAN+rVV10. This is the smallest cell with its shortest edges, and all directions below refer to it.

| Atom | Element | x | y | z |
| --- | --- | --- | --- | --- |
| 1 | Cl | 0.9220 | 0.7377 | 0.4976 |
| 2 | Cl | 0.3591 | 0.0636 | 0.0590 |
| 3 | Cl | 0.2145 | 0.3854 | 0.3074 |
| 4 | Cl | 0.7394 | 0.3679 | 0.3770 |
| 5 | Cl | 0.9922 | 0.9657 | 0.1235 |
| 6 | Cl | 0.8151 | 0.1182 | 0.7700 |
| 7 | Cl | 0.4566 | 0.0451 | 0.2937 |
| 8 | Cl | 0.8338 | 0.5595 | 0.8746 |
| 9 | Cl | 0.2886 | 0.8424 | 0.4338 |
| 10 | Cl | 0.4466 | 0.2798 | 0.6991 |
| 11 | Cl | 0.8943 | 0.5954 | 0.2454 |
| 12 | Cl | 0.8086 | 0.3904 | 0.6227 |
| 13 | Cl | 0.5411 | 0.6530 | 0.5611 |
| 14 | Cl | 0.6284 | 0.0023 | 0.5306 |
| 15 | Cl | 0.0803 | 0.3405 | 0.0161 |
| 16 | Cl | 0.1253 | 0.1157 | 0.5957 |
| 17 | Cl | 0.5478 | 0.4098 | 0.1803 |
| 18 | Cl | 0.9974 | 0.7629 | 0.7378 |
| 19 | Cl | 0.2741 | 0.6920 | 0.1796 |
| 20 | Cl | 0.5020 | 0.7484 | 0.7982 |
| 21 | Cl | 0.4610 | 0.4224 | 0.9435 |
| 22 | Cl | 0.1807 | 0.7097 | 0.9376 |
| 23 | Cl | 0.2640 | 0.0622 | 0.8183 |
| 24 | Cl | 0.9227 | 0.0180 | 0.3580 |
| 25 | Cl | 0.7251 | 0.1434 | 0.9969 |
| 26 | Cl | 0.1814 | 0.4861 | 0.5689 |
| 27 | Cl | 0.6435 | 0.7831 | 0.1015 |
| 28 | K | 0.7058 | 0.1157 | 0.1937 |
| 29 | K | 0.7813 | 0.4858 | 0.0508 |
| 30 | K | 0.0213 | 0.9985 | 0.9292 |
| 31 | K | 0.2640 | 0.8224 | 0.6359 |
| 32 | Cs | 0.1285 | 0.3976 | 0.7813 |
| 33 | Cs | 0.5963 | 0.7197 | 0.3436 |
| 34 | Cs | 0.4494 | 0.2906 | 0.4833 |
| 35 | Au | 0.6564 | 0.9324 | 0.7814 |
| 36 | Au | 0.0699 | 0.2031 | 0.3347 |
| 37 | Hg | 0.6426 | 0.4200 | 0.7834 |
| 38 | Hg | 0.2310 | 0.9916 | 0.2004 |
| 39 | Hg | 0.4085 | 0.7439 | 0.0231 |
| 40 | Hg | 0.3114 | 0.3913 | 0.1009 |
| 41 | Hg | 0.8765 | 0.0611 | 0.5616 |
| 42 | Hg | 0.0944 | 0.7189 | 0.3368 |
| 43 | Hg | 0.9512 | 0.4379 | 0.4806 |
| 44 | Hg | 0.4851 | 0.1235 | 0.9160 |
| 45 | Hg | 0.7765 | 0.6971 | 0.6424 |

It was repeated 2×2×2 times, which gives 360 atoms and a box 18.2 Å wide at its narrowest. The time step was 3 fs, set by the lightest atom.

#### Heating until it flows

Three independent runs began at 100 K and were heated at 20 K/ps at zero pressure, with the cell free to change size and shape. The first run's table has every element. Each row is a mean over 2 ps. An element's order is the projection of its 20 strongest Bragg amplitudes on those of the crystal at rest, Re Σ F(hkl) F₀(hkl)* / Σ |F₀(hkl)|². Vibration lowers it gently, and melting takes it to 0. Its move is the mean squared shift, in Å², of its atoms' mean positions since two rows before. The order counts as lost from where its mean over the atoms stays under 0.25, which sliding layers or turning groups can bring about too. The box flows from where every element's move stays over 1.5 Å².

| T (K) | Enthalpy (meV/atom) | V (Å³/atom) | Cl order | K order | Cs order | Au order | Hg order | Mean order | Cl move | K move | Cs move | Au move | Hg move |
| --- | --- | --- | --- | --- | --- | --- | --- | --- | --- | --- | --- | --- | --- |
| 120 | 0.0 | 29.293 | 0.95 | 0.97 | 0.98 | 0.98 | 0.97 | 0.96 | 0.00 | 0.00 | 0.00 | 0.00 | 0.00 |
| 160 | 9.8 | 29.378 | 0.93 | 0.97 | 0.98 | 0.98 | 0.96 | 0.94 | 0.01 | 0.01 | 0.00 | 0.01 | 0.01 |
| 199 | 19.2 | 29.506 | 0.92 | 0.96 | 0.96 | 0.97 | 0.95 | 0.93 | 0.01 | 0.01 | 0.01 | 0.01 | 0.01 |
| 239 | 31.2 | 29.627 | 0.90 | 0.96 | 0.96 | 0.96 | 0.94 | 0.92 | 0.01 | 0.08 | 0.01 | 0.01 | 0.01 |
| 279 | 42.5 | 29.659 | 0.88 | 0.94 | 0.96 | 0.95 | 0.93 | 0.91 | 0.02 | 0.08 | 0.02 | 0.03 | 0.02 |
| 319 | 55.0 | 29.993 | 0.85 | 0.91 | 0.94 | 0.95 | 0.91 | 0.88 | 0.04 | 0.23 | 0.03 | 0.03 | 0.04 |
| 358 | 67.2 | 30.258 | 0.84 | 0.89 | 0.92 | 0.95 | 0.90 | 0.87 | 0.03 | 0.16 | 0.03 | 0.02 | 0.03 |
| 398 | 73.0 | 30.457 | 0.84 | 0.89 | 0.92 | 0.94 | 0.89 | 0.86 | 0.05 | 0.21 | 0.04 | 0.04 | 0.04 |
| 438 | 85.9 | 30.616 | 0.81 | 0.88 | 0.91 | 0.94 | 0.87 | 0.84 | 0.05 | 0.11 | 0.03 | 0.08 | 0.04 |
| 478 | 101.7 | 30.931 | 0.79 | 0.88 | 0.91 | 0.92 | 0.86 | 0.82 | 0.05 | 0.18 | 0.03 | 0.08 | 0.04 |
| 518 | 108.1 | 30.789 | 0.76 | 0.83 | 0.89 | 0.91 | 0.84 | 0.79 | 0.08 | 0.18 | 0.06 | 0.07 | 0.08 |
| 557 | 118.2 | 30.955 | 0.74 | 0.86 | 0.88 | 0.91 | 0.84 | 0.79 | 0.10 | 0.08 | 0.07 | 0.13 | 0.10 |
| 597 | 127.7 | 31.091 | 0.72 | 0.83 | 0.87 | 0.89 | 0.82 | 0.77 | 0.10 | 0.12 | 0.09 | 0.12 | 0.10 |
| 637 | 139.6 | 31.455 | 0.70 | 0.81 | 0.86 | 0.90 | 0.80 | 0.75 | 0.12 | 0.14 | 0.08 | 0.11 | 0.11 |
| 677 | 153.4 | 31.541 | 0.66 | 0.79 | 0.82 | 0.87 | 0.77 | 0.72 | 0.22 | 0.14 | 0.17 | 0.32 | 0.13 |
| 716 | 177.2 | 32.539 | 0.54 | 0.73 | 0.77 | 0.77 | 0.70 | 0.61 | 0.46 | 0.26 | 0.24 | 0.40 | 0.38 |
| 756 | 188.1 | 33.150 | 0.50 | 0.68 | 0.80 | 0.81 | 0.65 | 0.58 | 0.59 | 0.27 | 0.18 | 0.35 | 0.53 |
| 796 | 208.0 | 34.368 | 0.27 | 0.57 | 0.64 | 0.61 | 0.43 | 0.37 | 2.16 | 0.80 | 0.91 | 2.21 | 1.57 |
| 836 | 229.9 | 34.840 | 0.20 | 0.48 | 0.58 | 0.39 | 0.34 | 0.29 | 3.08 | 1.13 | 0.66 | 2.88 | 1.50 |
| 876 | 245.7 | 35.303 | 0.08 | 0.33 | 0.39 | 0.26 | 0.23 | 0.16 | 4.73 | 2.22 | 1.52 | 3.86 | 2.72 |
| 915 | 266.4 | 35.843 | 0.05 | 0.24 | 0.29 | 0.13 | 0.18 | 0.12 | 6.11 | 3.11 | 3.08 | 6.37 | 3.57 |
| 955 | 284.9 | 36.868 | 0.01 | 0.09 | 0.12 | 0.05 | 0.07 | 0.04 | 6.92 | 5.18 | 5.26 | 5.86 | 5.53 |
| 995 | 298.2 | 37.517 | 0.02 | 0.04 | 0.07 | 0.03 | 0.04 | 0.03 | 7.96 | 7.86 | 6.24 | 4.97 | 7.15 |
| 1035 | 314.1 | 38.090 | 0.00 | 0.00 | 0.02 | 0.02 | 0.02 | 0.01 | 10.65 | 14.66 | 10.06 | 7.66 | 8.93 |
| 1074 | 325.4 | 38.472 | -0.01 | 0.00 | 0.03 | 0.02 | -0.01 | 0.00 | 12.90 | 18.95 | 8.53 | 7.83 | 11.61 |
| 1114 | 336.5 | 39.202 | 0.00 | 0.00 | -0.02 | 0.01 | 0.01 | 0.00 | 14.45 | 14.07 | 12.54 | 11.67 | 12.10 |

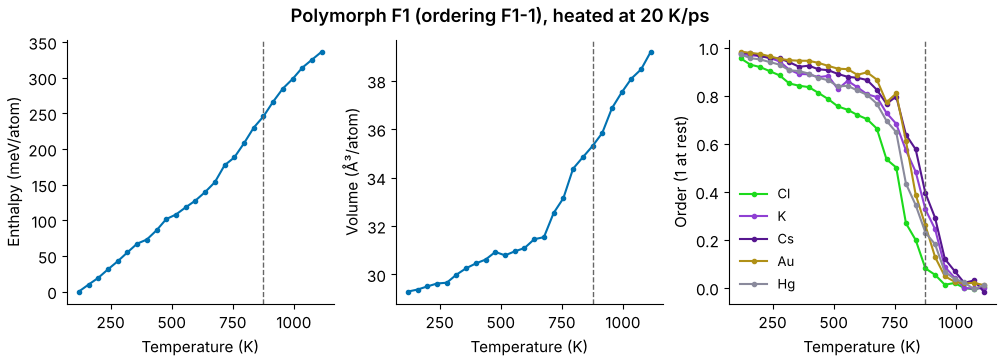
The enthalpy (from the first point), volume and each element's order as polymorph F1 (ordering F1-1) is heated at 20 K/ps in the learned potential. The dashed line, at 876 K, is where the order's mean over the atoms falls under 0.25 for good.

Heated at 20 K/ps, the crystal lost its order at about 876 K and flowed from there. A perfect crystal with no surface superheats at this rate, so it would melt below where it flowed.

Another run, with the order's mean over the atoms, and the least move among the elements:

| T (K) | Enthalpy (meV/atom) | V (Å³/atom) | Mean order | Move |
| --- | --- | --- | --- | --- |
| 120 | 0.0 | 29.198 | 0.96 | 0.00 |
| 160 | 9.8 | 29.316 | 0.95 | 0.00 |
| 199 | 21.3 | 29.612 | 0.93 | 0.01 |
| 239 | 30.5 | 29.698 | 0.92 | 0.01 |
| 279 | 42.4 | 29.769 | 0.91 | 0.01 |
| 319 | 53.5 | 30.038 | 0.88 | 0.02 |
| 358 | 63.0 | 30.232 | 0.87 | 0.02 |
| 398 | 74.7 | 30.264 | 0.87 | 0.02 |
| 438 | 90.0 | 30.696 | 0.84 | 0.04 |
| 478 | 100.9 | 30.736 | 0.81 | 0.05 |
| 518 | 111.8 | 30.877 | 0.80 | 0.07 |
| 557 | 119.6 | 30.971 | 0.79 | 0.08 |
| 597 | 136.9 | 31.701 | 0.73 | 0.09 |
| 637 | 147.9 | 31.909 | 0.69 | 0.12 |
| 677 | 159.5 | 32.286 | 0.69 | 0.14 |
| 716 | 175.2 | 32.774 | 0.59 | 0.19 |
| 756 | 195.2 | 33.206 | 0.52 | 0.34 |
| 796 | 201.3 | 33.138 | 0.49 | 0.37 |
| 836 | 225.6 | 33.942 | 0.33 | 1.23 |
| 876 | 249.9 | 34.949 | 0.19 | 1.75 |
| 915 | 265.7 | 36.077 | 0.08 | 3.50 |
| 955 | 292.9 | 37.069 | 0.04 | 5.44 |
| 995 | 305.3 | 38.062 | 0.02 | 4.84 |
| 1035 | 329.2 | 39.818 | 0.00 | 10.11 |
| 1074 | 344.4 | 40.186 | 0.00 | 9.29 |

Another run, with the order's mean over the atoms, and the least move among the elements:

| T (K) | Enthalpy (meV/atom) | V (Å³/atom) | Mean order | Move |
| --- | --- | --- | --- | --- |
| 120 | 0.0 | 29.198 | 0.95 | 0.00 |
| 160 | 9.0 | 29.267 | 0.95 | 0.00 |
| 199 | 19.4 | 29.453 | 0.94 | 0.01 |
| 239 | 32.7 | 29.824 | 0.92 | 0.01 |
| 279 | 42.0 | 30.118 | 0.90 | 0.02 |
| 319 | 48.9 | 29.976 | 0.88 | 0.02 |
| 358 | 62.0 | 30.264 | 0.86 | 0.03 |
| 398 | 72.2 | 30.301 | 0.85 | 0.03 |
| 438 | 82.5 | 30.217 | 0.83 | 0.05 |
| 478 | 100.3 | 30.718 | 0.83 | 0.04 |
| 518 | 106.1 | 30.698 | 0.79 | 0.07 |
| 557 | 117.4 | 31.075 | 0.75 | 0.07 |
| 597 | 132.5 | 31.591 | 0.70 | 0.12 |
| 637 | 146.0 | 32.080 | 0.67 | 0.14 |
| 677 | 158.9 | 32.253 | 0.66 | 0.20 |
| 716 | 171.2 | 32.482 | 0.61 | 0.20 |
| 756 | 189.8 | 32.775 | 0.48 | 0.26 |
| 796 | 206.3 | 33.509 | 0.40 | 0.40 |
| 836 | 218.7 | 34.205 | 0.30 | 1.15 |
| 876 | 242.3 | 34.575 | 0.20 | 1.14 |
| 915 | 260.0 | 35.552 | 0.13 | 2.52 |
| 955 | 279.7 | 36.611 | 0.06 | 3.60 |
| 995 | 296.5 | 37.405 | 0.04 | 6.13 |
| 1035 | 327.2 | 38.340 | 0.01 | 6.95 |
| 1074 | 336.3 | 39.379 | -0.01 | 4.59 |
| 1114 | 345.4 | 40.780 | 0.01 | 8.44 |

Read in the same way, the runs give:

| Run | Order lost (K) | Flows (K) |
| --- | --- | --- |
| 1 | 876 | 876 |
| 2 | 876 | 876 |
| 3 | 876 | 915 |

Over 3 independent heating runs the order was lost at 876 ± 20 K. That error is the runs' scatter, and leaves out the potential's own. It is the standard error of the mean, or half the step between rows if that is larger.

#### The crystal beside its own melt

A second copy of the box was melted, and cooled to 680 K. That melt and the crystal were each followed there for 8 ps at zero pressure. The enthalpy is from the crystal at rest. Errors are from five blocks, and are doubled, since blocks so short are correlated.

|  | Enthalpy (meV/atom) | V (Å³/atom) |
| --- | --- | --- |
| Crystal | 209.7 ± 5.5 | 33.317 ± 0.151 |
| Melt | 243.4 ± 2.4 | 36.595 ± 0.382 |

So the heat of melting at that temperature is 243.4 − 209.7 = 34 ± 6 meV per atom, and the volume changes by 36.595/33.317 − 1 = 10%. A melt that is thick at that temperature may not have had time to settle, which those errors leave out.

A surface takes away the barrier to melting, so such a melt was stacked on a slab of the crystal 63.7 Å thick, cut across the c axis where that leaves the least dipole. That gave 1080 atoms, 100.8 Å long, with two interfaces of 357 Å². Copies settled for 4 ps at each temperature and then ran for 40 ps at zero pressure. Melting takes up heat and freezing gives it out, so the enthalpy shows which side grows. The table has it in meV per atom, from the mean of each run's first three values.

| Time (ps) | 530 K | 600 K | 670 K | 740 K | 800 K | 870 K |
| --- | --- | --- | --- | --- | --- | --- |
| 1 | 0.9 | 0.8 | -2.1 | -0.8 | -0.4 | -5.7 |
| 3 | -0.1 | -1.0 | 2.5 | -0.2 | 2.8 | 1.8 |
| 5 | -0.8 | 0.2 | -0.3 | 1.0 | -2.4 | 3.8 |
| 7 | -0.5 | 0.6 | 1.6 | 4.1 | 7.4 | 4.5 |
| 9 | -0.4 | 0.9 | 3.8 | 3.3 | 8.3 | 8.4 |
| 11 | -1.5 | -1.4 | 4.2 | 10.8 | 15.1 | 10.3 |
| 13 | -3.4 | 0.3 | 1.2 | 11.6 | 12.8 | 19.3 |
| 15 | -2.3 | 3.4 | 4.1 | 10.6 | 14.8 | 18.2 |
| 17 | -2.0 | 3.2 | 8.2 | 12.0 | 17.5 | 22.6 |
| 19 | -3.6 | 2.5 | 9.5 | 13.6 | 14.8 | 28.6 |
| 21 | -3.2 | 1.2 | 7.5 | 12.2 | 16.0 | 20.4 |
| 23 | -1.9 | 2.2 | 8.3 | 12.9 | 18.3 | 24.6 |
| 25 | -6.3 | 5.6 | 11.6 | 20.0 | 18.9 | 23.6 |
| 27 | -3.5 | 7.2 | 11.8 | 19.3 | 20.1 | 15.4 |
| 29 | -3.0 | 3.6 | 14.6 | 17.4 | 18.0 | 21.0 |
| 31 | -6.1 | 5.6 | 11.3 | 15.8 | 20.8 | 20.9 |
| 33 | -4.8 | 6.0 | 14.6 | 16.5 | 24.8 | 24.1 |
| 35 | -6.6 | 9.7 | 15.5 | 19.9 | 20.1 | 20.2 |
| 37 | -10.4 | 4.4 | 19.9 | 18.2 | 25.1 | 19.9 |
| 39 | -7.3 | 6.6 | 17.1 | 17.1 | 26.3 | 21.4 |

The mean of the last three values, over the heat of melting of 34 meV per atom, is the run's rise, which is about the share of the box that melted between those times. It misses what melted sooner, so it can be small in a hot run whose slab has gone. Its error is from the scatter between successive values, taken 1.6 times since they are correlated. The table also gives the share of each element's atoms in the slab that ended within 1.5 Å of where they began, and the share of the melt's atoms within 0.7 Å of the crystal's lattice, carried on beyond its faces, at the start and at the end. A run melts if its rise is over 6% and over twice its error. If instead no element kept 30% of its places, its slab counts as gone, by melting while it settled, provided that a colder run melted. Otherwise it has only left its places, as sliding would do too. It grows if half the melt ends on the lattice, or if the enthalpy fell by 6% and the share on the lattice rose by 10 points, since a cold melt also gives out heat by relaxing.

| T (K) | Rise (%) | Cl kept (%) | K kept (%) | Cs kept (%) | Au kept (%) | Hg kept (%) | Melt on the lattice (%) | Verdict |
| --- | --- | --- | --- | --- | --- | --- | --- | --- |
| 530 | -24 ± 5 | 73 | 88 | 81 | 66 | 82 | 1 to 1 | steady |
| 600 | 21 ± 6 | 35 | 55 | 58 | 19 | 48 | 3 to 3 | melts |
| 670 | 52 ± 7 | 7 | 20 | 21 | 3 | 12 | 2 to 1 | melts |
| 740 | 55 ± 7 | 1 | 3 | 12 | 3 | 3 | 3 to 1 | melts |
| 800 | 71 ± 10 | 0 | 3 | 0 | 0 | 1 | 2 to 1 | melts |
| 870 | 61 ± 12 | 0 | 0 | 2 | 0 | 1 | 1 to 1 | melts |

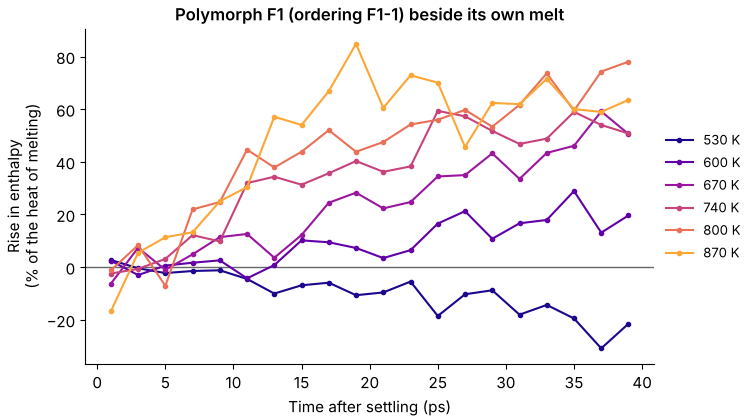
The enthalpy of a box of polymorph F1 (ordering F1-1) and its melt against time, at 6 temperatures, from each run's start and as a share of the heat of melting. A rising line is melting, and a falling one is growth or a relaxing melt. A level line is a slab that neither melts nor grows, or one that has already gone.

Beside its own melt it melted from 600 K, and at 530 K did not clearly melt in 40 ps. It was never seen to grow, so the melting point may be well below 600 K, and below runs in which the slab stood. A complex crystal grows far more slowly than it melts, and a slab this thin can melt a little below the bulk. This is melting to a liquid of the same composition, and a real sample may first split into other compounds, which takes longer than any of these runs.

#### Runs at fixed temperatures

Independent runs began from the crystal at rest. Each settled for 10 ps and was measured for 20 ps at zero pressure, and then ran for 20 ps in its mean cell with a weak thermostat, so that the vibrations are undisturbed. The temperatures were chosen from the runs above. The enthalpy is measured from the crystal at rest, and errors are from five blocks.

| T set (K) | T found (K) | Enthalpy (meV/atom) | V (Å³/atom) | a (Å) | b (Å) | c (Å) | α (°) | β (°) | γ (°) |
| --- | --- | --- | --- | --- | --- | --- | --- | --- | --- |
| 300 | 300 | 80.8 ± 0.4 | 30.134 ± 0.082 | 9.282 ± 0.021 | 9.483 ± 0.009 | 16.012 ± 0.027 | 102.16 ± 0.21 | 98.79 ± 0.13 | 93.08 ± 0.21 |
| 350 | 350 | 95.1 ± 0.3 | 30.377 ± 0.064 | 9.338 ± 0.017 | 9.432 ± 0.016 | 16.067 ± 0.031 | 100.93 ± 0.29 | 99.02 ± 0.14 | 93.09 ± 0.14 |
| 425 | 427 | 116.2 ± 1.2 | 30.749 ± 0.075 | 9.352 ± 0.012 | 9.578 ± 0.023 | 15.969 ± 0.021 | 101.07 ± 0.19 | 98.57 ± 0.15 | 92.78 ± 0.15 |
| 500 | 508 | 140.2 ± 0.6 | 31.177 ± 0.034 | 9.333 ± 0.007 | 9.629 ± 0.027 | 16.198 ± 0.030 | 101.91 ± 0.20 | 98.41 ± 0.26 | 93.26 ± 0.24 |
| 550 | 550 | 154.6 ± 0.9 | 31.771 ± 0.046 | 9.426 ± 0.024 | 9.705 ± 0.040 | 16.252 ± 0.055 | 101.81 ± 0.18 | 99.49 ± 0.16 | 92.88 ± 0.15 |

A run that is still changing shows a drift. These are successive tenths of each measured stretch, as the enthalpy in meV per atom and V in Å³ per atom.

| Tenth | 300 K | 350 K | 425 K | 500 K | 550 K |
| --- | --- | --- | --- | --- | --- |
| 1 | 79.7, 30.253 | 95.3, 30.203 | 116.5, 30.439 | 140.2, 31.243 | 150.8, 31.732 |
| 2 | 80.0, 30.300 | 95.5, 30.543 | 113.9, 30.726 | 137.1, 31.020 | 154.5, 31.672 |
| 3 | 80.2, 30.256 | 94.9, 30.612 | 115.4, 30.926 | 142.6, 31.328 | 153.9, 31.827 |
| 4 | 81.8, 30.434 | 93.5, 30.387 | 115.6, 30.914 | 139.1, 31.221 | 157.9, 31.898 |
| 5 | 81.2, 30.143 | 92.6, 30.330 | 112.1, 30.793 | 137.9, 31.040 | 155.1, 31.517 |
| 6 | 79.8, 30.119 | 96.9, 30.152 | 116.5, 30.840 | 139.4, 31.126 | 155.2, 31.751 |
| 7 | 78.2, 29.828 | 97.2, 30.271 | 122.4, 30.860 | 138.9, 31.056 | 157.9, 31.750 |
| 8 | 82.6, 29.964 | 95.1, 30.187 | 119.4, 30.880 | 143.4, 31.390 | 156.3, 31.824 |
| 9 | 83.8, 29.985 | 95.3, 30.521 | 114.5, 30.658 | 144.4, 31.327 | 154.5, 31.826 |
| 10 | 80.6, 30.060 | 94.6, 30.562 | 116.2, 30.458 | 138.7, 31.023 | 150.1, 31.917 |

Straight lines were put through the runs at 300, 350, 425, 500 and 550 K. They take the two coldest runs, and further ones for as long as the framework stands, no element diffuses and the relaxed frame stays within 3 meV per atom of the coldest's (below). A line's slope is Σ (T − T̄) y / Σ (T − T̄)², where T is the temperature found and Σ (T − T̄)² = 43748 K². With y = ln V, the volume's expansion is 8.646/43748 = 198 ± 23 × 10⁻⁶/K. The same for a, b and c gives 43 ± 18, 103 ± 22 and 57 ± 25 × 10⁻⁶/K. With y the enthalpy in meV, the heat capacity is 12789/43748 = 0.2923 meV/K per atom, or 3.39 ± 0.06 k. The errors are from the blocks' errors, or from the points' scatter about the line where that is larger. These are means over that range with classical nuclei, and a classical harmonic crystal has exactly 3 k.

#### Whether it survives

The last frame of each run was relaxed at 0 K, cell and all. A crystal that only vibrated returns to its starting energy, one that gathered defects ends above it, and an end below it is a lower structure or distortion that this box can hold. The framework counts as standing if the order's mean over the atoms is over 0.2 and some element's is over 0.3.

| T (K) | Cl order | K order | Cs order | Au order | Hg order | Mean order | Relaxed energy (meV/atom) | Relaxed V (Å³/atom) | Atoms off their sites |
| --- | --- | --- | --- | --- | --- | --- | --- | --- | --- |
| 300 | 0.85 | 0.92 | 0.95 | 0.94 | 0.90 | 0.88 | 0.2 | 28.871 | 3 K |
| 350 | 0.84 | 0.90 | 0.94 | 0.94 | 0.88 | 0.86 | 0.1 | 28.867 | 4 K |
| 425 | 0.79 | 0.86 | 0.91 | 0.93 | 0.86 | 0.83 | 0.1 | 28.861 | 5 K |
| 500 | 0.74 | 0.84 | 0.88 | 0.89 | 0.83 | 0.78 | 0.2 | 28.867 | 4 K |
| 550 | 0.66 | 0.83 | 0.87 | 0.74 | 0.77 | 0.72 | 0.5 | 28.983 | 7 Cl, 6 K, 4 Au, 4 Hg |

The framework stood for 50 ps at 300, 350, 425, 500 and 550 K. That from 550 K ended level with the starting structure, with 21 atoms more than 0.7 Å from any starting site of their element, and 300, 350, 425 and 500 K gave such a state too. Cl changed place at 550 K without travelling far, whether by hops, by groups that turn or by a part that slid. Most Au atoms were at some time over 1 Å from their first site at 550 K, though no D was resolved. Wide swings, groups that turn or tilt, and a few hops can each do that.

#### Thermal motion

The atoms' paths were followed over the last 40 ps of each run.

The mean squared displacement of Cl, in Å²:

| Time (ps) | 300 K | 350 K | 425 K | 500 K | 550 K |
| --- | --- | --- | --- | --- | --- |
| 0.05 | 0.043 | 0.051 | 0.063 | 0.074 | 0.080 |
| 0.10 | 0.116 | 0.140 | 0.170 | 0.201 | 0.218 |
| 0.15 | 0.183 | 0.222 | 0.270 | 0.323 | 0.354 |
| 0.26 | 0.241 | 0.299 | 0.360 | 0.449 | 0.497 |
| 0.46 | 0.327 | 0.411 | 0.490 | 0.634 | 0.709 |
| 0.77 | 0.383 | 0.488 | 0.576 | 0.784 | 0.900 |
| 1.33 | 0.385 | 0.485 | 0.581 | 0.851 | 1.030 |
| 2.29 | 0.339 | 0.425 | 0.523 | 0.815 | 1.019 |
| 3.98 | 0.334 | 0.431 | 0.515 | 0.811 | 1.040 |
| 6.02 | 0.340 | 0.444 | 0.535 | 0.859 | 1.063 |
| 8.01 | 0.346 | 0.449 | 0.532 | 0.825 | 1.104 |
| 10.00 | 0.345 | 0.431 | 0.528 | 0.838 | 1.158 |
| 11.98 | 0.346 | 0.449 | 0.511 | 0.808 | 1.166 |
| 13.97 | 0.363 | 0.430 | 0.546 | 0.869 | 1.169 |
| 16.01 | 0.323 | 0.457 | 0.540 | 0.848 | 1.249 |

The mean squared displacement of K, in Å²:

| Time (ps) | 300 K | 350 K | 425 K | 500 K | 550 K |
| --- | --- | --- | --- | --- | --- |
| 0.05 | 0.046 | 0.054 | 0.067 | 0.079 | 0.084 |
| 0.10 | 0.146 | 0.174 | 0.213 | 0.255 | 0.273 |
| 0.15 | 0.236 | 0.285 | 0.350 | 0.426 | 0.460 |
| 0.26 | 0.306 | 0.387 | 0.478 | 0.606 | 0.664 |
| 0.46 | 0.337 | 0.436 | 0.528 | 0.691 | 0.757 |
| 0.77 | 0.415 | 0.526 | 0.647 | 0.798 | 0.867 |
| 1.33 | 0.484 | 0.588 | 0.710 | 0.849 | 0.937 |
| 2.29 | 0.511 | 0.578 | 0.739 | 0.823 | 0.947 |
| 3.98 | 0.524 | 0.580 | 0.755 | 0.799 | 0.961 |
| 6.02 | 0.524 | 0.581 | 0.674 | 0.787 | 0.973 |
| 8.01 | 0.510 | 0.582 | 0.701 | 0.853 | 0.960 |
| 10.00 | 0.516 | 0.605 | 0.772 | 0.790 | 0.963 |
| 11.98 | 0.499 | 0.593 | 0.712 | 0.819 | 1.029 |
| 13.97 | 0.483 | 0.594 | 0.719 | 0.816 | 0.990 |
| 16.01 | 0.470 | 0.563 | 0.740 | 0.844 | 0.898 |

The mean squared displacement of Cs, in Å²:

| Time (ps) | 300 K | 350 K | 425 K | 500 K | 550 K |
| --- | --- | --- | --- | --- | --- |
| 0.05 | 0.014 | 0.017 | 0.020 | 0.025 | 0.027 |
| 0.10 | 0.050 | 0.063 | 0.075 | 0.091 | 0.097 |
| 0.15 | 0.100 | 0.125 | 0.149 | 0.182 | 0.194 |
| 0.26 | 0.203 | 0.256 | 0.305 | 0.378 | 0.406 |
| 0.46 | 0.317 | 0.398 | 0.482 | 0.613 | 0.667 |
| 0.77 | 0.319 | 0.401 | 0.481 | 0.636 | 0.698 |
| 1.33 | 0.300 | 0.380 | 0.431 | 0.641 | 0.692 |
| 2.29 | 0.268 | 0.341 | 0.424 | 0.592 | 0.685 |
| 3.98 | 0.276 | 0.354 | 0.427 | 0.594 | 0.663 |
| 6.02 | 0.279 | 0.357 | 0.435 | 0.630 | 0.690 |
| 8.01 | 0.288 | 0.363 | 0.447 | 0.563 | 0.672 |
| 10.00 | 0.271 | 0.336 | 0.424 | 0.615 | 0.688 |
| 11.98 | 0.265 | 0.375 | 0.397 | 0.556 | 0.704 |
| 13.97 | 0.279 | 0.348 | 0.443 | 0.611 | 0.675 |
| 16.01 | 0.268 | 0.341 | 0.434 | 0.573 | 0.712 |

The mean squared displacement of Au, in Å²:

| Time (ps) | 300 K | 350 K | 425 K | 500 K | 550 K |
| --- | --- | --- | --- | --- | --- |
| 0.05 | 0.009 | 0.011 | 0.014 | 0.016 | 0.017 |
| 0.10 | 0.033 | 0.041 | 0.048 | 0.058 | 0.062 |
| 0.15 | 0.068 | 0.085 | 0.099 | 0.119 | 0.126 |
| 0.26 | 0.152 | 0.191 | 0.221 | 0.265 | 0.282 |
| 0.46 | 0.309 | 0.391 | 0.445 | 0.545 | 0.586 |
| 0.77 | 0.416 | 0.516 | 0.605 | 0.772 | 0.867 |
| 1.33 | 0.384 | 0.472 | 0.602 | 0.847 | 1.064 |
| 2.29 | 0.304 | 0.359 | 0.458 | 0.757 | 0.990 |
| 3.98 | 0.300 | 0.391 | 0.484 | 0.739 | 1.068 |
| 6.02 | 0.315 | 0.433 | 0.499 | 0.796 | 1.102 |
| 8.01 | 0.316 | 0.419 | 0.507 | 0.722 | 1.210 |
| 10.00 | 0.330 | 0.375 | 0.497 | 0.802 | 1.306 |
| 11.98 | 0.346 | 0.410 | 0.490 | 0.765 | 1.226 |
| 13.97 | 0.361 | 0.379 | 0.557 | 0.814 | 1.245 |
| 16.01 | 0.324 | 0.442 | 0.472 | 0.715 | 1.461 |

The mean squared displacement of Hg, in Å²:

| Time (ps) | 300 K | 350 K | 425 K | 500 K | 550 K |
| --- | --- | --- | --- | --- | --- |
| 0.05 | 0.009 | 0.011 | 0.013 | 0.016 | 0.017 |
| 0.10 | 0.033 | 0.041 | 0.048 | 0.058 | 0.062 |
| 0.15 | 0.069 | 0.085 | 0.100 | 0.120 | 0.128 |
| 0.26 | 0.154 | 0.191 | 0.226 | 0.273 | 0.292 |
| 0.46 | 0.296 | 0.370 | 0.440 | 0.542 | 0.591 |
| 0.77 | 0.359 | 0.447 | 0.527 | 0.685 | 0.773 |
| 1.33 | 0.372 | 0.449 | 0.523 | 0.730 | 0.836 |
| 2.29 | 0.310 | 0.379 | 0.462 | 0.661 | 0.803 |
| 3.98 | 0.301 | 0.376 | 0.447 | 0.640 | 0.799 |
| 6.02 | 0.311 | 0.400 | 0.464 | 0.675 | 0.799 |
| 8.01 | 0.317 | 0.400 | 0.465 | 0.659 | 0.809 |
| 10.00 | 0.319 | 0.396 | 0.466 | 0.657 | 0.853 |
| 11.98 | 0.303 | 0.410 | 0.445 | 0.635 | 0.857 |
| 13.97 | 0.322 | 0.396 | 0.453 | 0.673 | 0.814 |
| 16.01 | 0.288 | 0.393 | 0.468 | 0.661 | 0.832 |

U is the variance of an atom's position along one direction, for the atoms that kept to one site, with their mean position over each picosecond within 1 Å of it, and B = 8π²U is the thermal factor that diffraction would measure. Their errors are from the scatter among copies of one site, and from how far the run was off its temperature, and are doubled, since the copies don't move independently. The counts and the furthest move compare an atom's mean position in the last picosecond with that in the first, so they leave out vibration and fast turning. D is a sixth of the slope of the mean squared displacement, between a tenth and four tenths of the run. It is resolved if it's over three times its error, from resampling the atoms, and ten atoms went beyond 2 Å, or if it's over twice its error and five went beyond 6 Å. The element then diffuses if two went beyond 6 Å, and otherwise D is an upper limit. Short of that, it changes place if any atom went beyond 2 Å, and strays if over a quarter of its atoms didn't keep to one site. Otherwise it vibrates, off its site if half its atoms ended over 0.5 Å from any.

| T (K) | Element | Atoms | Kept one site | Median from a site (Å) | U (Å²) | B (Å²) | Over 2 Å | Over 6 Å | Furthest (Å) | D (cm²/s) | Verdict |
| --- | --- | --- | --- | --- | --- | --- | --- | --- | --- | --- | --- |
| 300 | Cl | 216 | 212 | 0.20 | 0.0565 ± 0.0008 | 4.46 ± 0.06 | 0 | 0 | 1.5 | not resolved | vibrates |
| 300 | K | 32 | 24 | 0.21 | 0.0466 ± 0.0008 | 3.68 ± 0.07 | 0 | 0 | 1.5 | not resolved | vibrates |
| 300 | Cs | 24 | 24 | 0.17 | 0.0464 ± 0.0021 | 3.66 ± 0.16 | 0 | 0 | 0.8 | not resolved | vibrates |
| 300 | Au | 16 | 16 | 0.19 | 0.0538 ± 0.0033 | 4.25 ± 0.26 | 0 | 0 | 0.6 | not resolved | vibrates |
| 300 | Hg | 72 | 72 | 0.20 | 0.0518 ± 0.0015 | 4.09 ± 0.12 | 0 | 0 | 1.3 | not resolved | vibrates |
| 350 | Cl | 216 | 202 | 0.20 | 0.0707 ± 0.0012 | 5.58 ± 0.09 | 0 | 0 | 0.8 | not resolved | vibrates |
| 350 | K | 32 | 24 | 0.20 | 0.0609 ± 0.0012 | 4.81 ± 0.09 | 0 | 0 | 1.5 | not resolved | vibrates |
| 350 | Cs | 24 | 24 | 0.22 | 0.0585 ± 0.0020 | 4.62 ± 0.16 | 0 | 0 | 0.5 | not resolved | vibrates |
| 350 | Au | 16 | 16 | 0.19 | 0.0667 ± 0.0039 | 5.27 ± 0.31 | 0 | 0 | 0.6 | not resolved | vibrates |
| 350 | Hg | 72 | 65 | 0.20 | 0.0626 ± 0.0018 | 4.94 ± 0.14 | 0 | 0 | 0.8 | not resolved | vibrates |
| 425 | Cl | 216 | 190 | 0.22 | 0.0835 ± 0.0015 | 6.59 ± 0.12 | 0 | 0 | 1.4 | not resolved | vibrates |
| 425 | K | 32 | 24 | 0.23 | 0.0768 ± 0.0020 | 6.07 ± 0.16 | 0 | 0 | 1.7 | not resolved | vibrates |
| 425 | Cs | 24 | 24 | 0.18 | 0.0700 ± 0.0024 | 5.53 ± 0.19 | 0 | 0 | 1.0 | not resolved | vibrates |
| 425 | Au | 16 | 15 | 0.18 | 0.0817 ± 0.0061 | 6.45 ± 0.48 | 0 | 0 | 0.6 | not resolved | vibrates |
| 425 | Hg | 72 | 68 | 0.22 | 0.0745 ± 0.0022 | 5.88 ± 0.18 | 0 | 0 | 1.1 | not resolved | vibrates |
| 500 | Cl | 216 | 128 | 0.25 | 0.1101 ± 0.0043 | 8.70 ± 0.34 | 0 | 0 | 1.4 | not resolved | strays |
| 500 | K | 32 | 24 | 0.27 | 0.1034 ± 0.0047 | 8.16 ± 0.37 | 0 | 0 | 1.7 | not resolved | vibrates |
| 500 | Cs | 24 | 22 | 0.26 | 0.0978 ± 0.0058 | 7.73 ± 0.46 | 0 | 0 | 0.7 | not resolved | vibrates |
| 500 | Au | 16 | 12 | 0.32 | 0.1161 ± 0.0104 | 9.17 ± 0.82 | 0 | 0 | 1.0 | not resolved | vibrates |
| 500 | Hg | 72 | 53 | 0.29 | 0.0966 ± 0.0045 | 7.63 ± 0.35 | 0 | 0 | 1.4 | not resolved | strays |
| 550 | Cl | 216 | 74 | 0.37 | 0.1161 ± 0.0026 | 9.17 ± 0.21 | 13 | 0 | 4.8 | at most 2.68e-7 ± 6.59e-8 | changes place |
| 550 | K | 32 | 23 | 0.30 | 0.1228 ± 0.0050 | 9.70 ± 0.40 | 0 | 0 | 1.1 | not resolved | strays |
| 550 | Cs | 24 | 23 | 0.28 | 0.1113 ± 0.0059 | 8.79 ± 0.47 | 0 | 0 | 1.0 | not resolved | vibrates |
| 550 | Au | 16 | 4 | 0.58 | 0.1394 ± 0.0084 | 11.00 ± 0.67 | 2 | 0 | 3.3 | not resolved | changes place |
| 550 | Hg | 72 | 40 | 0.43 | 0.1101 ± 0.0037 | 8.69 ± 0.29 | 1 | 0 | 2.0 | not resolved | changes place |

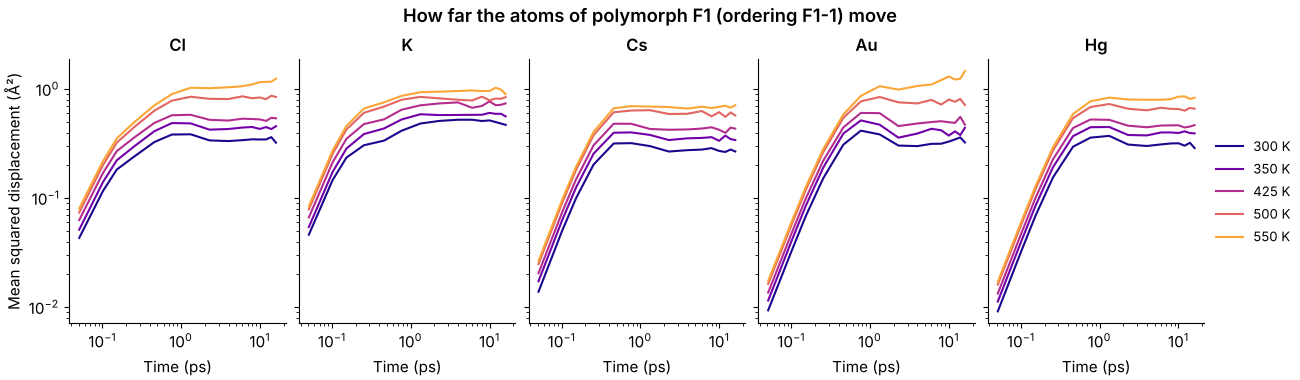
Each element's mean squared displacement against time in polymorph F1 (ordering F1-1), with no defects put in. A level line is bounded motion, such as vibration or a group's turning, and one that keeps rising is hopping, diffusion or the sliding of layers or chains.

#### Radial distributions

g(r) is the density of one element's atoms at a distance r from another's, over their mean density. It was gathered in the mean cell in steps of 0.05 Å, and is printed in steps of 0.1 Å from the first that isn't empty.

At 300 K:

| r (Å) | Cl–Cl | Cl–K | Cl–Cs | Cl–Au | Cl–Hg | K–K | K–Cs | K–Au | K–Hg | Cs–Cs | Cs–Au | Cs–Hg | Au–Au | Au–Hg | Hg–Hg |
| --- | --- | --- | --- | --- | --- | --- | --- | --- | --- | --- | --- | --- | --- | --- | --- |
| 2.15 | 0 | 0 | 0 | 0.54 | 0.13 | 0 | 0 | 0 | 0 | 0 | 0 | 0 | 0 | 0 | 0 |
| 2.25 | 0 | 0 | 0 | 9.58 | 5.23 | 0 | 0 | 0 | 0 | 0 | 0 | 0 | 0 | 0 | 0 |
| 2.35 | 0 | 0 | 0 | 5.03 | 8.19 | 0 | 0 | 0 | 0 | 0 | 0 | 0 | 0 | 0 | 0 |
| 2.45 | 0 | 0 | 0 | 0.18 | 1.25 | 0 | 0 | 0 | 0 | 0 | 0 | 0 | 0 | 0 | 0 |
| 2.55 | 0 | 0 | 0 | 0.01 | 0.29 | 0 | 0 | 0 | 0 | 0 | 0 | 0 | 0 | 0 | 0 |
| 2.65 | 0 | 0 | 0 | 0 | 0.85 | 0 | 0 | 0 | 0 | 0 | 0 | 0 | 0 | 0 | 0 |
| 2.75 | 0 | 0.04 | 0 | 0 | 1.55 | 0 | 0 | 0 | 0 | 0 | 0 | 0 | 0 | 0.04 | 0 |
| 2.85 | 0 | 0.43 | 0 | 0 | 1.83 | 0 | 0 | 0 | 0 | 0 | 0 | 0 | 0 | 0.54 | 0 |
| 2.95 | 0.01 | 2.06 | 0 | 0.01 | 1.73 | 0 | 0 | 0 | 0 | 0 | 0 | 0 | 0 | 2.05 | 0 |
| 3.05 | 0.05 | 3.87 | 0.06 | 0.04 | 1.57 | 0 | 0 | 0 | 0 | 0 | 0 | 0 | 0 | 3.59 | 0 |
| 3.15 | 0.15 | 5.18 | 0.57 | 0.15 | 1.36 | 0 | 0 | 0.10 | 0 | 0 | 0 | 0 | 0 | 4.57 | 0 |
| 3.25 | 0.38 | 5.23 | 2.04 | 0.32 | 1.06 | 0 | 0 | 0.23 | 0 | 0 | 0 | 0 | 0 | 3.64 | 0.01 |
| 3.35 | 0.71 | 4.15 | 4.06 | 0.60 | 0.78 | 0 | 0 | 0.85 | 0 | 0 | 0.04 | 0 | 0 | 3.41 | 0.06 |
| 3.45 | 1.16 | 2.90 | 5.30 | 0.86 | 0.73 | 0 | 0 | 1.99 | 0 | 0 | 0.27 | 0 | 0 | 2.33 | 0.29 |
| 3.55 | 1.84 | 1.87 | 5.24 | 1.32 | 0.60 | 0 | 0 | 3.16 | 0.01 | 0 | 0.95 | 0 | 0 | 1.38 | 0.53 |
| 3.65 | 2.60 | 1.39 | 4.11 | 1.42 | 0.57 | 0 | 0 | 3.48 | 0.01 | 0 | 1.99 | 0 | 0 | 0.76 | 1.16 |
| 3.75 | 2.94 | 0.82 | 2.94 | 1.56 | 0.58 | 0 | 0 | 4.35 | 0.02 | 0 | 1.73 | 0 | 0 | 0.26 | 1.67 |
| 3.85 | 2.95 | 0.57 | 2.21 | 1.61 | 0.61 | 0 | 0 | 4.65 | 0.07 | 0 | 2.01 | 0.01 | 0 | 0.23 | 2.22 |
| 3.95 | 2.50 | 0.51 | 1.65 | 1.73 | 0.66 | 0 | 0 | 3.08 | 0.17 | 0 | 2.06 | 0.03 | 0 | 0.22 | 2.50 |
| 4.05 | 1.99 | 0.38 | 1.16 | 1.34 | 0.72 | 0 | 0 | 2.35 | 0.59 | 0 | 1.40 | 0.14 | 0 | 0.49 | 2.59 |
| 4.15 | 1.53 | 0.39 | 0.93 | 1.39 | 0.70 | 0 | 0 | 1.78 | 1.16 | 0 | 0.77 | 0.29 | 0 | 0.63 | 2.31 |
| 4.25 | 1.20 | 0.37 | 0.72 | 1.04 | 0.74 | 0.10 | 0 | 0.76 | 2.12 | 0 | 0.54 | 0.70 | 0 | 0.91 | 2.02 |
| 4.35 | 0.99 | 0.38 | 0.57 | 0.98 | 0.86 | 0.25 | 0.06 | 0.53 | 3.21 | 0 | 0.15 | 1.39 | 0 | 1.42 | 1.59 |
| 4.45 | 0.98 | 0.34 | 0.43 | 0.85 | 0.90 | 0.49 | 0.06 | 0.33 | 3.54 | 0.06 | 0.09 | 2.55 | 0 | 1.82 | 1.16 |
| 4.55 | 1.33 | 0.35 | 0.37 | 0.72 | 1.00 | 0.38 | 0.15 | 0.12 | 3.91 | 0.06 | 0.02 | 3.62 | 0 | 1.81 | 0.80 |
| 4.65 | 1.15 | 0.35 | 0.29 | 0.53 | 1.06 | 0.72 | 0.38 | 0.02 | 3.88 | 0.14 | 0.02 | 4.89 | 0 | 1.95 | 0.53 |
| 4.75 | 0.72 | 0.37 | 0.24 | 0.37 | 1.04 | 0.84 | 0.68 | 0.05 | 3.29 | 0.24 | 0 | 5.54 | 0 | 1.84 | 0.57 |
| 4.85 | 0.52 | 0.39 | 0.17 | 0.33 | 1.04 | 0.80 | 0.85 | 0 | 2.91 | 0.44 | 0 | 5.42 | 0 | 1.69 | 0.46 |
| 4.95 | 0.46 | 0.40 | 0.20 | 0.35 | 0.95 | 1.00 | 1.28 | 0 | 2.43 | 0.65 | 0 | 4.39 | 0 | 1.58 | 0.49 |
| 5.05 | 0.43 | 0.41 | 0.19 | 0.37 | 0.83 | 1.33 | 1.79 | 0 | 1.87 | 0.98 | 0 | 3.45 | 0 | 1.32 | 0.46 |
| 5.15 | 0.41 | 0.50 | 0.17 | 0.58 | 0.80 | 1.58 | 1.93 | 0 | 1.54 | 1.15 | 0 | 2.28 | 0 | 1.05 | 0.42 |
| 5.25 | 0.38 | 0.57 | 0.18 | 0.95 | 0.77 | 1.87 | 2.55 | 0 | 1.15 | 1.58 | 0 | 1.47 | 0 | 1.08 | 0.39 |
| 5.35 | 0.37 | 0.76 | 0.22 | 1.31 | 0.86 | 2.40 | 2.58 | 0.05 | 0.75 | 1.71 | 0.02 | 0.83 | 0 | 0.80 | 0.39 |
| 5.45 | 0.43 | 0.82 | 0.28 | 1.71 | 0.93 | 2.91 | 3.20 | 0.07 | 0.58 | 2.41 | 0.08 | 0.54 | 0 | 0.58 | 0.51 |
| 5.55 | 0.50 | 0.91 | 0.35 | 2.24 | 1.02 | 2.73 | 3.70 | 0.14 | 0.57 | 2.33 | 0.25 | 0.44 | 0 | 0.38 | 0.66 |
| 5.65 | 0.62 | 0.99 | 0.46 | 2.31 | 0.95 | 2.02 | 3.88 | 0.22 | 0.61 | 2.87 | 0.62 | 0.42 | 0 | 0.37 | 0.85 |
| 5.75 | 0.80 | 0.93 | 0.56 | 2.31 | 0.82 | 2.01 | 3.35 | 0.56 | 0.85 | 2.30 | 0.82 | 0.48 | 0 | 0.27 | 0.93 |
| 5.85 | 1.00 | 0.92 | 0.69 | 2.22 | 0.72 | 1.74 | 3.05 | 0.83 | 0.85 | 2.18 | 0.83 | 0.46 | 0 | 0.17 | 1.02 |
| 5.95 | 1.18 | 0.79 | 0.80 | 2.05 | 0.69 | 1.38 | 2.42 | 1.37 | 1.01 | 1.75 | 1.36 | 0.50 | 0 | 0.12 | 1.01 |

At 350 K:

| r (Å) | Cl–Cl | Cl–K | Cl–Cs | Cl–Au | Cl–Hg | K–K | K–Cs | K–Au | K–Hg | Cs–Cs | Cs–Au | Cs–Hg | Au–Au | Au–Hg | Hg–Hg |
| --- | --- | --- | --- | --- | --- | --- | --- | --- | --- | --- | --- | --- | --- | --- | --- |
| 2.15 | 0 | 0 | 0 | 0.70 | 0.09 | 0 | 0 | 0 | 0 | 0 | 0 | 0 | 0 | 0 | 0 |
| 2.25 | 0 | 0 | 0 | 10.06 | 5.03 | 0 | 0 | 0 | 0 | 0 | 0 | 0 | 0 | 0 | 0 |
| 2.35 | 0 | 0 | 0 | 4.62 | 8.08 | 0 | 0 | 0 | 0 | 0 | 0 | 0 | 0 | 0 | 0 |
| 2.45 | 0 | 0 | 0 | 0.11 | 1.67 | 0 | 0 | 0 | 0 | 0 | 0 | 0 | 0 | 0 | 0 |
| 2.55 | 0 | 0 | 0 | 0.02 | 0.51 | 0 | 0 | 0 | 0 | 0 | 0 | 0 | 0 | 0 | 0 |
| 2.65 | 0 | 0 | 0 | 0 | 0.98 | 0 | 0 | 0 | 0 | 0 | 0 | 0 | 0 | 0 | 0 |
| 2.75 | 0 | 0.10 | 0 | 0 | 1.48 | 0 | 0 | 0 | 0 | 0 | 0 | 0 | 0 | 0.04 | 0 |
| 2.85 | 0 | 0.60 | 0 | 0.01 | 1.74 | 0 | 0 | 0 | 0 | 0 | 0 | 0 | 0 | 0.85 | 0 |
| 2.95 | 0.01 | 2.10 | 0 | 0.01 | 1.73 | 0 | 0 | 0 | 0 | 0 | 0 | 0 | 0 | 1.78 | 0 |
| 3.05 | 0.07 | 3.67 | 0.08 | 0.06 | 1.49 | 0 | 0 | 0 | 0 | 0 | 0 | 0 | 0 | 3.13 | 0 |
| 3.15 | 0.16 | 4.91 | 0.76 | 0.08 | 1.25 | 0 | 0 | 0.10 | 0 | 0 | 0 | 0 | 0 | 3.40 | 0.01 |
| 3.25 | 0.40 | 4.77 | 2.16 | 0.30 | 0.99 | 0 | 0 | 0.23 | 0 | 0 | 0.04 | 0 | 0 | 3.75 | 0.05 |
| 3.35 | 0.74 | 3.75 | 3.91 | 0.65 | 0.87 | 0 | 0 | 0.86 | 0 | 0 | 0.21 | 0 | 0 | 2.76 | 0.09 |
| 3.45 | 1.29 | 2.96 | 4.80 | 0.98 | 0.74 | 0 | 0 | 1.83 | 0 | 0 | 0.58 | 0 | 0 | 2.52 | 0.25 |
| 3.55 | 1.89 | 2.07 | 4.80 | 1.26 | 0.65 | 0 | 0 | 2.47 | 0 | 0 | 1.10 | 0 | 0 | 1.72 | 0.69 |
| 3.65 | 2.50 | 1.42 | 4.06 | 1.42 | 0.61 | 0 | 0 | 4.22 | 0 | 0 | 0.90 | 0 | 0 | 1.03 | 1.23 |
| 3.75 | 2.79 | 1.06 | 3.15 | 1.58 | 0.61 | 0.03 | 0 | 4.34 | 0.04 | 0 | 1.84 | 0 | 0 | 0.81 | 1.74 |
| 3.85 | 2.82 | 0.76 | 2.24 | 1.59 | 0.63 | 0 | 0 | 3.68 | 0.08 | 0 | 1.78 | 0.01 | 0 | 0.56 | 2.12 |
| 3.95 | 2.42 | 0.57 | 1.78 | 1.50 | 0.63 | 0.02 | 0 | 3.45 | 0.31 | 0 | 2.02 | 0.02 | 0 | 0.61 | 2.65 |
| 4.05 | 1.99 | 0.47 | 1.17 | 1.37 | 0.63 | 0.02 | 0.01 | 1.98 | 0.55 | 0 | 1.58 | 0.12 | 0 | 0.59 | 2.72 |
| 4.15 | 1.58 | 0.41 | 0.96 | 1.28 | 0.74 | 0.04 | 0.01 | 1.88 | 1.20 | 0 | 1.08 | 0.27 | 0 | 0.84 | 2.29 |
| 4.25 | 1.24 | 0.41 | 0.77 | 1.20 | 0.82 | 0.04 | 0.04 | 1.04 | 2.07 | 0 | 0.51 | 0.76 | 0 | 1.01 | 1.85 |
| 4.35 | 0.98 | 0.39 | 0.57 | 0.95 | 0.84 | 0.15 | 0.07 | 0.77 | 2.80 | 0.10 | 0.17 | 1.54 | 0 | 1.51 | 1.49 |
| 4.45 | 1.05 | 0.35 | 0.49 | 0.85 | 0.90 | 0.40 | 0.15 | 0.51 | 3.28 | 0.19 | 0.16 | 2.53 | 0 | 1.80 | 1.09 |
| 4.55 | 1.36 | 0.35 | 0.36 | 0.69 | 0.98 | 0.64 | 0.45 | 0.17 | 3.86 | 0.15 | 0.05 | 3.49 | 0 | 1.79 | 0.80 |
| 4.65 | 1.16 | 0.36 | 0.32 | 0.55 | 1.04 | 0.90 | 0.70 | 0.11 | 3.73 | 0.26 | 0.02 | 4.53 | 0 | 1.75 | 0.58 |
| 4.75 | 0.71 | 0.40 | 0.27 | 0.42 | 1.03 | 0.75 | 0.79 | 0.02 | 3.24 | 0.38 | 0.02 | 5.08 | 0 | 1.62 | 0.55 |
| 4.85 | 0.52 | 0.40 | 0.24 | 0.45 | 1.03 | 1.03 | 1.06 | 0.04 | 2.72 | 0.81 | 0 | 4.96 | 0 | 1.63 | 0.52 |
| 4.95 | 0.46 | 0.42 | 0.23 | 0.40 | 0.91 | 1.02 | 1.27 | 0.03 | 2.43 | 0.68 | 0 | 4.49 | 0 | 1.48 | 0.42 |
| 5.05 | 0.44 | 0.48 | 0.21 | 0.46 | 0.85 | 1.09 | 1.67 | 0 | 1.89 | 0.87 | 0 | 3.50 | 0 | 1.32 | 0.38 |
| 5.15 | 0.41 | 0.53 | 0.21 | 0.68 | 0.80 | 1.44 | 1.89 | 0.01 | 1.67 | 1.21 | 0 | 2.41 | 0 | 1.16 | 0.36 |
| 5.25 | 0.39 | 0.61 | 0.21 | 0.89 | 0.75 | 1.80 | 2.25 | 0.01 | 1.19 | 1.43 | 0.03 | 1.67 | 0 | 1.01 | 0.39 |
| 5.35 | 0.39 | 0.75 | 0.28 | 1.30 | 0.82 | 1.92 | 2.39 | 0.01 | 1.04 | 1.64 | 0.05 | 1.09 | 0 | 0.81 | 0.43 |
| 5.45 | 0.44 | 0.79 | 0.33 | 1.66 | 0.87 | 2.42 | 2.76 | 0.08 | 0.86 | 1.74 | 0.08 | 0.79 | 0 | 0.66 | 0.54 |
| 5.55 | 0.51 | 0.85 | 0.34 | 2.00 | 0.93 | 2.70 | 3.38 | 0.21 | 0.79 | 1.84 | 0.35 | 0.65 | 0 | 0.42 | 0.72 |
| 5.65 | 0.63 | 0.89 | 0.50 | 2.17 | 0.93 | 2.27 | 3.36 | 0.45 | 0.78 | 2.53 | 0.53 | 0.52 | 0 | 0.29 | 0.86 |
| 5.75 | 0.77 | 0.88 | 0.57 | 2.37 | 0.85 | 2.41 | 3.35 | 0.63 | 0.83 | 2.54 | 0.80 | 0.48 | 0 | 0.21 | 0.98 |
| 5.85 | 0.95 | 0.88 | 0.70 | 2.14 | 0.79 | 1.76 | 2.93 | 1.05 | 0.91 | 2.18 | 1.05 | 0.46 | 0 | 0.16 | 0.93 |
| 5.95 | 1.15 | 0.80 | 0.78 | 2.04 | 0.80 | 1.63 | 2.34 | 1.45 | 1.01 | 1.76 | 1.55 | 0.46 | 0 | 0.14 | 1.00 |

At 425 K:

| r (Å) | Cl–Cl | Cl–K | Cl–Cs | Cl–Au | Cl–Hg | K–K | K–Cs | K–Au | K–Hg | Cs–Cs | Cs–Au | Cs–Hg | Au–Au | Au–Hg | Hg–Hg |
| --- | --- | --- | --- | --- | --- | --- | --- | --- | --- | --- | --- | --- | --- | --- | --- |
| 2.15 | 0 | 0 | 0 | 1.19 | 0.19 | 0 | 0 | 0 | 0 | 0 | 0 | 0 | 0 | 0 | 0 |
| 2.25 | 0 | 0 | 0 | 8.67 | 5.12 | 0 | 0 | 0 | 0 | 0 | 0 | 0 | 0 | 0 | 0 |
| 2.35 | 0 | 0 | 0 | 5.26 | 7.54 | 0 | 0 | 0 | 0 | 0 | 0 | 0 | 0 | 0 | 0 |
| 2.45 | 0 | 0 | 0 | 0.49 | 2.10 | 0 | 0 | 0 | 0 | 0 | 0 | 0 | 0 | 0 | 0 |
| 2.55 | 0 | 0 | 0 | 0.02 | 0.63 | 0 | 0 | 0 | 0 | 0 | 0 | 0 | 0 | 0 | 0 |
| 2.65 | 0 | 0.01 | 0 | 0 | 1.10 | 0 | 0 | 0 | 0 | 0 | 0 | 0 | 0 | 0.07 | 0 |
| 2.75 | 0 | 0.15 | 0 | 0 | 1.47 | 0 | 0 | 0 | 0 | 0 | 0 | 0 | 0 | 0.31 | 0 |
| 2.85 | 0 | 0.84 | 0 | 0.01 | 1.66 | 0 | 0 | 0 | 0 | 0 | 0 | 0 | 0 | 0.97 | 0 |
| 2.95 | 0.01 | 2.37 | 0.02 | 0.02 | 1.64 | 0 | 0 | 0 | 0 | 0 | 0 | 0 | 0 | 2.14 | 0 |
| 3.05 | 0.06 | 3.82 | 0.13 | 0.09 | 1.44 | 0 | 0 | 0.04 | 0 | 0 | 0 | 0 | 0 | 3.15 | 0 |
| 3.15 | 0.17 | 4.43 | 0.94 | 0.25 | 1.24 | 0 | 0 | 0.21 | 0 | 0 | 0 | 0 | 0 | 3.21 | 0.01 |
| 3.25 | 0.42 | 4.27 | 2.29 | 0.49 | 1.04 | 0 | 0 | 0.53 | 0 | 0 | 0.09 | 0 | 0 | 3.57 | 0.03 |
| 3.35 | 0.74 | 3.57 | 3.68 | 0.74 | 0.86 | 0 | 0 | 1.16 | 0 | 0 | 0.17 | 0 | 0 | 2.67 | 0.11 |
| 3.45 | 1.29 | 2.87 | 4.73 | 0.97 | 0.76 | 0 | 0 | 1.65 | 0 | 0 | 0.43 | 0 | 0 | 2.11 | 0.31 |
| 3.55 | 1.93 | 2.11 | 4.37 | 1.18 | 0.66 | 0 | 0 | 2.87 | 0 | 0 | 0.67 | 0 | 0 | 1.49 | 0.67 |
| 3.65 | 2.35 | 1.49 | 3.99 | 1.48 | 0.67 | 0 | 0 | 3.45 | 0.02 | 0 | 1.12 | 0 | 0 | 1.41 | 1.04 |
| 3.75 | 2.61 | 1.14 | 2.95 | 1.49 | 0.62 | 0 | 0 | 3.47 | 0.05 | 0 | 2.13 | 0 | 0 | 0.89 | 1.65 |
| 3.85 | 2.66 | 0.79 | 2.32 | 1.49 | 0.63 | 0.05 | 0 | 3.51 | 0.17 | 0 | 1.26 | 0.01 | 0 | 0.79 | 2.20 |
| 3.95 | 2.39 | 0.62 | 1.70 | 1.50 | 0.64 | 0.04 | 0 | 3.13 | 0.44 | 0 | 1.68 | 0.09 | 0 | 0.66 | 2.30 |
| 4.05 | 2.08 | 0.52 | 1.34 | 1.32 | 0.66 | 0.04 | 0.01 | 2.08 | 0.77 | 0.04 | 1.46 | 0.21 | 0 | 0.59 | 2.49 |
| 4.15 | 1.67 | 0.47 | 0.97 | 1.21 | 0.75 | 0.10 | 0.04 | 1.92 | 1.49 | 0 | 1.22 | 0.43 | 0 | 0.91 | 2.19 |
| 4.25 | 1.27 | 0.36 | 0.83 | 1.02 | 0.75 | 0.06 | 0.01 | 1.23 | 1.95 | 0.03 | 0.62 | 0.88 | 0 | 1.31 | 1.86 |
| 4.35 | 1.12 | 0.39 | 0.63 | 0.92 | 0.80 | 0.32 | 0.12 | 0.93 | 2.63 | 0.13 | 0.50 | 1.44 | 0 | 1.38 | 1.59 |
| 4.45 | 1.09 | 0.37 | 0.52 | 0.82 | 0.90 | 0.35 | 0.24 | 0.48 | 3.24 | 0.03 | 0.35 | 2.26 | 0 | 1.58 | 1.34 |
| 4.55 | 1.35 | 0.35 | 0.44 | 0.69 | 0.97 | 0.39 | 0.45 | 0.34 | 3.21 | 0.27 | 0.05 | 3.40 | 0 | 1.75 | 0.98 |
| 4.65 | 1.14 | 0.40 | 0.37 | 0.54 | 1.02 | 0.91 | 0.63 | 0.34 | 3.45 | 0.23 | 0.07 | 4.21 | 0 | 1.63 | 0.74 |
| 4.75 | 0.79 | 0.42 | 0.30 | 0.50 | 0.98 | 0.76 | 0.75 | 0.17 | 3.12 | 0.55 | 0.06 | 4.95 | 0 | 1.50 | 0.53 |
| 4.85 | 0.57 | 0.49 | 0.27 | 0.49 | 0.96 | 0.91 | 0.95 | 0.16 | 2.82 | 0.45 | 0.02 | 4.69 | 0 | 1.59 | 0.60 |
| 4.95 | 0.46 | 0.46 | 0.26 | 0.57 | 0.95 | 0.99 | 1.30 | 0.01 | 2.43 | 0.56 | 0.02 | 4.34 | 0 | 1.41 | 0.44 |
| 5.05 | 0.45 | 0.52 | 0.25 | 0.56 | 0.87 | 1.57 | 1.71 | 0.08 | 1.97 | 0.88 | 0 | 3.45 | 0 | 1.16 | 0.38 |
| 5.15 | 0.43 | 0.59 | 0.26 | 0.77 | 0.83 | 1.86 | 1.97 | 0.03 | 1.83 | 1.08 | 0 | 2.81 | 0 | 1.15 | 0.39 |
| 5.25 | 0.41 | 0.65 | 0.27 | 1.03 | 0.78 | 1.84 | 2.20 | 0.05 | 1.34 | 1.15 | 0.02 | 1.84 | 0 | 0.93 | 0.44 |
| 5.35 | 0.42 | 0.74 | 0.27 | 1.28 | 0.81 | 2.15 | 2.62 | 0.09 | 1.20 | 1.96 | 0.02 | 1.32 | 0 | 0.80 | 0.48 |
| 5.45 | 0.44 | 0.78 | 0.36 | 1.55 | 0.85 | 2.09 | 2.69 | 0.22 | 0.85 | 1.91 | 0.20 | 0.94 | 0 | 0.70 | 0.62 |
| 5.55 | 0.52 | 0.83 | 0.38 | 1.91 | 0.87 | 2.19 | 2.89 | 0.38 | 0.87 | 1.98 | 0.40 | 0.67 | 0 | 0.54 | 0.65 |
| 5.65 | 0.65 | 0.85 | 0.46 | 2.04 | 0.93 | 2.13 | 3.02 | 0.41 | 0.84 | 2.09 | 0.65 | 0.57 | 0 | 0.41 | 0.85 |
| 5.75 | 0.76 | 0.87 | 0.56 | 2.10 | 0.88 | 1.91 | 2.79 | 0.82 | 0.74 | 2.17 | 0.79 | 0.50 | 0 | 0.27 | 0.90 |
| 5.85 | 0.94 | 0.81 | 0.62 | 2.00 | 0.86 | 1.71 | 2.91 | 1.16 | 0.86 | 2.06 | 1.20 | 0.42 | 0 | 0.28 | 0.89 |
| 5.95 | 1.06 | 0.86 | 0.75 | 1.88 | 0.89 | 1.41 | 2.28 | 1.36 | 0.88 | 1.85 | 1.26 | 0.44 | 0 | 0.19 | 0.87 |

At 500 K:

| r (Å) | Cl–Cl | Cl–K | Cl–Cs | Cl–Au | Cl–Hg | K–K | K–Cs | K–Au | K–Hg | Cs–Cs | Cs–Au | Cs–Hg | Au–Au | Au–Hg | Hg–Hg |
| --- | --- | --- | --- | --- | --- | --- | --- | --- | --- | --- | --- | --- | --- | --- | --- |
| 2.05 | 0 | 0 | 0 | 0.01 | 0 | 0 | 0 | 0 | 0 | 0 | 0 | 0 | 0 | 0 | 0 |
| 2.15 | 0 | 0 | 0 | 1.05 | 0.33 | 0 | 0 | 0 | 0 | 0 | 0 | 0 | 0 | 0 | 0 |
| 2.25 | 0 | 0 | 0 | 8.38 | 5.10 | 0 | 0 | 0 | 0 | 0 | 0 | 0 | 0 | 0 | 0 |
| 2.35 | 0 | 0 | 0 | 5.81 | 7.29 | 0 | 0 | 0 | 0 | 0 | 0 | 0 | 0 | 0 | 0 |
| 2.45 | 0 | 0 | 0 | 0.53 | 2.44 | 0 | 0 | 0 | 0 | 0 | 0 | 0 | 0 | 0 | 0 |
| 2.55 | 0 | 0 | 0 | 0.01 | 0.87 | 0 | 0 | 0 | 0 | 0 | 0 | 0 | 0 | 0 | 0 |
| 2.65 | 0 | 0.03 | 0 | 0 | 1.15 | 0 | 0 | 0 | 0 | 0 | 0 | 0 | 0 | 0.02 | 0 |
| 2.75 | 0 | 0.18 | 0 | 0.01 | 1.46 | 0 | 0 | 0 | 0 | 0 | 0 | 0 | 0 | 0.35 | 0 |
| 2.85 | 0.01 | 0.95 | 0 | 0.02 | 1.60 | 0 | 0 | 0 | 0 | 0 | 0 | 0 | 0 | 1.20 | 0 |
| 2.95 | 0.03 | 2.40 | 0.06 | 0.02 | 1.56 | 0 | 0 | 0 | 0 | 0 | 0 | 0 | 0 | 2.30 | 0 |
| 3.05 | 0.09 | 3.41 | 0.26 | 0.11 | 1.37 | 0 | 0 | 0.08 | 0 | 0 | 0 | 0 | 0 | 3.01 | 0 |
| 3.15 | 0.23 | 4.08 | 0.98 | 0.28 | 1.13 | 0 | 0 | 0.61 | 0 | 0 | 0.05 | 0 | 0 | 3.05 | 0.02 |
| 3.25 | 0.46 | 4.12 | 2.42 | 0.50 | 1.04 | 0 | 0 | 0.57 | 0 | 0 | 0.09 | 0 | 0 | 2.50 | 0.07 |
| 3.35 | 0.82 | 3.51 | 3.61 | 0.73 | 0.88 | 0 | 0 | 1.30 | 0 | 0 | 0.34 | 0 | 0 | 2.52 | 0.21 |
| 3.45 | 1.25 | 2.73 | 4.34 | 1.17 | 0.76 | 0 | 0 | 1.88 | 0 | 0 | 0.28 | 0 | 0 | 2.03 | 0.35 |
| 3.55 | 1.83 | 2.19 | 4.23 | 1.22 | 0.69 | 0 | 0 | 2.59 | 0.02 | 0 | 0.79 | 0.01 | 0 | 1.70 | 0.66 |
| 3.65 | 2.25 | 1.73 | 3.65 | 1.31 | 0.66 | 0 | 0 | 3.00 | 0.05 | 0 | 1.43 | 0 | 0 | 1.21 | 1.14 |
| 3.75 | 2.50 | 1.24 | 2.88 | 1.34 | 0.62 | 0 | 0 | 3.04 | 0.11 | 0 | 1.69 | 0.02 | 0 | 1.30 | 1.49 |
| 3.85 | 2.52 | 1.01 | 2.42 | 1.34 | 0.64 | 0 | 0 | 2.93 | 0.16 | 0 | 1.51 | 0.06 | 0 | 1.05 | 1.78 |
| 3.95 | 2.32 | 0.85 | 1.71 | 1.42 | 0.60 | 0 | 0.02 | 2.58 | 0.49 | 0 | 1.67 | 0.18 | 0 | 1.08 | 2.07 |
| 4.05 | 1.99 | 0.62 | 1.36 | 1.28 | 0.65 | 0.04 | 0.01 | 2.50 | 0.91 | 0 | 1.48 | 0.31 | 0 | 0.95 | 2.10 |
| 4.15 | 1.63 | 0.49 | 1.12 | 1.23 | 0.69 | 0.14 | 0.03 | 1.96 | 1.45 | 0.04 | 0.80 | 0.67 | 0 | 0.91 | 2.01 |
| 4.25 | 1.35 | 0.45 | 0.85 | 0.91 | 0.73 | 0.10 | 0.04 | 1.38 | 2.02 | 0 | 0.95 | 1.01 | 0 | 1.12 | 2.08 |
| 4.35 | 1.19 | 0.46 | 0.73 | 1.03 | 0.84 | 0.21 | 0.16 | 1.36 | 2.38 | 0.03 | 0.40 | 1.64 | 0 | 1.44 | 1.65 |
| 4.45 | 1.14 | 0.44 | 0.52 | 0.76 | 0.89 | 0.38 | 0.19 | 0.86 | 3.13 | 0.16 | 0.19 | 2.38 | 0 | 1.53 | 1.29 |
| 4.55 | 1.42 | 0.41 | 0.43 | 0.65 | 0.90 | 0.53 | 0.41 | 0.53 | 3.11 | 0.18 | 0.14 | 3.12 | 0 | 1.53 | 1.12 |
| 4.65 | 1.18 | 0.39 | 0.35 | 0.68 | 0.99 | 0.56 | 0.53 | 0.20 | 3.17 | 0.44 | 0.15 | 3.54 | 0 | 1.41 | 0.93 |
| 4.75 | 0.81 | 0.41 | 0.41 | 0.60 | 0.96 | 0.81 | 0.75 | 0.16 | 3.01 | 0.45 | 0.10 | 4.18 | 0 | 1.51 | 0.82 |
| 4.85 | 0.60 | 0.47 | 0.34 | 0.64 | 0.93 | 1.12 | 1.00 | 0.18 | 2.99 | 0.59 | 0.10 | 4.36 | 0 | 1.41 | 0.71 |
| 4.95 | 0.53 | 0.47 | 0.31 | 0.62 | 0.94 | 1.02 | 1.22 | 0.13 | 2.44 | 0.80 | 0.04 | 3.98 | 0 | 1.31 | 0.52 |
| 5.05 | 0.48 | 0.48 | 0.31 | 0.69 | 0.88 | 1.48 | 1.59 | 0.08 | 2.18 | 0.87 | 0.06 | 3.35 | 0 | 1.15 | 0.43 |
| 5.15 | 0.45 | 0.53 | 0.27 | 0.83 | 0.86 | 1.72 | 1.91 | 0.09 | 1.77 | 1.07 | 0.09 | 2.72 | 0 | 1.15 | 0.51 |
| 5.25 | 0.46 | 0.58 | 0.30 | 1.08 | 0.87 | 1.79 | 2.13 | 0.17 | 1.51 | 1.29 | 0.21 | 2.23 | 0 | 0.93 | 0.44 |
| 5.35 | 0.45 | 0.64 | 0.33 | 1.35 | 0.87 | 1.85 | 2.41 | 0.17 | 1.26 | 1.50 | 0.28 | 1.70 | 0 | 0.81 | 0.47 |
| 5.45 | 0.50 | 0.72 | 0.35 | 1.44 | 0.91 | 2.27 | 2.52 | 0.24 | 1.06 | 1.60 | 0.46 | 1.11 | 0 | 0.75 | 0.56 |
| 5.55 | 0.56 | 0.77 | 0.38 | 1.81 | 0.91 | 2.09 | 2.79 | 0.39 | 0.97 | 2.11 | 0.57 | 0.97 | 0 | 0.54 | 0.72 |
| 5.65 | 0.65 | 0.78 | 0.45 | 1.76 | 0.92 | 2.20 | 2.90 | 0.50 | 0.84 | 2.04 | 0.95 | 0.70 | 0 | 0.48 | 0.78 |
| 5.75 | 0.77 | 0.79 | 0.55 | 1.91 | 0.90 | 1.84 | 2.92 | 0.85 | 0.84 | 1.80 | 0.96 | 0.57 | 0 | 0.38 | 0.81 |
| 5.85 | 0.88 | 0.86 | 0.62 | 1.87 | 0.89 | 1.76 | 2.71 | 1.17 | 0.78 | 2.16 | 1.29 | 0.48 | 0 | 0.30 | 0.83 |
| 5.95 | 1.01 | 0.87 | 0.74 | 1.71 | 0.89 | 1.29 | 2.28 | 1.39 | 0.86 | 1.66 | 1.53 | 0.55 | 0 | 0.18 | 0.84 |

At 550 K:

| r (Å) | Cl–Cl | Cl–K | Cl–Cs | Cl–Au | Cl–Hg | K–K | K–Cs | K–Au | K–Hg | Cs–Cs | Cs–Au | Cs–Hg | Au–Au | Au–Hg | Hg–Hg |
| --- | --- | --- | --- | --- | --- | --- | --- | --- | --- | --- | --- | --- | --- | --- | --- |
| 2.15 | 0 | 0 | 0 | 1.57 | 0.40 | 0 | 0 | 0 | 0 | 0 | 0 | 0 | 0 | 0 | 0 |
| 2.25 | 0 | 0 | 0 | 8.25 | 5.07 | 0 | 0 | 0 | 0 | 0 | 0 | 0 | 0 | 0 | 0 |
| 2.35 | 0 | 0 | 0 | 5.49 | 7.26 | 0 | 0 | 0 | 0 | 0 | 0 | 0 | 0 | 0 | 0 |
| 2.45 | 0 | 0 | 0 | 0.81 | 2.69 | 0 | 0 | 0 | 0 | 0 | 0 | 0 | 0 | 0 | 0 |
| 2.55 | 0 | 0 | 0 | 0.03 | 1.11 | 0 | 0 | 0 | 0 | 0 | 0 | 0 | 0 | 0 | 0 |
| 2.65 | 0 | 0.05 | 0 | 0 | 1.23 | 0 | 0 | 0 | 0 | 0 | 0 | 0 | 0 | 0.07 | 0 |
| 2.75 | 0 | 0.24 | 0 | 0.01 | 1.45 | 0 | 0 | 0 | 0 | 0 | 0 | 0 | 0 | 0.38 | 0 |
| 2.85 | 0.01 | 0.98 | 0 | 0.01 | 1.54 | 0 | 0 | 0 | 0 | 0 | 0 | 0 | 0 | 1.01 | 0 |
| 2.95 | 0.03 | 2.37 | 0.03 | 0.07 | 1.43 | 0 | 0 | 0.08 | 0 | 0 | 0 | 0 | 0 | 1.72 | 0 |
| 3.05 | 0.09 | 3.30 | 0.27 | 0.16 | 1.34 | 0 | 0 | 0.04 | 0 | 0 | 0 | 0 | 0 | 2.57 | 0.03 |
| 3.15 | 0.22 | 3.92 | 1.07 | 0.36 | 1.19 | 0 | 0 | 0.07 | 0 | 0 | 0.05 | 0 | 0 | 2.72 | 0.02 |
| 3.25 | 0.46 | 3.84 | 2.38 | 0.60 | 1.00 | 0 | 0 | 0.86 | 0 | 0 | 0.05 | 0 | 0 | 2.51 | 0.07 |
| 3.35 | 0.83 | 3.46 | 3.50 | 0.66 | 0.88 | 0 | 0 | 0.96 | 0.01 | 0 | 0.08 | 0 | 0 | 2.26 | 0.17 |
| 3.45 | 1.28 | 2.82 | 4.10 | 0.96 | 0.75 | 0 | 0 | 1.89 | 0.01 | 0 | 0.49 | 0 | 0 | 1.94 | 0.32 |
| 3.55 | 1.71 | 2.28 | 4.15 | 1.11 | 0.69 | 0 | 0 | 1.61 | 0.03 | 0 | 0.95 | 0 | 0 | 1.96 | 0.61 |
| 3.65 | 2.17 | 1.72 | 3.62 | 1.29 | 0.63 | 0 | 0 | 2.48 | 0.05 | 0 | 1.02 | 0.01 | 0 | 1.43 | 0.90 |
| 3.75 | 2.38 | 1.29 | 2.93 | 1.27 | 0.58 | 0.03 | 0 | 2.89 | 0.17 | 0 | 1.52 | 0.08 | 0 | 1.30 | 1.43 |
| 3.85 | 2.41 | 1.07 | 2.38 | 1.34 | 0.60 | 0 | 0.03 | 2.70 | 0.31 | 0 | 1.34 | 0.03 | 0 | 1.13 | 1.59 |
| 3.95 | 2.27 | 0.90 | 1.85 | 1.24 | 0.57 | 0.05 | 0.02 | 2.44 | 0.62 | 0 | 1.43 | 0.23 | 0 | 1.50 | 1.68 |
| 4.05 | 1.98 | 0.68 | 1.50 | 1.14 | 0.64 | 0.02 | 0 | 2.33 | 1.17 | 0 | 1.27 | 0.37 | 0 | 1.19 | 2.15 |
| 4.15 | 1.72 | 0.62 | 1.11 | 1.16 | 0.68 | 0.11 | 0.04 | 2.05 | 1.59 | 0 | 1.04 | 0.72 | 0 | 1.22 | 2.09 |
| 4.25 | 1.41 | 0.50 | 0.83 | 1.09 | 0.71 | 0.20 | 0.08 | 1.63 | 2.08 | 0.04 | 0.70 | 0.99 | 0 | 1.35 | 1.97 |
| 4.35 | 1.26 | 0.46 | 0.67 | 1.01 | 0.78 | 0.15 | 0.19 | 1.13 | 2.56 | 0.03 | 0.76 | 1.83 | 0 | 1.38 | 1.73 |
| 4.45 | 1.28 | 0.45 | 0.58 | 0.92 | 0.84 | 0.33 | 0.18 | 1.39 | 2.92 | 0.16 | 0.76 | 2.09 | 0 | 1.43 | 1.52 |
| 4.55 | 1.42 | 0.41 | 0.50 | 0.72 | 0.90 | 0.49 | 0.47 | 0.72 | 3.19 | 0.25 | 0.33 | 3.00 | 0 | 1.47 | 1.31 |
| 4.65 | 1.19 | 0.41 | 0.42 | 0.73 | 0.92 | 0.52 | 0.51 | 0.55 | 2.87 | 0.27 | 0.58 | 3.69 | 0 | 1.39 | 0.96 |
| 4.75 | 0.84 | 0.41 | 0.38 | 0.64 | 0.96 | 0.63 | 0.82 | 0.56 | 2.91 | 0.11 | 0.28 | 3.84 | 0 | 1.34 | 0.90 |
| 4.85 | 0.60 | 0.47 | 0.32 | 0.75 | 0.99 | 0.97 | 0.96 | 0.52 | 2.67 | 0.30 | 0.29 | 3.92 | 0 | 1.01 | 0.83 |
| 4.95 | 0.53 | 0.45 | 0.33 | 0.77 | 0.90 | 1.17 | 1.23 | 0.46 | 2.41 | 0.63 | 0.33 | 3.70 | 0 | 1.18 | 0.60 |
| 5.05 | 0.49 | 0.51 | 0.30 | 0.85 | 0.96 | 0.91 | 1.37 | 0.36 | 2.02 | 0.71 | 0.27 | 3.33 | 0 | 0.94 | 0.48 |
| 5.15 | 0.48 | 0.56 | 0.31 | 0.93 | 0.90 | 1.46 | 1.39 | 0.55 | 1.89 | 1.02 | 0.31 | 3.02 | 0 | 0.95 | 0.44 |
| 5.25 | 0.46 | 0.60 | 0.31 | 1.03 | 0.91 | 1.78 | 2.02 | 0.34 | 1.47 | 1.68 | 0.46 | 2.24 | 0 | 0.93 | 0.44 |
| 5.35 | 0.49 | 0.64 | 0.33 | 1.27 | 0.90 | 1.80 | 2.27 | 0.37 | 1.28 | 1.24 | 0.54 | 1.91 | 0 | 0.69 | 0.54 |
| 5.45 | 0.50 | 0.72 | 0.36 | 1.44 | 0.95 | 1.86 | 2.79 | 0.38 | 1.15 | 1.65 | 0.70 | 1.45 | 0 | 0.72 | 0.58 |
| 5.55 | 0.56 | 0.73 | 0.38 | 1.59 | 0.92 | 2.03 | 2.50 | 0.55 | 0.94 | 1.74 | 0.71 | 1.05 | 0 | 0.68 | 0.68 |
| 5.65 | 0.66 | 0.74 | 0.47 | 1.66 | 0.95 | 2.13 | 2.48 | 0.50 | 0.90 | 2.14 | 0.92 | 0.85 | 0 | 0.49 | 0.72 |
| 5.75 | 0.79 | 0.83 | 0.52 | 1.60 | 0.95 | 1.84 | 2.87 | 0.74 | 0.81 | 2.19 | 1.33 | 0.75 | 0 | 0.41 | 0.77 |
| 5.85 | 0.85 | 0.81 | 0.64 | 1.63 | 0.92 | 1.79 | 2.62 | 0.96 | 0.80 | 1.66 | 1.40 | 0.61 | 0 | 0.33 | 0.81 |
| 5.95 | 1.00 | 0.86 | 0.74 | 1.52 | 0.91 | 1.48 | 2.38 | 1.22 | 0.80 | 1.99 | 1.46 | 0.53 | 0 | 0.39 | 0.79 |

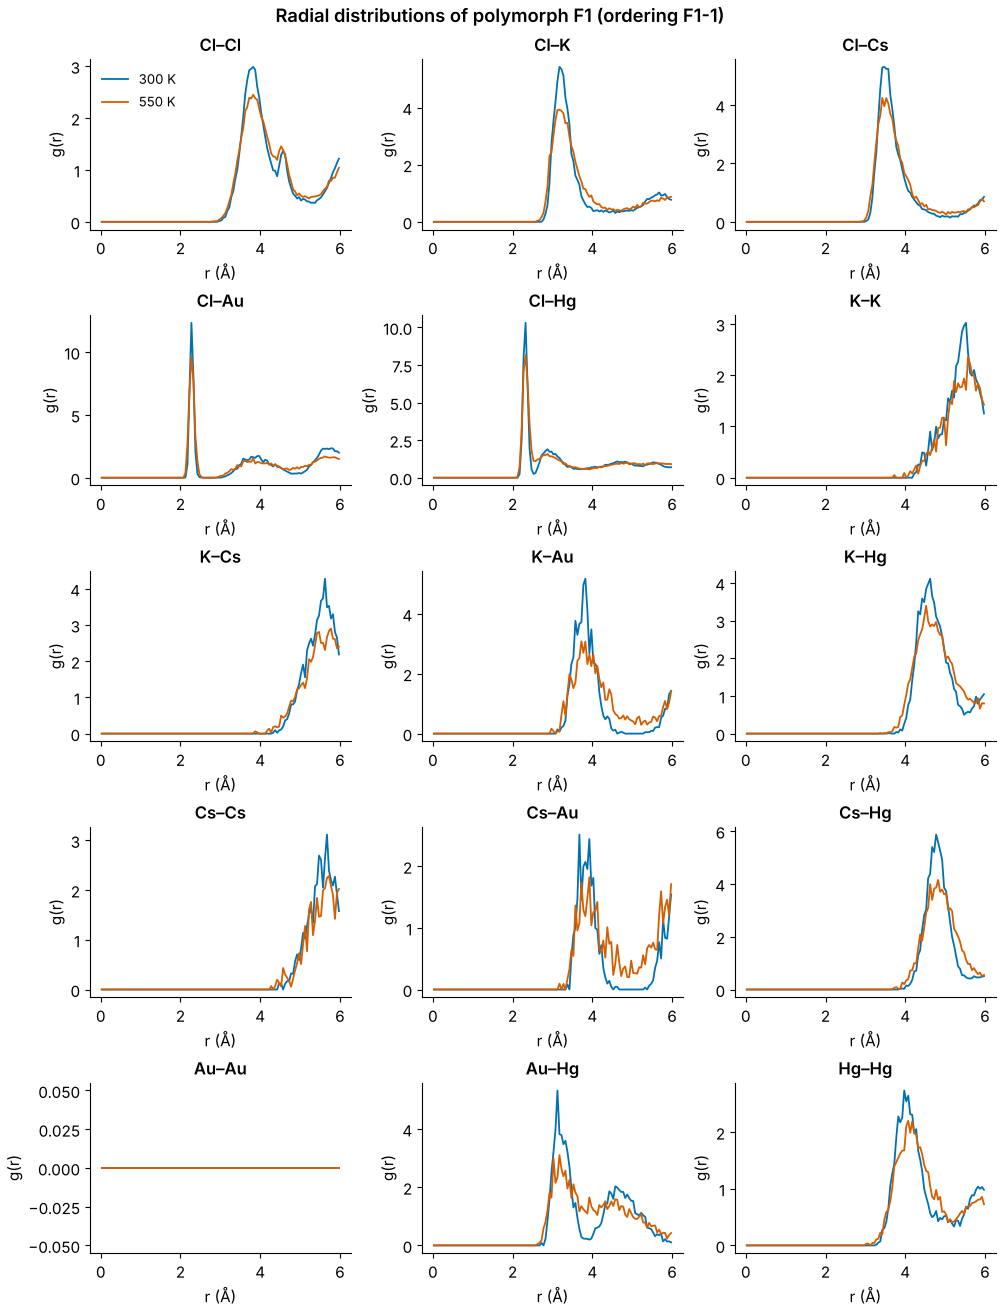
The radial distribution of each pair of elements in polymorph F1 (ordering F1-1), at 300 and 550 K.

The number of neighbours is the integral of 4πr²ρ g(r) out to the minimum after the first peak, on the finer steps. A peak under 0.8 doesn't count, and a pair is left out unless g(r), smoothed, then falls to under 1 and under 0.6 of the peak within the range gathered.

| T (K) | Pair | Peak (Å) | Height | Minimum (Å) | Of the second round the first | Of the first round the second |
| --- | --- | --- | --- | --- | --- | --- |
| 300 | Cl–Cl | 3.83 | 3.0 | 5.30 | 11.33 | 11.33 |
| 350 | Cl–Cl | 3.78 | 2.8 | 5.30 | 11.26 | 11.26 |
| 425 | Cl–Cl | 3.83 | 2.7 | 5.30 | 11.21 | 11.21 |
| 500 | Cl–Cl | 3.83 | 2.6 | 5.25 | 11.00 | 11.00 |
| 550 | Cl–Cl | 3.83 | 2.4 | 5.25 | 10.85 | 10.85 |
| 300 | Cl–K | 3.18 | 5.4 | 4.60 | 1.32 | 8.91 |
| 350 | Cl–K | 3.18 | 5.1 | 4.55 | 1.30 | 8.81 |
| 425 | Cl–K | 3.18 | 4.8 | 4.60 | 1.30 | 8.75 |
| 500 | Cl–K | 3.23 | 4.2 | 4.70 | 1.34 | 9.07 |
| 550 | Cl–K | 3.18 | 3.9 | 4.70 | 1.33 | 8.99 |
| 300 | Cl–Cs | 3.48 | 5.3 | 5.15 | 1.28 | 11.48 |
| 350 | Cl–Cs | 3.53 | 5.1 | 5.20 | 1.28 | 11.54 |
| 425 | Cl–Cs | 3.48 | 5.0 | 5.00 | 1.24 | 11.17 |
| 500 | Cl–Cs | 3.48 | 4.5 | 5.20 | 1.27 | 11.43 |
| 550 | Cl–Cs | 3.43 | 4.2 | 5.05 | 1.22 | 10.97 |
| 300 | Cl–Au | 2.27 | 12.3 | 2.70 | 0.15 | 2.00 |
| 350 | Cl–Au | 2.27 | 13.4 | 2.70 | 0.15 | 2.00 |
| 425 | Cl–Au | 2.27 | 10.5 | 2.70 | 0.15 | 2.00 |
| 500 | Cl–Au | 2.27 | 10.6 | 2.70 | 0.15 | 2.00 |
| 550 | Cl–Au | 2.27 | 9.7 | 2.70 | 0.15 | 2.00 |
| 300 | Cl–Hg | 2.33 | 10.3 | 2.60 | 0.68 | 2.04 |
| 350 | Cl–Hg | 2.33 | 9.9 | 2.60 | 0.69 | 2.08 |
| 425 | Cl–Hg | 2.33 | 8.8 | 2.60 | 0.70 | 2.09 |
| 500 | Cl–Hg | 2.33 | 8.3 | 3.95 | 1.84 | 5.51 |
| 550 | Cl–Hg | 2.33 | 8.2 | 3.90 | 1.77 | 5.30 |
| 300 | K–Au | 3.83 | 5.2 | 4.95 | 0.75 | 1.50 |
| 350 | K–Au | 3.78 | 4.7 | 5.10 | 0.75 | 1.50 |
| 425 | K–Au | 3.93 | 3.6 | 5.00 | 0.75 | 1.49 |
| 500 | K–Au | 3.62 | 3.4 | 5.15 | 0.75 | 1.51 |
| 550 | K–Au | 3.73 | 3.1 | 5.40 | 0.83 | 1.67 |
| 300 | K–Hg | 4.62 | 4.1 | 5.55 | 6.14 | 2.73 |
| 350 | K–Hg | 4.53 | 4.0 | 5.65 | 6.34 | 2.82 |
| 425 | K–Hg | 4.48 | 3.7 | 5.80 | 6.61 | 2.94 |
| 500 | K–Hg | 4.48 | 3.2 | 5.85 | 6.73 | 2.99 |
| 300 | Cs–Au | 3.93 | 2.4 | 4.80 | 0.33 | 0.50 |
| 350 | Cs–Au | 3.93 | 2.0 | 4.95 | 0.33 | 0.50 |
| 425 | Cs–Au | 3.78 | 2.2 | 5.10 | 0.33 | 0.50 |
| 500 | Cs–Au | 3.78 | 1.9 | 5.05 | 0.34 | 0.51 |
| 550 | Cs–Au | 3.93 | 1.8 | 4.90 | 0.37 | 0.55 |
| 300 | Cs–Hg | 4.78 | 5.9 | 5.65 | 7.40 | 2.47 |
| 350 | Cs–Hg | 4.78 | 5.4 | 5.85 | 7.66 | 2.55 |
| 300 | Au–Hg | 3.12 | 5.3 | 3.90 | 2.00 | 0.45 |
| 350 | Au–Hg | 3.23 | 3.9 | 3.95 | 2.03 | 0.45 |
| 425 | Au–Hg | 3.28 | 3.8 | 4.00 | 2.09 | 0.46 |
| 500 | Au–Hg | 3.12 | 3.3 | 4.15 | 2.25 | 0.50 |
| 550 | Au–Hg | 3.18 | 3.1 | 5.70 | 5.30 | 1.18 |
| 300 | Hg–Hg | 3.98 | 2.7 | 5.25 | 3.21 | 3.21 |
| 350 | Hg–Hg | 4.03 | 3.0 | 5.20 | 3.12 | 3.12 |
| 425 | Hg–Hg | 4.03 | 2.5 | 5.10 | 3.03 | 3.03 |
| 500 | Hg–Hg | 3.98 | 2.3 | 5.10 | 3.04 | 3.04 |
| 550 | Hg–Hg | 4.08 | 2.2 | 5.20 | 3.10 | 3.10 |

#### Vibrational spectra

Each element's spectrum is the power of the Fourier transform of its velocities, in overlapping windows of 4 ps, with the frequencies corrected for the time step. For comparison the 1080 harmonic modes of the same box were found at 0 K by finite displacements, up to 11.7 THz, and none is imaginary beyond 0.3i THz. The difference between the two is from expansion and anharmonic motion.

The spectrum of Cl in 1/THz, smoothed by a Gaussian of σ = 0.15 THz, up to 13.4 THz and without the empty rows:

| THz | Harmonic | 300 K | 350 K | 425 K | 500 K | 550 K |
| --- | --- | --- | --- | --- | --- | --- |
| 0.12 | 0.010 | 0.015 | 0.017 | 0.017 | 0.024 | 0.029 |
| 0.38 | 0.029 | 0.044 | 0.051 | 0.047 | 0.058 | 0.061 |
| 0.62 | 0.063 | 0.072 | 0.085 | 0.078 | 0.091 | 0.091 |
| 0.88 | 0.083 | 0.093 | 0.103 | 0.099 | 0.113 | 0.109 |
| 1.12 | 0.102 | 0.111 | 0.116 | 0.113 | 0.126 | 0.122 |
| 1.38 | 0.113 | 0.125 | 0.129 | 0.126 | 0.133 | 0.134 |
| 1.62 | 0.128 | 0.137 | 0.141 | 0.140 | 0.141 | 0.146 |
| 1.88 | 0.128 | 0.144 | 0.151 | 0.154 | 0.154 | 0.158 |
| 2.12 | 0.134 | 0.155 | 0.162 | 0.166 | 0.170 | 0.171 |
| 2.38 | 0.160 | 0.167 | 0.173 | 0.174 | 0.181 | 0.180 |
| 2.62 | 0.181 | 0.179 | 0.184 | 0.183 | 0.188 | 0.185 |
| 2.88 | 0.174 | 0.194 | 0.197 | 0.194 | 0.192 | 0.189 |
| 3.12 | 0.199 | 0.199 | 0.204 | 0.199 | 0.193 | 0.191 |
| 3.38 | 0.229 | 0.201 | 0.204 | 0.201 | 0.194 | 0.191 |
| 3.62 | 0.213 | 0.206 | 0.205 | 0.202 | 0.193 | 0.186 |
| 3.88 | 0.228 | 0.197 | 0.199 | 0.191 | 0.182 | 0.173 |
| 4.12 | 0.225 | 0.173 | 0.176 | 0.161 | 0.156 | 0.150 |
| 4.38 | 0.178 | 0.142 | 0.143 | 0.131 | 0.127 | 0.122 |
| 4.62 | 0.166 | 0.116 | 0.117 | 0.109 | 0.104 | 0.097 |
| 4.88 | 0.134 | 0.097 | 0.095 | 0.088 | 0.083 | 0.078 |
| 5.12 | 0.100 | 0.074 | 0.071 | 0.067 | 0.065 | 0.063 |
| 5.38 | 0.056 | 0.048 | 0.049 | 0.048 | 0.050 | 0.051 |
| 5.62 | 0.008 | 0.030 | 0.034 | 0.034 | 0.038 | 0.039 |
| 5.88 | 0.000 | 0.020 | 0.024 | 0.025 | 0.029 | 0.030 |
| 6.12 | 0.000 | 0.014 | 0.018 | 0.019 | 0.023 | 0.023 |
| 6.38 | 0.000 | 0.011 | 0.014 | 0.015 | 0.018 | 0.018 |
| 6.62 | 0.000 | 0.009 | 0.011 | 0.012 | 0.015 | 0.015 |
| 6.88 | 0.000 | 0.007 | 0.009 | 0.010 | 0.013 | 0.013 |
| 7.12 | 0.000 | 0.006 | 0.008 | 0.010 | 0.012 | 0.012 |
| 7.38 | 0.000 | 0.006 | 0.008 | 0.010 | 0.012 | 0.013 |
| 7.62 | 0.000 | 0.007 | 0.008 | 0.011 | 0.014 | 0.014 |
| 7.88 | 0.000 | 0.009 | 0.011 | 0.014 | 0.017 | 0.018 |
| 8.12 | 0.003 | 0.015 | 0.017 | 0.021 | 0.026 | 0.026 |
| 8.38 | 0.030 | 0.030 | 0.032 | 0.035 | 0.040 | 0.039 |
| 8.62 | 0.050 | 0.062 | 0.052 | 0.057 | 0.057 | 0.057 |
| 8.88 | 0.100 | 0.084 | 0.068 | 0.074 | 0.071 | 0.075 |
| 9.12 | 0.057 | 0.085 | 0.078 | 0.087 | 0.082 | 0.090 |
| 9.38 | 0.050 | 0.097 | 0.092 | 0.107 | 0.093 | 0.102 |
| 9.62 | 0.126 | 0.110 | 0.098 | 0.110 | 0.094 | 0.099 |
| 9.88 | 0.122 | 0.097 | 0.085 | 0.093 | 0.084 | 0.087 |
| 10.12 | 0.075 | 0.089 | 0.076 | 0.086 | 0.078 | 0.080 |
| 10.38 | 0.116 | 0.081 | 0.071 | 0.075 | 0.068 | 0.071 |
| 10.62 | 0.065 | 0.062 | 0.056 | 0.059 | 0.054 | 0.057 |
| 10.88 | 0.014 | 0.050 | 0.047 | 0.048 | 0.045 | 0.043 |
| 11.12 | 0.040 | 0.046 | 0.040 | 0.035 | 0.032 | 0.030 |
| 11.38 | 0.057 | 0.035 | 0.026 | 0.020 | 0.018 | 0.018 |
| 11.62 | 0.040 | 0.018 | 0.013 | 0.010 | 0.010 | 0.011 |
| 11.88 | 0.006 | 0.007 | 0.006 | 0.005 | 0.006 | 0.006 |
| 12.12 | 0.000 | 0.003 | 0.003 | 0.003 | 0.004 | 0.004 |
| 12.38 | 0.000 | 0.002 | 0.002 | 0.002 | 0.003 | 0.003 |
| 12.62 | 0.000 | 0.001 | 0.001 | 0.002 | 0.002 | 0.002 |
| 12.88 | 0.000 | 0.001 | 0.001 | 0.001 | 0.001 | 0.002 |
| 13.12 | 0.000 | 0.001 | 0.001 | 0.001 | 0.001 | 0.001 |
| 13.38 | 0.000 | 0.001 | 0.001 | 0.001 | 0.001 | 0.001 |

The spectrum of K in 1/THz, smoothed by a Gaussian of σ = 0.15 THz, up to 13.4 THz and without the empty rows:

| THz | Harmonic | 300 K | 350 K | 425 K | 500 K | 550 K |
| --- | --- | --- | --- | --- | --- | --- |
| 0.12 | 0.007 | 0.022 | 0.021 | 0.022 | 0.022 | 0.023 |
| 0.38 | 0.017 | 0.046 | 0.052 | 0.051 | 0.056 | 0.054 |
| 0.62 | 0.040 | 0.073 | 0.087 | 0.086 | 0.098 | 0.097 |
| 0.88 | 0.067 | 0.100 | 0.116 | 0.114 | 0.142 | 0.140 |
| 1.12 | 0.092 | 0.128 | 0.152 | 0.143 | 0.188 | 0.182 |
| 1.38 | 0.122 | 0.168 | 0.193 | 0.182 | 0.223 | 0.232 |
| 1.62 | 0.169 | 0.214 | 0.239 | 0.238 | 0.254 | 0.285 |
| 1.88 | 0.198 | 0.264 | 0.283 | 0.305 | 0.297 | 0.322 |
| 2.12 | 0.248 | 0.329 | 0.326 | 0.351 | 0.338 | 0.347 |
| 2.38 | 0.295 | 0.378 | 0.349 | 0.363 | 0.348 | 0.345 |
| 2.62 | 0.401 | 0.371 | 0.327 | 0.342 | 0.328 | 0.320 |
| 2.88 | 0.403 | 0.313 | 0.291 | 0.290 | 0.293 | 0.283 |
| 3.12 | 0.257 | 0.251 | 0.258 | 0.235 | 0.248 | 0.236 |
| 3.38 | 0.228 | 0.215 | 0.227 | 0.206 | 0.200 | 0.194 |
| 3.62 | 0.224 | 0.198 | 0.196 | 0.186 | 0.164 | 0.163 |
| 3.88 | 0.213 | 0.184 | 0.173 | 0.163 | 0.145 | 0.145 |
| 4.12 | 0.216 | 0.163 | 0.153 | 0.146 | 0.129 | 0.127 |
| 4.38 | 0.204 | 0.141 | 0.130 | 0.128 | 0.111 | 0.105 |
| 4.62 | 0.220 | 0.114 | 0.106 | 0.105 | 0.089 | 0.084 |
| 4.88 | 0.164 | 0.087 | 0.081 | 0.081 | 0.069 | 0.064 |
| 5.12 | 0.132 | 0.064 | 0.058 | 0.059 | 0.054 | 0.049 |
| 5.38 | 0.071 | 0.044 | 0.040 | 0.042 | 0.041 | 0.039 |
| 5.62 | 0.007 | 0.028 | 0.028 | 0.030 | 0.031 | 0.029 |
| 5.88 | 0.000 | 0.019 | 0.020 | 0.023 | 0.022 | 0.022 |
| 6.12 | 0.000 | 0.014 | 0.016 | 0.018 | 0.017 | 0.017 |
| 6.38 | 0.000 | 0.011 | 0.013 | 0.014 | 0.014 | 0.014 |
| 6.62 | 0.000 | 0.009 | 0.010 | 0.011 | 0.012 | 0.011 |
| 6.88 | 0.000 | 0.007 | 0.007 | 0.009 | 0.010 | 0.009 |
| 7.12 | 0.000 | 0.006 | 0.006 | 0.007 | 0.008 | 0.008 |
| 7.38 | 0.000 | 0.004 | 0.005 | 0.006 | 0.006 | 0.006 |
| 7.62 | 0.000 | 0.003 | 0.004 | 0.005 | 0.005 | 0.005 |
| 7.88 | 0.000 | 0.003 | 0.003 | 0.004 | 0.004 | 0.004 |
| 8.12 | 0.000 | 0.002 | 0.003 | 0.003 | 0.004 | 0.004 |
| 8.38 | 0.000 | 0.002 | 0.002 | 0.003 | 0.003 | 0.003 |
| 8.62 | 0.000 | 0.002 | 0.002 | 0.002 | 0.003 | 0.003 |
| 8.88 | 0.000 | 0.002 | 0.002 | 0.002 | 0.002 | 0.002 |
| 9.12 | 0.000 | 0.001 | 0.002 | 0.002 | 0.002 | 0.002 |
| 9.38 | 0.000 | 0.001 | 0.001 | 0.002 | 0.002 | 0.002 |
| 9.62 | 0.000 | 0.001 | 0.001 | 0.001 | 0.001 | 0.001 |
| 9.88 | 0.001 | 0.001 | 0.001 | 0.001 | 0.001 | 0.001 |
| 10.12 | 0.000 | 0.001 | 0.001 | 0.001 | 0.001 | 0.001 |
| 10.38 | 0.000 | 0.001 | 0.001 | 0.001 | 0.001 | 0.001 |
| 10.62 | 0.000 | 0.000 | 0.000 | 0.001 | 0.001 | 0.001 |
| 10.88 | 0.000 | 0.000 | 0.000 | 0.001 | 0.001 | 0.001 |

The spectrum of Cs in 1/THz, smoothed by a Gaussian of σ = 0.15 THz, up to 13.4 THz and without the empty rows:

| THz | Harmonic | 300 K | 350 K | 425 K | 500 K | 550 K |
| --- | --- | --- | --- | --- | --- | --- |
| 0.12 | 0.027 | 0.044 | 0.052 | 0.043 | 0.061 | 0.063 |
| 0.38 | 0.103 | 0.145 | 0.180 | 0.149 | 0.180 | 0.187 |
| 0.62 | 0.273 | 0.310 | 0.352 | 0.351 | 0.365 | 0.381 |
| 0.88 | 0.462 | 0.486 | 0.491 | 0.541 | 0.537 | 0.559 |
| 1.12 | 0.561 | 0.585 | 0.588 | 0.611 | 0.614 | 0.614 |
| 1.38 | 0.582 | 0.582 | 0.587 | 0.582 | 0.579 | 0.555 |
| 1.62 | 0.583 | 0.498 | 0.475 | 0.467 | 0.456 | 0.448 |
| 1.88 | 0.362 | 0.350 | 0.333 | 0.322 | 0.315 | 0.324 |
| 2.12 | 0.208 | 0.226 | 0.225 | 0.222 | 0.217 | 0.219 |
| 2.38 | 0.153 | 0.165 | 0.163 | 0.158 | 0.152 | 0.148 |
| 2.62 | 0.137 | 0.128 | 0.123 | 0.117 | 0.111 | 0.104 |
| 2.88 | 0.107 | 0.102 | 0.095 | 0.094 | 0.086 | 0.077 |
| 3.12 | 0.103 | 0.085 | 0.074 | 0.074 | 0.065 | 0.063 |
| 3.38 | 0.099 | 0.069 | 0.057 | 0.057 | 0.051 | 0.052 |
| 3.62 | 0.067 | 0.053 | 0.045 | 0.045 | 0.042 | 0.043 |
| 3.88 | 0.048 | 0.042 | 0.038 | 0.036 | 0.036 | 0.034 |
| 4.12 | 0.040 | 0.032 | 0.030 | 0.030 | 0.029 | 0.026 |
| 4.38 | 0.029 | 0.024 | 0.022 | 0.023 | 0.022 | 0.020 |
| 4.62 | 0.024 | 0.017 | 0.015 | 0.017 | 0.016 | 0.014 |
| 4.88 | 0.013 | 0.012 | 0.011 | 0.012 | 0.011 | 0.010 |
| 5.12 | 0.006 | 0.008 | 0.008 | 0.008 | 0.008 | 0.007 |
| 5.38 | 0.002 | 0.005 | 0.005 | 0.006 | 0.006 | 0.006 |
| 5.62 | 0.000 | 0.004 | 0.004 | 0.004 | 0.004 | 0.004 |
| 5.88 | 0.000 | 0.003 | 0.003 | 0.003 | 0.003 | 0.003 |
| 6.12 | 0.000 | 0.002 | 0.002 | 0.003 | 0.003 | 0.003 |
| 6.38 | 0.000 | 0.002 | 0.002 | 0.002 | 0.002 | 0.002 |
| 6.62 | 0.000 | 0.001 | 0.001 | 0.002 | 0.002 | 0.002 |
| 6.88 | 0.000 | 0.001 | 0.001 | 0.001 | 0.001 | 0.002 |
| 7.12 | 0.000 | 0.001 | 0.001 | 0.001 | 0.001 | 0.001 |
| 7.38 | 0.000 | 0.001 | 0.001 | 0.001 | 0.001 | 0.001 |
| 7.62 | 0.000 | 0.000 | 0.001 | 0.001 | 0.001 | 0.001 |
| 7.88 | 0.000 | 0.000 | 0.000 | 0.001 | 0.001 | 0.001 |
| 8.12 | 0.000 | 0.000 | 0.000 | 0.000 | 0.000 | 0.001 |

The spectrum of Au in 1/THz, smoothed by a Gaussian of σ = 0.15 THz, up to 13.4 THz and without the empty rows:

| THz | Harmonic | 300 K | 350 K | 425 K | 500 K | 550 K |
| --- | --- | --- | --- | --- | --- | --- |
| 0.12 | 0.083 | 0.117 | 0.127 | 0.124 | 0.162 | 0.213 |
| 0.38 | 0.269 | 0.367 | 0.401 | 0.374 | 0.405 | 0.402 |
| 0.62 | 0.615 | 0.556 | 0.627 | 0.553 | 0.587 | 0.508 |
| 0.88 | 0.559 | 0.577 | 0.638 | 0.559 | 0.577 | 0.503 |
| 1.12 | 0.589 | 0.543 | 0.539 | 0.516 | 0.478 | 0.458 |
| 1.38 | 0.524 | 0.408 | 0.387 | 0.408 | 0.357 | 0.368 |
| 1.62 | 0.259 | 0.239 | 0.230 | 0.265 | 0.237 | 0.252 |
| 1.88 | 0.127 | 0.145 | 0.135 | 0.164 | 0.162 | 0.174 |
| 2.12 | 0.096 | 0.115 | 0.100 | 0.118 | 0.129 | 0.139 |
| 2.38 | 0.085 | 0.101 | 0.086 | 0.098 | 0.106 | 0.115 |
| 2.62 | 0.070 | 0.086 | 0.080 | 0.083 | 0.092 | 0.098 |
| 2.88 | 0.056 | 0.076 | 0.070 | 0.071 | 0.079 | 0.084 |
| 3.12 | 0.050 | 0.062 | 0.059 | 0.062 | 0.066 | 0.068 |
| 3.38 | 0.046 | 0.054 | 0.052 | 0.056 | 0.056 | 0.054 |
| 3.62 | 0.058 | 0.055 | 0.049 | 0.052 | 0.047 | 0.044 |
| 3.88 | 0.071 | 0.045 | 0.041 | 0.042 | 0.036 | 0.032 |
| 4.12 | 0.052 | 0.026 | 0.027 | 0.025 | 0.024 | 0.021 |
| 4.38 | 0.013 | 0.013 | 0.014 | 0.013 | 0.013 | 0.012 |
| 4.62 | 0.003 | 0.007 | 0.007 | 0.007 | 0.008 | 0.008 |
| 4.88 | 0.002 | 0.004 | 0.004 | 0.005 | 0.005 | 0.005 |
| 5.12 | 0.002 | 0.003 | 0.003 | 0.003 | 0.004 | 0.004 |
| 5.38 | 0.001 | 0.002 | 0.002 | 0.002 | 0.003 | 0.003 |
| 5.62 | 0.000 | 0.001 | 0.002 | 0.002 | 0.002 | 0.002 |
| 5.88 | 0.000 | 0.001 | 0.001 | 0.002 | 0.002 | 0.002 |
| 6.12 | 0.000 | 0.001 | 0.001 | 0.001 | 0.001 | 0.002 |
| 6.38 | 0.000 | 0.001 | 0.001 | 0.001 | 0.001 | 0.001 |
| 6.62 | 0.000 | 0.001 | 0.001 | 0.001 | 0.001 | 0.001 |
| 6.88 | 0.000 | 0.001 | 0.001 | 0.001 | 0.001 | 0.001 |
| 7.12 | 0.000 | 0.001 | 0.001 | 0.001 | 0.001 | 0.001 |
| 7.38 | 0.000 | 0.001 | 0.001 | 0.001 | 0.001 | 0.001 |
| 7.62 | 0.000 | 0.001 | 0.001 | 0.001 | 0.001 | 0.001 |
| 7.88 | 0.000 | 0.001 | 0.001 | 0.001 | 0.001 | 0.002 |
| 8.12 | 0.000 | 0.001 | 0.001 | 0.001 | 0.001 | 0.002 |
| 8.38 | 0.000 | 0.001 | 0.001 | 0.002 | 0.002 | 0.003 |
| 8.62 | 0.000 | 0.002 | 0.002 | 0.002 | 0.003 | 0.003 |
| 8.88 | 0.001 | 0.002 | 0.003 | 0.004 | 0.004 | 0.004 |
| 9.12 | 0.000 | 0.004 | 0.004 | 0.006 | 0.006 | 0.007 |
| 9.38 | 0.002 | 0.007 | 0.008 | 0.010 | 0.009 | 0.013 |
| 9.62 | 0.007 | 0.014 | 0.016 | 0.022 | 0.018 | 0.027 |
| 9.88 | 0.012 | 0.042 | 0.039 | 0.063 | 0.046 | 0.057 |
| 10.12 | 0.078 | 0.106 | 0.079 | 0.109 | 0.085 | 0.088 |
| 10.38 | 0.189 | 0.116 | 0.079 | 0.088 | 0.075 | 0.074 |
| 10.62 | 0.053 | 0.053 | 0.037 | 0.034 | 0.033 | 0.035 |
| 10.88 | 0.002 | 0.011 | 0.010 | 0.009 | 0.011 | 0.014 |
| 11.12 | 0.000 | 0.003 | 0.003 | 0.003 | 0.005 | 0.006 |
| 11.38 | 0.000 | 0.001 | 0.002 | 0.002 | 0.003 | 0.003 |
| 11.62 | 0.000 | 0.001 | 0.001 | 0.001 | 0.001 | 0.002 |
| 11.88 | 0.000 | 0.001 | 0.001 | 0.001 | 0.001 | 0.001 |
| 12.12 | 0.000 | 0.000 | 0.000 | 0.001 | 0.001 | 0.001 |
| 12.38 | 0.000 | 0.000 | 0.000 | 0.000 | 0.001 | 0.001 |
| 12.62 | 0.000 | 0.000 | 0.000 | 0.000 | 0.000 | 0.001 |

The spectrum of Hg in 1/THz, smoothed by a Gaussian of σ = 0.15 THz, up to 13.4 THz and without the empty rows:

| THz | Harmonic | 300 K | 350 K | 425 K | 500 K | 550 K |
| --- | --- | --- | --- | --- | --- | --- |
| 0.12 | 0.096 | 0.111 | 0.111 | 0.113 | 0.134 | 0.150 |
| 0.38 | 0.199 | 0.304 | 0.329 | 0.319 | 0.344 | 0.354 |
| 0.62 | 0.431 | 0.507 | 0.549 | 0.548 | 0.557 | 0.575 |
| 0.88 | 0.646 | 0.638 | 0.654 | 0.662 | 0.661 | 0.669 |
| 1.12 | 0.725 | 0.639 | 0.632 | 0.623 | 0.612 | 0.589 |
| 1.38 | 0.570 | 0.488 | 0.475 | 0.463 | 0.440 | 0.417 |
| 1.62 | 0.352 | 0.308 | 0.295 | 0.290 | 0.269 | 0.261 |
| 1.88 | 0.212 | 0.184 | 0.178 | 0.176 | 0.168 | 0.165 |
| 2.12 | 0.114 | 0.116 | 0.113 | 0.112 | 0.117 | 0.113 |
| 2.38 | 0.073 | 0.082 | 0.079 | 0.078 | 0.084 | 0.079 |
| 2.62 | 0.059 | 0.061 | 0.059 | 0.059 | 0.061 | 0.059 |
| 2.88 | 0.043 | 0.048 | 0.046 | 0.046 | 0.047 | 0.046 |
| 3.12 | 0.031 | 0.036 | 0.036 | 0.036 | 0.037 | 0.036 |
| 3.38 | 0.027 | 0.026 | 0.027 | 0.027 | 0.028 | 0.027 |
| 3.62 | 0.018 | 0.020 | 0.021 | 0.020 | 0.021 | 0.021 |
| 3.88 | 0.013 | 0.015 | 0.016 | 0.016 | 0.016 | 0.016 |
| 4.12 | 0.010 | 0.011 | 0.012 | 0.012 | 0.012 | 0.012 |
| 4.38 | 0.008 | 0.009 | 0.009 | 0.009 | 0.009 | 0.009 |
| 4.62 | 0.008 | 0.007 | 0.007 | 0.007 | 0.007 | 0.007 |
| 4.88 | 0.006 | 0.006 | 0.005 | 0.006 | 0.006 | 0.006 |
| 5.12 | 0.004 | 0.005 | 0.004 | 0.005 | 0.005 | 0.005 |
| 5.38 | 0.002 | 0.003 | 0.003 | 0.004 | 0.004 | 0.005 |
| 5.62 | 0.000 | 0.003 | 0.003 | 0.003 | 0.004 | 0.004 |
| 5.88 | 0.000 | 0.002 | 0.002 | 0.003 | 0.003 | 0.004 |
| 6.12 | 0.000 | 0.002 | 0.002 | 0.003 | 0.003 | 0.003 |
| 6.38 | 0.000 | 0.001 | 0.002 | 0.002 | 0.003 | 0.003 |
| 6.62 | 0.000 | 0.001 | 0.002 | 0.002 | 0.002 | 0.003 |
| 6.88 | 0.000 | 0.001 | 0.001 | 0.002 | 0.002 | 0.002 |
| 7.12 | 0.000 | 0.001 | 0.001 | 0.002 | 0.002 | 0.002 |
| 7.38 | 0.000 | 0.001 | 0.001 | 0.002 | 0.002 | 0.002 |
| 7.62 | 0.000 | 0.001 | 0.001 | 0.002 | 0.002 | 0.002 |
| 7.88 | 0.000 | 0.001 | 0.001 | 0.002 | 0.002 | 0.003 |
| 8.12 | 0.000 | 0.001 | 0.001 | 0.002 | 0.003 | 0.003 |
| 8.38 | 0.001 | 0.001 | 0.002 | 0.003 | 0.003 | 0.004 |
| 8.62 | 0.000 | 0.002 | 0.002 | 0.003 | 0.004 | 0.005 |
| 8.88 | 0.001 | 0.002 | 0.003 | 0.005 | 0.005 | 0.007 |
| 9.12 | 0.000 | 0.004 | 0.005 | 0.007 | 0.009 | 0.009 |
| 9.38 | 0.001 | 0.008 | 0.008 | 0.012 | 0.013 | 0.014 |
| 9.62 | 0.003 | 0.014 | 0.015 | 0.019 | 0.020 | 0.021 |
| 9.88 | 0.021 | 0.026 | 0.025 | 0.029 | 0.028 | 0.029 |
| 10.12 | 0.030 | 0.039 | 0.036 | 0.038 | 0.035 | 0.036 |
| 10.38 | 0.066 | 0.044 | 0.041 | 0.044 | 0.038 | 0.040 |
| 10.62 | 0.048 | 0.043 | 0.040 | 0.044 | 0.038 | 0.039 |
| 10.88 | 0.013 | 0.043 | 0.039 | 0.041 | 0.036 | 0.034 |
| 11.12 | 0.038 | 0.042 | 0.034 | 0.031 | 0.026 | 0.024 |
| 11.38 | 0.055 | 0.032 | 0.022 | 0.018 | 0.014 | 0.014 |
| 11.62 | 0.038 | 0.016 | 0.010 | 0.008 | 0.008 | 0.008 |
| 11.88 | 0.005 | 0.006 | 0.004 | 0.004 | 0.004 | 0.004 |
| 12.12 | 0.000 | 0.002 | 0.002 | 0.002 | 0.002 | 0.002 |
| 12.38 | 0.000 | 0.001 | 0.001 | 0.001 | 0.002 | 0.002 |
| 12.62 | 0.000 | 0.001 | 0.001 | 0.001 | 0.001 | 0.001 |
| 12.88 | 0.000 | 0.001 | 0.001 | 0.001 | 0.001 | 0.001 |
| 13.12 | 0.000 | 0.000 | 0.000 | 0.001 | 0.001 | 0.001 |

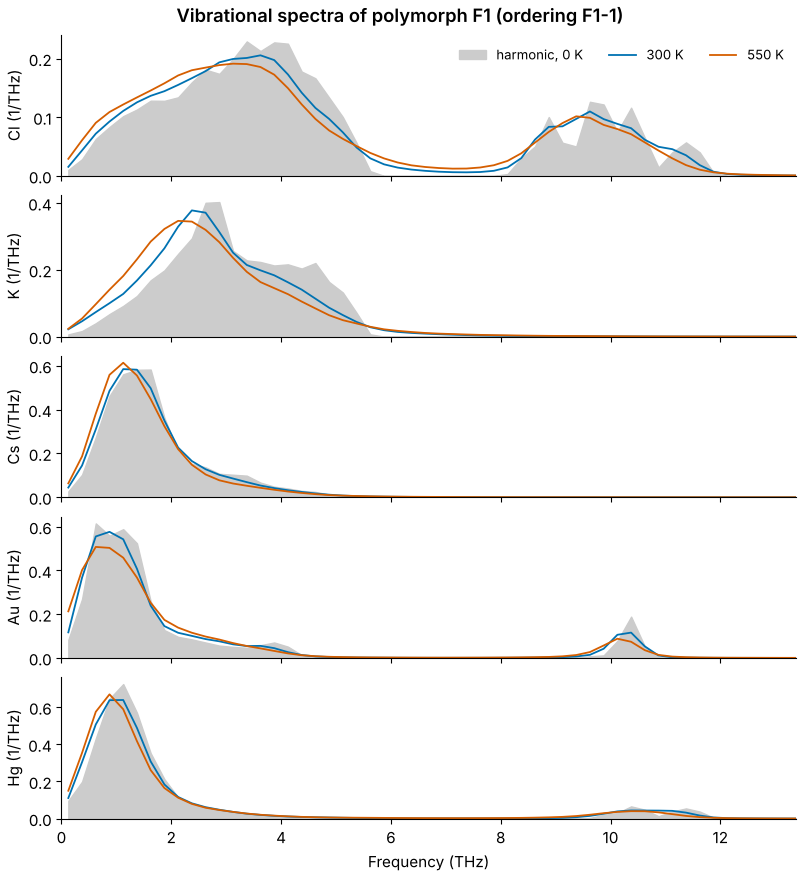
Each element's vibrational spectrum in polymorph F1 (ordering F1-1), from its velocities at 300 and 550 K, over the harmonic spectrum of the same box at 0 K (grey). Each curve has an area of 1.

Each element's mean frequency is the first moment of its spectrum before smoothing, from 0.2 THz to a quarter above the highest harmonic mode. Broad tails count in it, so it can rise while the peaks fall. The table has it in THz, with the error from the scatter between parts of the run, and its change from the harmonic one.

| Element | Harmonic | 300 K | 350 K | 425 K | 500 K | 550 K |
| --- | --- | --- | --- | --- | --- | --- |
| Cl | 4.75 | 4.74 ± 0.01 (−0.2%) | 4.53 ± 0.05 (−4.5%) | 4.65 ± 0.06 (−2.1%) | 4.51 ± 0.04 (−4.9%) | 4.56 ± 0.01 (−3.9%) |
| K | 3.10 | 2.86 ± 0.03 (−7.7%) | 2.80 ± 0.02 (−9.5%) | 2.81 ± 0.02 (−9.2%) | 2.72 ± 0.03 (−12.1%) | 2.69 ± 0.02 (−13.0%) |
| Cs | 1.69 | 1.64 ± 0.02 (−3.0%) | 1.59 ± 0.02 (−6.0%) | 1.59 ± 0.01 (−5.8%) | 1.56 ± 0.02 (−7.8%) | 1.54 ± 0.02 (−8.9%) |
| Au | 2.11 | 2.15 ± 0.08 (+2.0%) | 1.92 ± 0.07 (−8.9%) | 2.14 ± 0.09 (+1.3%) | 2.01 ± 0.10 (−4.6%) | 2.13 ± 0.01 (+0.9%) |
| Hg | 2.03 | 2.05 ± 0.04 (+0.9%) | 1.94 ± 0.04 (−4.6%) | 1.99 ± 0.05 (−1.9%) | 1.93 ± 0.05 (−4.7%) | 1.94 ± 0.02 (−4.4%) |

### Ordering F1-2

#### The box

Relaxed again in the learned potential, the cell has 45 atoms, with a = 9.182, b = 9.364 and c = 15.598 Å, α = 101.4°, β = 98.0° and γ = 92.0°. Its volume is 28.867 Å³ per atom, 0.1% more than in r²SCAN+rVV10. This is the smallest cell with its shortest edges, and all directions below refer to it.

| Atom | Element | x | y | z |
| --- | --- | --- | --- | --- |
| 1 | Cl | 0.9186 | 0.7365 | 0.4978 |
| 2 | Cl | 0.3626 | 0.0658 | 0.0635 |
| 3 | Cl | 0.2307 | 0.3807 | 0.3200 |
| 4 | Cl | 0.7247 | 0.3647 | 0.3830 |
| 5 | Cl | 0.9972 | 0.9682 | 0.1280 |
| 6 | Cl | 0.8068 | 0.1136 | 0.7670 |
| 7 | Cl | 0.4587 | 0.0606 | 0.3021 |
| 8 | Cl | 0.8348 | 0.5361 | 0.8698 |
| 9 | Cl | 0.2823 | 0.8417 | 0.4194 |
| 10 | Cl | 0.4401 | 0.2784 | 0.6849 |
| 11 | Cl | 0.8947 | 0.5587 | 0.2465 |
| 12 | Cl | 0.8085 | 0.3884 | 0.6221 |
| 13 | Cl | 0.5460 | 0.6381 | 0.5528 |
| 14 | Cl | 0.6056 | 0.0091 | 0.5249 |
| 15 | Cl | 0.0802 | 0.3437 | 0.0163 |
| 16 | Cl | 0.1026 | 0.1254 | 0.5912 |
| 17 | Cl | 0.5480 | 0.4143 | 0.1788 |
| 18 | Cl | 0.9892 | 0.7630 | 0.7426 |
| 19 | Cl | 0.2741 | 0.6950 | 0.1797 |
| 20 | Cl | 0.5119 | 0.7433 | 0.8127 |
| 21 | Cl | 0.4629 | 0.4274 | 0.9420 |
| 22 | Cl | 0.1792 | 0.7115 | 0.9395 |
| 23 | Cl | 0.2632 | 0.0771 | 0.8268 |
| 24 | Cl | 0.9145 | 0.0177 | 0.3561 |
| 25 | Cl | 0.7295 | 0.1482 | 0.0002 |
| 26 | Cl | 0.1859 | 0.4734 | 0.5565 |
| 27 | Cl | 0.6435 | 0.7882 | 0.1045 |
| 28 | K | 0.7066 | 0.1227 | 0.1972 |
| 29 | K | 0.7812 | 0.4931 | 0.0501 |
| 30 | K | 0.0214 | 0.0015 | 0.9333 |
| 31 | K | 0.4618 | 0.3012 | 0.4846 |
| 32 | Cs | 0.2794 | 0.8361 | 0.6363 |
| 33 | Cs | 0.1363 | 0.4070 | 0.7769 |
| 34 | Cs | 0.6022 | 0.7255 | 0.3404 |
| 35 | Au | 0.6573 | 0.9273 | 0.7875 |
| 36 | Au | 0.0731 | 0.2010 | 0.3404 |
| 37 | Hg | 0.6414 | 0.4034 | 0.7754 |
| 38 | Hg | 0.2350 | 0.9987 | 0.2076 |
| 39 | Hg | 0.4087 | 0.7479 | 0.0241 |
| 40 | Hg | 0.3129 | 0.3931 | 0.0984 |
| 41 | Hg | 0.8549 | 0.0645 | 0.5575 |
| 42 | Hg | 0.0962 | 0.6959 | 0.3281 |
| 43 | Hg | 0.9482 | 0.4332 | 0.4769 |
| 44 | Hg | 0.4882 | 0.1288 | 0.9217 |
| 45 | Hg | 0.7772 | 0.6924 | 0.6396 |

It was repeated 2×2×2 times, which gives 360 atoms and a box 18.1 Å wide at its narrowest. The time step was 3 fs, set by the lightest atom.

#### Heating until it flows

Three independent runs began at 100 K and were heated at 20 K/ps at zero pressure, with the cell free to change size and shape. The first run's table has every element. Each row is a mean over 2 ps. An element's order is the projection of its 20 strongest Bragg amplitudes on those of the crystal at rest, Re Σ F(hkl) F₀(hkl)* / Σ |F₀(hkl)|². Vibration lowers it gently, and melting takes it to 0. Its move is the mean squared shift, in Å², of its atoms' mean positions since two rows before. The order counts as lost from where its mean over the atoms stays under 0.25, which sliding layers or turning groups can bring about too. The box flows from where every element's move stays over 1.5 Å².

| T (K) | Enthalpy (meV/atom) | V (Å³/atom) | Cl order | K order | Cs order | Au order | Hg order | Mean order | Cl move | K move | Cs move | Au move | Hg move |
| --- | --- | --- | --- | --- | --- | --- | --- | --- | --- | --- | --- | --- | --- |
| 120 | 0.0 | 29.266 | 0.95 | 0.97 | 0.98 | 0.98 | 0.97 | 0.96 | 0.00 | 0.00 | 0.00 | 0.00 | 0.00 |
| 160 | 9.9 | 29.338 | 0.94 | 0.96 | 0.97 | 0.98 | 0.97 | 0.95 | 0.01 | 0.00 | 0.01 | 0.01 | 0.01 |
| 199 | 21.7 | 29.450 | 0.92 | 0.96 | 0.96 | 0.97 | 0.95 | 0.93 | 0.01 | 0.03 | 0.01 | 0.01 | 0.01 |
| 239 | 32.3 | 29.778 | 0.90 | 0.94 | 0.95 | 0.96 | 0.94 | 0.92 | 0.01 | 0.11 | 0.02 | 0.02 | 0.02 |
| 279 | 42.8 | 29.862 | 0.89 | 0.93 | 0.94 | 0.95 | 0.94 | 0.91 | 0.02 | 0.22 | 0.02 | 0.02 | 0.03 |
| 319 | 54.2 | 30.151 | 0.86 | 0.93 | 0.93 | 0.94 | 0.91 | 0.89 | 0.03 | 0.14 | 0.03 | 0.03 | 0.04 |
| 358 | 64.1 | 30.371 | 0.85 | 0.92 | 0.93 | 0.95 | 0.91 | 0.88 | 0.03 | 0.31 | 0.02 | 0.04 | 0.03 |
| 398 | 76.6 | 30.506 | 0.81 | 0.91 | 0.91 | 0.94 | 0.89 | 0.84 | 0.04 | 0.08 | 0.05 | 0.04 | 0.04 |
| 438 | 85.2 | 30.688 | 0.80 | 0.89 | 0.91 | 0.92 | 0.88 | 0.84 | 0.05 | 0.25 | 0.04 | 0.06 | 0.05 |
| 478 | 100.0 | 30.903 | 0.76 | 0.85 | 0.88 | 0.92 | 0.85 | 0.80 | 0.07 | 0.27 | 0.06 | 0.06 | 0.07 |
| 518 | 107.0 | 31.172 | 0.78 | 0.86 | 0.88 | 0.91 | 0.85 | 0.81 | 0.08 | 0.12 | 0.07 | 0.09 | 0.07 |
| 557 | 121.0 | 31.230 | 0.73 | 0.83 | 0.86 | 0.87 | 0.83 | 0.77 | 0.16 | 0.16 | 0.08 | 0.12 | 0.11 |
| 597 | 131.1 | 31.660 | 0.70 | 0.83 | 0.87 | 0.85 | 0.81 | 0.75 | 0.17 | 0.29 | 0.09 | 0.27 | 0.11 |
| 637 | 146.4 | 31.792 | 0.66 | 0.78 | 0.85 | 0.86 | 0.79 | 0.72 | 0.29 | 0.27 | 0.15 | 0.24 | 0.20 |
| 677 | 154.5 | 31.874 | 0.63 | 0.79 | 0.81 | 0.86 | 0.77 | 0.70 | 0.34 | 0.18 | 0.14 | 0.31 | 0.23 |
| 716 | 168.2 | 32.343 | 0.63 | 0.74 | 0.77 | 0.87 | 0.73 | 0.68 | 0.42 | 0.27 | 0.23 | 0.52 | 0.34 |
| 756 | 185.0 | 32.900 | 0.58 | 0.72 | 0.79 | 0.80 | 0.69 | 0.64 | 0.61 | 0.35 | 0.27 | 0.69 | 0.37 |
| 796 | 201.1 | 33.277 | 0.47 | 0.68 | 0.72 | 0.75 | 0.64 | 0.55 | 0.61 | 0.42 | 0.24 | 0.75 | 0.46 |
| 836 | 218.9 | 34.012 | 0.33 | 0.60 | 0.65 | 0.61 | 0.51 | 0.42 | 1.63 | 0.66 | 0.75 | 1.69 | 1.20 |
| 876 | 234.9 | 34.722 | 0.19 | 0.37 | 0.46 | 0.39 | 0.31 | 0.26 | 3.42 | 1.70 | 1.34 | 3.37 | 1.91 |
| 915 | 260.0 | 35.617 | 0.07 | 0.27 | 0.46 | 0.13 | 0.21 | 0.14 | 6.85 | 2.55 | 1.37 | 7.10 | 3.99 |
| 955 | 274.8 | 36.263 | 0.02 | 0.04 | 0.24 | 0.00 | 0.11 | 0.05 | 8.13 | 6.46 | 4.61 | 6.81 | 5.38 |
| 995 | 292.4 | 37.249 | -0.01 | 0.06 | 0.18 | 0.00 | 0.05 | 0.02 | 7.20 | 8.21 | 4.29 | 5.17 | 5.13 |
| 1035 | 313.3 | 37.785 | 0.00 | 0.02 | 0.06 | -0.02 | 0.05 | 0.01 | 10.20 | 8.97 | 8.88 | 6.60 | 6.36 |
| 1074 | 333.9 | 38.047 | 0.02 | 0.02 | 0.05 | -0.01 | 0.00 | 0.02 | 11.12 | 12.58 | 9.10 | 6.69 | 9.23 |
| 1114 | 343.5 | 39.089 | 0.00 | 0.00 | 0.03 | 0.00 | -0.01 | 0.00 | 13.94 | 18.90 | 17.02 | 10.64 | 11.11 |

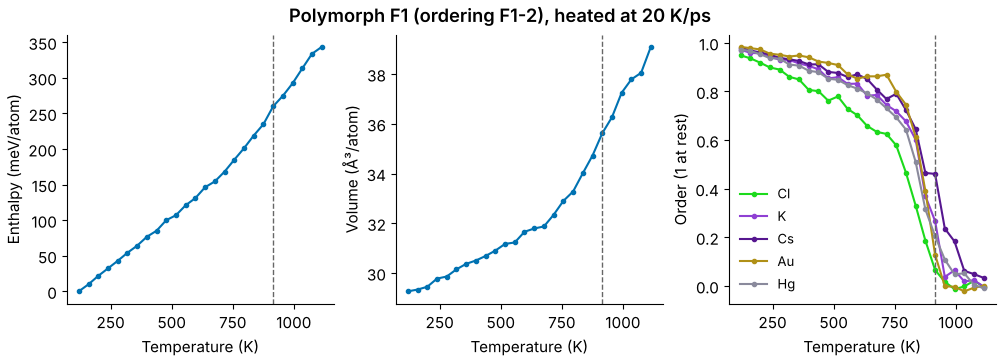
The enthalpy (from the first point), volume and each element's order as polymorph F1 (ordering F1-2) is heated at 20 K/ps in the learned potential. The dashed line, at 915 K, is where the order's mean over the atoms falls under 0.25 for good.

Heated at 20 K/ps, the crystal lost its order at about 915 K, and all its atoms flowed from about 955 K. A perfect crystal with no surface superheats at this rate, so it would melt below where it flowed.

Another run, with the order's mean over the atoms, and the least move among the elements:

| T (K) | Enthalpy (meV/atom) | V (Å³/atom) | Mean order | Move |
| --- | --- | --- | --- | --- |
| 120 | 0.0 | 29.258 | 0.97 | 0.00 |
| 160 | 11.0 | 29.405 | 0.95 | 0.00 |
| 199 | 22.0 | 29.514 | 0.94 | 0.01 |
| 239 | 30.5 | 29.620 | 0.93 | 0.01 |
| 279 | 42.4 | 29.876 | 0.91 | 0.01 |
| 319 | 53.3 | 30.128 | 0.87 | 0.03 |
| 358 | 66.3 | 30.227 | 0.86 | 0.02 |
| 398 | 74.9 | 30.408 | 0.86 | 0.03 |
| 438 | 89.7 | 30.600 | 0.83 | 0.04 |
| 478 | 100.7 | 31.232 | 0.80 | 0.03 |
| 518 | 112.6 | 31.466 | 0.80 | 0.08 |
| 557 | 124.7 | 31.426 | 0.76 | 0.09 |
| 597 | 133.1 | 31.723 | 0.75 | 0.09 |
| 637 | 146.2 | 32.172 | 0.71 | 0.08 |
| 677 | 150.4 | 32.340 | 0.70 | 0.11 |
| 716 | 170.8 | 32.408 | 0.67 | 0.18 |
| 756 | 188.9 | 32.922 | 0.58 | 0.25 |
| 796 | 208.6 | 33.678 | 0.42 | 0.47 |
| 836 | 228.8 | 34.426 | 0.25 | 1.05 |
| 876 | 249.4 | 35.295 | 0.10 | 2.71 |
| 915 | 270.2 | 35.651 | 0.05 | 3.28 |
| 955 | 289.7 | 36.183 | 0.03 | 4.44 |
| 995 | 303.1 | 37.507 | 0.02 | 6.29 |
| 1035 | 321.4 | 38.260 | 0.02 | 6.92 |
| 1074 | 322.9 | 39.007 | 0.02 | 6.13 |

Another run, with the order's mean over the atoms, and the least move among the elements:

| T (K) | Enthalpy (meV/atom) | V (Å³/atom) | Mean order | Move |
| --- | --- | --- | --- | --- |
| 120 | 0.0 | 29.181 | 0.96 | 0.00 |
| 160 | 10.3 | 29.379 | 0.95 | 0.01 |
| 199 | 20.3 | 29.559 | 0.93 | 0.01 |
| 239 | 31.4 | 29.655 | 0.92 | 0.01 |
| 279 | 44.2 | 29.979 | 0.90 | 0.01 |
| 319 | 53.7 | 30.178 | 0.89 | 0.01 |
| 358 | 65.2 | 30.358 | 0.87 | 0.03 |
| 398 | 72.5 | 30.496 | 0.87 | 0.03 |
| 438 | 85.3 | 30.326 | 0.85 | 0.03 |
| 478 | 97.5 | 30.460 | 0.81 | 0.06 |
| 518 | 110.6 | 31.243 | 0.79 | 0.03 |
| 557 | 122.4 | 31.583 | 0.76 | 0.13 |
| 597 | 135.8 | 31.873 | 0.72 | 0.08 |
| 637 | 149.7 | 32.094 | 0.68 | 0.22 |
| 677 | 156.2 | 32.098 | 0.68 | 0.15 |
| 716 | 176.0 | 32.872 | 0.59 | 0.32 |
| 756 | 197.3 | 33.317 | 0.46 | 0.48 |
| 796 | 213.0 | 33.956 | 0.31 | 1.06 |
| 836 | 224.0 | 34.243 | 0.22 | 1.00 |
| 876 | 249.9 | 34.994 | 0.17 | 1.97 |
| 915 | 270.5 | 35.724 | 0.10 | 2.53 |
| 955 | 288.4 | 36.620 | 0.06 | 4.60 |
| 995 | 300.3 | 37.449 | 0.03 | 4.63 |
| 1035 | 314.4 | 38.000 | 0.01 | 7.51 |
| 1074 | 328.2 | 38.972 | 0.00 | 11.44 |
| 1114 | 341.8 | 39.616 | 0.00 | 9.57 |

Read in the same way, the runs give:

| Run | Order lost (K) | Flows (K) |
| --- | --- | --- |
| 1 | 915 | 955 |
| 2 | 836 | 876 |
| 3 | 836 | 876 |

Over 3 independent heating runs the order was lost at 862 ± 27 K. That error is the runs' scatter, and leaves out the potential's own. It is the standard error of the mean, or half the step between rows if that is larger.

#### The crystal beside its own melt

A second copy of the box was melted, and cooled to 680 K. That melt and the crystal were each followed there for 8 ps at zero pressure. The enthalpy is from the crystal at rest. Errors are from five blocks, and are doubled, since blocks so short are correlated.

|  | Enthalpy (meV/atom) | V (Å³/atom) |
| --- | --- | --- |
| Crystal | 202.7 ± 2.4 | 32.865 ± 0.336 |
| Melt | 240.1 ± 4.8 | 36.118 ± 0.760 |

So the heat of melting at that temperature is 240.1 − 202.7 = 37 ± 5 meV per atom, and the volume changes by 36.118/32.865 − 1 = 10%. A melt that is thick at that temperature may not have had time to settle, which those errors leave out.

A surface takes away the barrier to melting, so such a melt was stacked on a slab of the crystal 61.4 Å thick, cut across the c axis where that leaves the least dipole. That gave 1080 atoms, 96.9 Å long, with two interfaces of 374 Å². Copies settled for 4 ps at each temperature and then ran for 40 ps at zero pressure. Melting takes up heat and freezing gives it out, so the enthalpy shows which side grows. The table has it in meV per atom, from the mean of each run's first three values.

| Time (ps) | 530 K | 600 K | 670 K | 740 K | 800 K | 870 K |
| --- | --- | --- | --- | --- | --- | --- |
| 1 | 3.0 | -2.0 | -5.1 | -2.2 | -3.7 | -3.2 |
| 3 | -2.9 | 0.9 | -0.4 | 3.5 | -0.8 | -0.4 |
| 5 | -0.1 | 1.1 | 5.5 | -1.2 | 4.5 | 3.6 |
| 7 | -2.6 | -0.7 | 7.8 | 0.9 | 8.4 | 5.4 |
| 9 | 0.5 | -2.6 | 6.3 | 6.1 | 13.9 | 6.6 |
| 11 | -3.9 | -3.7 | 3.6 | 12.8 | 20.0 | 10.5 |
| 13 | -5.9 | -4.4 | 3.1 | 13.4 | 19.3 | 9.1 |
| 15 | -4.5 | -3.2 | 4.8 | 12.0 | 17.7 | 13.1 |
| 17 | -2.5 | -2.5 | 7.1 | 17.9 | 20.0 | 13.6 |
| 19 | 0.9 | 1.6 | 4.4 | 21.7 | 23.7 | 13.2 |
| 21 | -2.2 | 3.2 | 9.2 | 23.0 | 22.8 | 15.5 |
| 23 | -6.0 | 2.1 | 9.1 | 21.8 | 23.1 | 14.3 |
| 25 | -2.9 | 2.8 | 12.0 | 23.3 | 26.9 | 9.9 |
| 27 | -3.9 | 2.8 | 13.5 | 20.0 | 20.9 | 11.4 |
| 29 | -3.5 | 4.0 | 16.8 | 20.6 | 19.7 | 12.1 |
| 31 | -2.7 | 1.9 | 11.8 | 20.9 | 23.4 | 10.1 |
| 33 | -6.6 | 3.3 | 12.1 | 19.4 | 23.5 | 11.5 |
| 35 | -5.1 | 4.3 | 13.9 | 19.0 | 22.0 | 16.3 |
| 37 | -1.6 | 5.8 | 16.0 | 22.1 | 24.6 | 14.2 |
| 39 | -5.5 | 5.1 | 14.3 | 19.4 | 21.4 | 12.5 |

The mean of the last three values, over the heat of melting of 37 meV per atom, is the run's rise, which is about the share of the box that melted between those times. It misses what melted sooner, so it can be small in a hot run whose slab has gone. Its error is from the scatter between successive values, taken 1.6 times since they are correlated. The table also gives the share of each element's atoms in the slab that ended within 1.5 Å of where they began, and the share of the melt's atoms within 0.7 Å of the crystal's lattice, carried on beyond its faces, at the start and at the end. A run melts if its rise is over 6% and over twice its error. If instead no element kept 30% of its places, its slab counts as gone, by melting while it settled, provided that a colder run melted. Otherwise it has only left its places, as sliding would do too. It grows if half the melt ends on the lattice, or if the enthalpy fell by 6% and the share on the lattice rose by 10 points, since a cold melt also gives out heat by relaxing.

| T (K) | Rise (%) | Cl kept (%) | K kept (%) | Cs kept (%) | Au kept (%) | Hg kept (%) | Melt on the lattice (%) | Verdict |
| --- | --- | --- | --- | --- | --- | --- | --- | --- |
| 530 | -11 ± 8 | 70 | 80 | 79 | 72 | 74 | 2 to 2 | steady |
| 600 | 14 ± 4 | 38 | 55 | 56 | 38 | 49 | 2 to 3 | melts |
| 670 | 39 ± 7 | 11 | 17 | 21 | 12 | 21 | 2 to 2 | melts |
| 740 | 54 ± 8 | 1 | 0 | 0 | 0 | 3 | 2 to 1 | melts |
| 800 | 60 ± 8 | 0 | 0 | 0 | 0 | 2 | 2 to 1 | melts |
| 870 | 38 ± 6 | 0 | 0 | 0 | 0 | 0 | 2 to 2 | melts |

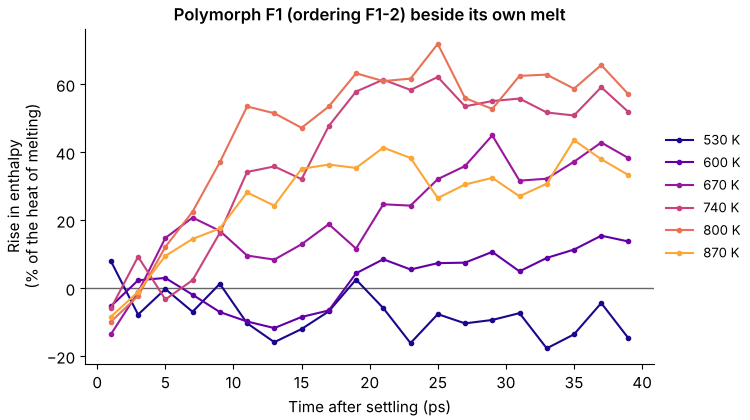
The enthalpy of a box of polymorph F1 (ordering F1-2) and its melt against time, at 6 temperatures, from each run's start and as a share of the heat of melting. A rising line is melting, and a falling one is growth or a relaxing melt. A level line is a slab that neither melts nor grows, or one that has already gone.

Beside its own melt it melted from 600 K, and at 530 K did not clearly melt in 40 ps. It was never seen to grow, so the melting point may be well below 600 K, and below runs in which the slab stood. A complex crystal grows far more slowly than it melts, and a slab this thin can melt a little below the bulk. This is melting to a liquid of the same composition, and a real sample may first split into other compounds, which takes longer than any of these runs.

#### Runs at fixed temperatures

Independent runs began from the crystal at rest. Each settled for 10 ps and was measured for 20 ps at zero pressure, and then ran for 20 ps in its mean cell with a weak thermostat, so that the vibrations are undisturbed. The temperatures were chosen from the runs above. The enthalpy is measured from the crystal at rest, and errors are from five blocks.

| T set (K) | T found (K) | Enthalpy (meV/atom) | V (Å³/atom) | a (Å) | b (Å) | c (Å) | α (°) | β (°) | γ (°) |
| --- | --- | --- | --- | --- | --- | --- | --- | --- | --- |
| 300 | 298 | 79.7 ± 0.7 | 30.053 ± 0.045 | 9.287 ± 0.008 | 9.526 ± 0.016 | 15.798 ± 0.030 | 101.38 ± 0.13 | 98.14 ± 0.12 | 92.62 ± 0.23 |
| 350 | 351 | 94.9 ± 0.5 | 30.468 ± 0.037 | 9.319 ± 0.014 | 9.602 ± 0.018 | 15.898 ± 0.018 | 102.38 ± 0.11 | 98.28 ± 0.18 | 92.35 ± 0.16 |
| 425 | 425 | 116.3 ± 1.0 | 30.814 ± 0.069 | 9.328 ± 0.011 | 9.633 ± 0.013 | 16.017 ± 0.022 | 102.07 ± 0.20 | 98.27 ± 0.08 | 93.36 ± 0.20 |
| 500 | 499 | 139.2 ± 1.8 | 31.432 ± 0.055 | 9.334 ± 0.018 | 9.656 ± 0.012 | 16.299 ± 0.026 | 102.04 ± 0.20 | 98.61 ± 0.06 | 93.26 ± 0.20 |
| 550 | 548 | 153.8 ± 1.9 | 31.448 ± 0.098 | 9.323 ± 0.020 | 9.691 ± 0.010 | 16.247 ± 0.016 | 101.64 ± 0.14 | 98.13 ± 0.13 | 94.23 ± 0.24 |

A run that is still changing shows a drift. These are successive tenths of each measured stretch, as the enthalpy in meV per atom and V in Å³ per atom.

| Tenth | 300 K | 350 K | 425 K | 500 K | 550 K |
| --- | --- | --- | --- | --- | --- |
| 1 | 80.1, 30.016 | 95.1, 30.307 | 115.8, 30.928 | 131.0, 31.061 | 153.7, 31.310 |
| 2 | 82.8, 30.200 | 98.5, 30.390 | 115.3, 30.712 | 134.9, 31.435 | 148.3, 31.163 |
| 3 | 80.4, 30.158 | 94.1, 30.356 | 118.0, 30.901 | 141.2, 31.600 | 149.7, 31.007 |
| 4 | 78.4, 30.081 | 94.7, 30.509 | 116.1, 30.648 | 139.9, 31.324 | 151.8, 31.418 |
| 5 | 80.0, 30.157 | 95.3, 30.436 | 115.5, 30.593 | 136.4, 31.211 | 151.1, 31.520 |
| 6 | 80.3, 29.887 | 94.0, 30.637 | 110.1, 30.566 | 141.8, 31.539 | 153.3, 31.735 |
| 7 | 76.3, 29.906 | 96.1, 30.627 | 117.7, 30.727 | 143.7, 31.617 | 162.3, 31.715 |
| 8 | 78.4, 29.875 | 93.7, 30.473 | 120.4, 31.109 | 144.6, 31.470 | 160.2, 31.661 |
| 9 | 78.5, 30.124 | 94.2, 30.338 | 119.2, 30.970 | 141.7, 31.322 | 154.7, 31.535 |
| 10 | 81.4, 30.129 | 93.4, 30.604 | 114.8, 30.989 | 136.3, 31.738 | 153.3, 31.411 |

Straight lines were put through the runs at 300, 350, 425 and 500 K. They take the two coldest runs, and further ones for as long as the framework stands, no element diffuses and the relaxed frame stays within 3 meV per atom of the coldest's (below). A line's slope is Σ (T − T̄) y / Σ (T − T̄)², where T is the temperature found and Σ (T − T̄)² = 23049 K². With y = ln V, the volume's expansion is 4.958/23049 = 215 ± 17 × 10⁻⁶/K. The same for a, b and c gives 23 ± 10, 63 ± 17 and 150 ± 22 × 10⁻⁶/K. With y the enthalpy in meV, the heat capacity is 6810/23049 = 0.2955 meV/K per atom, or 3.43 ± 0.10 k. The errors are from the blocks' errors, or from the points' scatter about the line where that is larger. These are means over that range with classical nuclei, and a classical harmonic crystal has exactly 3 k.

#### Whether it survives

The last frame of each run was relaxed at 0 K, cell and all. A crystal that only vibrated returns to its starting energy, one that gathered defects ends above it, and an end below it is a lower structure or distortion that this box can hold. The framework counts as standing if the order's mean over the atoms is over 0.2 and some element's is over 0.3.

| T (K) | Cl order | K order | Cs order | Au order | Hg order | Mean order | Relaxed energy (meV/atom) | Relaxed V (Å³/atom) | Atoms off their sites |
| --- | --- | --- | --- | --- | --- | --- | --- | --- | --- |
| 300 | 0.86 | 0.93 | 0.94 | 0.95 | 0.92 | 0.89 | 0.2 | 28.871 | 5 K |
| 350 | 0.83 | 0.90 | 0.92 | 0.95 | 0.90 | 0.86 | 0.1 | 28.868 | 5 K |
| 425 | 0.80 | 0.89 | 0.91 | 0.92 | 0.87 | 0.84 | 0.0 | 28.862 | 5 K |
| 500 | 0.74 | 0.85 | 0.87 | 0.89 | 0.83 | 0.78 | 0.1 | 28.872 | 2 K |
| 550 | 0.67 | 0.82 | 0.85 | 0.78 | 0.78 | 0.72 | 4.3 | 29.113 | 25 Cl, 7 K, 2 Au, 7 Hg |

The framework stood for 50 ps at 300, 350, 425, 500 and 550 K. That from 550 K ended 4.3 meV per atom above the starting structure, with 41 atoms more than 0.7 Å from any starting site of their element. That from 300 K ended level with the starting structure, with 5 atoms more than 0.7 Å from any starting site of their element, and 350, 425 and 500 K gave such a state too. Cl changed place at 550 K without travelling far, whether by hops, by groups that turn or by a part that slid. Most Au atoms were at some time over 1 Å from their first site at 550 K, though no D was resolved. Wide swings, groups that turn or tilt, and a few hops can each do that.

#### Thermal motion

The atoms' paths were followed over the last 40 ps of each run.

The mean squared displacement of Cl, in Å²:

| Time (ps) | 300 K | 350 K | 425 K | 500 K | 550 K |
| --- | --- | --- | --- | --- | --- |
| 0.05 | 0.044 | 0.052 | 0.061 | 0.073 | 0.080 |
| 0.10 | 0.118 | 0.141 | 0.166 | 0.199 | 0.218 |
| 0.15 | 0.185 | 0.223 | 0.264 | 0.322 | 0.352 |
| 0.26 | 0.242 | 0.296 | 0.357 | 0.449 | 0.490 |
| 0.46 | 0.328 | 0.402 | 0.494 | 0.632 | 0.687 |
| 0.77 | 0.378 | 0.469 | 0.582 | 0.777 | 0.851 |
| 1.33 | 0.362 | 0.471 | 0.590 | 0.853 | 0.952 |
| 2.29 | 0.326 | 0.404 | 0.514 | 0.818 | 0.966 |
| 3.98 | 0.321 | 0.411 | 0.534 | 0.809 | 0.974 |
| 6.02 | 0.336 | 0.425 | 0.540 | 0.842 | 1.047 |
| 8.01 | 0.327 | 0.423 | 0.535 | 0.841 | 1.086 |
| 10.00 | 0.332 | 0.413 | 0.542 | 0.885 | 1.137 |
| 11.98 | 0.324 | 0.419 | 0.523 | 0.920 | 1.156 |
| 13.97 | 0.329 | 0.424 | 0.557 | 0.895 | 1.197 |
| 16.01 | 0.341 | 0.427 | 0.530 | 0.919 | 1.271 |

The mean squared displacement of K, in Å²:

| Time (ps) | 300 K | 350 K | 425 K | 500 K | 550 K |
| --- | --- | --- | --- | --- | --- |
| 0.05 | 0.046 | 0.055 | 0.065 | 0.076 | 0.087 |
| 0.10 | 0.146 | 0.176 | 0.208 | 0.247 | 0.283 |
| 0.15 | 0.236 | 0.287 | 0.345 | 0.418 | 0.480 |
| 0.26 | 0.308 | 0.381 | 0.478 | 0.602 | 0.693 |
| 0.46 | 0.341 | 0.416 | 0.524 | 0.678 | 0.754 |
| 0.77 | 0.415 | 0.484 | 0.627 | 0.767 | 0.839 |
| 1.33 | 0.471 | 0.550 | 0.653 | 0.807 | 0.865 |
| 2.29 | 0.524 | 0.589 | 0.658 | 0.770 | 0.854 |
| 3.98 | 0.563 | 0.605 | 0.671 | 0.782 | 0.860 |
| 6.02 | 0.582 | 0.609 | 0.674 | 0.763 | 0.890 |
| 8.01 | 0.591 | 0.628 | 0.688 | 0.763 | 0.870 |
| 10.00 | 0.598 | 0.724 | 0.677 | 0.742 | 0.874 |
| 11.98 | 0.591 | 0.652 | 0.685 | 0.771 | 0.792 |
| 13.97 | 0.642 | 0.659 | 0.702 | 0.742 | 0.895 |
| 16.01 | 0.621 | 0.694 | 0.673 | 0.800 | 0.832 |

The mean squared displacement of Cs, in Å²:

| Time (ps) | 300 K | 350 K | 425 K | 500 K | 550 K |
| --- | --- | --- | --- | --- | --- |
| 0.05 | 0.015 | 0.017 | 0.020 | 0.024 | 0.026 |
| 0.10 | 0.053 | 0.063 | 0.073 | 0.089 | 0.095 |
| 0.15 | 0.106 | 0.124 | 0.145 | 0.179 | 0.190 |
| 0.26 | 0.215 | 0.254 | 0.297 | 0.374 | 0.395 |
| 0.46 | 0.333 | 0.395 | 0.465 | 0.616 | 0.638 |
| 0.77 | 0.327 | 0.386 | 0.463 | 0.635 | 0.659 |
| 1.33 | 0.301 | 0.370 | 0.448 | 0.608 | 0.675 |
| 2.29 | 0.277 | 0.330 | 0.407 | 0.580 | 0.643 |
| 3.98 | 0.274 | 0.346 | 0.429 | 0.583 | 0.618 |
| 6.02 | 0.281 | 0.338 | 0.426 | 0.598 | 0.658 |
| 8.01 | 0.275 | 0.344 | 0.422 | 0.581 | 0.634 |
| 10.00 | 0.279 | 0.322 | 0.412 | 0.580 | 0.663 |
| 11.98 | 0.283 | 0.337 | 0.399 | 0.613 | 0.659 |
| 13.97 | 0.282 | 0.329 | 0.433 | 0.561 | 0.652 |
| 16.01 | 0.292 | 0.355 | 0.446 | 0.610 | 0.615 |

The mean squared displacement of Au, in Å²:

| Time (ps) | 300 K | 350 K | 425 K | 500 K | 550 K |
| --- | --- | --- | --- | --- | --- |
| 0.05 | 0.009 | 0.011 | 0.014 | 0.016 | 0.017 |
| 0.10 | 0.033 | 0.041 | 0.048 | 0.056 | 0.062 |
| 0.15 | 0.069 | 0.084 | 0.100 | 0.115 | 0.126 |
| 0.26 | 0.152 | 0.187 | 0.223 | 0.256 | 0.278 |
| 0.46 | 0.305 | 0.385 | 0.455 | 0.531 | 0.561 |
| 0.77 | 0.400 | 0.540 | 0.615 | 0.755 | 0.778 |
| 1.33 | 0.350 | 0.536 | 0.612 | 0.855 | 0.876 |
| 2.29 | 0.301 | 0.373 | 0.456 | 0.727 | 0.854 |
| 3.98 | 0.283 | 0.413 | 0.506 | 0.715 | 0.868 |
| 6.02 | 0.311 | 0.432 | 0.516 | 0.766 | 0.993 |
| 8.01 | 0.301 | 0.431 | 0.516 | 0.741 | 1.085 |
| 10.00 | 0.295 | 0.430 | 0.510 | 0.801 | 1.137 |
| 11.98 | 0.313 | 0.422 | 0.492 | 0.768 | 1.199 |
| 13.97 | 0.285 | 0.448 | 0.532 | 0.791 | 1.195 |
| 16.01 | 0.312 | 0.464 | 0.489 | 0.777 | 1.347 |

The mean squared displacement of Hg, in Å²:

| Time (ps) | 300 K | 350 K | 425 K | 500 K | 550 K |
| --- | --- | --- | --- | --- | --- |
| 0.05 | 0.009 | 0.011 | 0.013 | 0.016 | 0.017 |
| 0.10 | 0.034 | 0.039 | 0.047 | 0.056 | 0.061 |
| 0.15 | 0.070 | 0.082 | 0.098 | 0.117 | 0.127 |
| 0.26 | 0.158 | 0.185 | 0.220 | 0.267 | 0.288 |
| 0.46 | 0.301 | 0.355 | 0.429 | 0.531 | 0.571 |
| 0.77 | 0.352 | 0.414 | 0.518 | 0.671 | 0.726 |
| 1.33 | 0.336 | 0.406 | 0.516 | 0.706 | 0.780 |
| 2.29 | 0.277 | 0.340 | 0.438 | 0.659 | 0.754 |
| 3.98 | 0.283 | 0.340 | 0.446 | 0.640 | 0.738 |
| 6.02 | 0.294 | 0.356 | 0.454 | 0.624 | 0.729 |
| 8.01 | 0.297 | 0.351 | 0.461 | 0.637 | 0.757 |
| 10.00 | 0.298 | 0.346 | 0.464 | 0.648 | 0.756 |
| 11.98 | 0.280 | 0.345 | 0.442 | 0.657 | 0.733 |
| 13.97 | 0.287 | 0.349 | 0.473 | 0.600 | 0.780 |
| 16.01 | 0.300 | 0.348 | 0.457 | 0.645 | 0.790 |

U is the variance of an atom's position along one direction, for the atoms that kept to one site, with their mean position over each picosecond within 1 Å of it, and B = 8π²U is the thermal factor that diffraction would measure. Their errors are from the scatter among copies of one site, and from how far the run was off its temperature, and are doubled, since the copies don't move independently. The counts and the furthest move compare an atom's mean position in the last picosecond with that in the first, so they leave out vibration and fast turning. D is a sixth of the slope of the mean squared displacement, between a tenth and four tenths of the run. It is resolved if it's over three times its error, from resampling the atoms, and ten atoms went beyond 2 Å, or if it's over twice its error and five went beyond 6 Å. The element then diffuses if two went beyond 6 Å, and otherwise D is an upper limit. Short of that, it changes place if any atom went beyond 2 Å, and strays if over a quarter of its atoms didn't keep to one site. Otherwise it vibrates, off its site if half its atoms ended over 0.5 Å from any.

| T (K) | Element | Atoms | Kept one site | Median from a site (Å) | U (Å²) | B (Å²) | Over 2 Å | Over 6 Å | Furthest (Å) | D (cm²/s) | Verdict |
| --- | --- | --- | --- | --- | --- | --- | --- | --- | --- | --- | --- |
| 300 | Cl | 216 | 212 | 0.15 | 0.0547 ± 0.0009 | 4.32 ± 0.07 | 0 | 0 | 0.6 | not resolved | vibrates |
| 300 | K | 32 | 24 | 0.17 | 0.0483 ± 0.0015 | 3.81 ± 0.11 | 0 | 0 | 1.3 | not resolved | vibrates |
| 300 | Cs | 24 | 24 | 0.17 | 0.0474 ± 0.0017 | 3.74 ± 0.13 | 0 | 0 | 0.6 | not resolved | vibrates |
| 300 | Au | 16 | 16 | 0.21 | 0.0514 ± 0.0038 | 4.06 ± 0.30 | 0 | 0 | 0.6 | not resolved | vibrates |
| 300 | Hg | 72 | 72 | 0.17 | 0.0486 ± 0.0013 | 3.84 ± 0.10 | 0 | 0 | 0.6 | not resolved | vibrates |
| 350 | Cl | 216 | 203 | 0.17 | 0.0684 ± 0.0013 | 5.40 ± 0.10 | 0 | 0 | 1.3 | not resolved | vibrates |
| 350 | K | 32 | 24 | 0.21 | 0.0603 ± 0.0018 | 4.76 ± 0.14 | 0 | 0 | 0.8 | not resolved | vibrates |
| 350 | Cs | 24 | 24 | 0.14 | 0.0568 ± 0.0023 | 4.49 ± 0.18 | 0 | 0 | 0.5 | not resolved | vibrates |
| 350 | Au | 16 | 16 | 0.20 | 0.0711 ± 0.0048 | 5.61 ± 0.38 | 0 | 0 | 0.5 | not resolved | vibrates |
| 350 | Hg | 72 | 69 | 0.19 | 0.0576 ± 0.0017 | 4.55 ± 0.13 | 0 | 0 | 1.6 | not resolved | vibrates |
| 425 | Cl | 216 | 198 | 0.24 | 0.0855 ± 0.0013 | 6.75 ± 0.10 | 0 | 0 | 1.4 | not resolved | vibrates |
| 425 | K | 32 | 24 | 0.26 | 0.0755 ± 0.0021 | 5.96 ± 0.17 | 0 | 0 | 1.4 | not resolved | vibrates |
| 425 | Cs | 24 | 24 | 0.21 | 0.0700 ± 0.0022 | 5.53 ± 0.17 | 0 | 0 | 0.7 | not resolved | vibrates |
| 425 | Au | 16 | 16 | 0.29 | 0.0839 ± 0.0053 | 6.63 ± 0.42 | 0 | 0 | 0.7 | not resolved | vibrates |
| 425 | Hg | 72 | 68 | 0.28 | 0.0725 ± 0.0019 | 5.73 ± 0.15 | 0 | 0 | 1.1 | not resolved | vibrates |
| 500 | Cl | 216 | 114 | 0.28 | 0.1036 ± 0.0021 | 8.18 ± 0.17 | 0 | 0 | 1.2 | not resolved | strays |
| 500 | K | 32 | 22 | 0.25 | 0.0993 ± 0.0026 | 7.84 ± 0.20 | 0 | 0 | 1.4 | not resolved | strays |
| 500 | Cs | 24 | 23 | 0.30 | 0.0956 ± 0.0033 | 7.55 ± 0.26 | 0 | 0 | 0.6 | not resolved | vibrates |
| 500 | Au | 16 | 9 | 0.47 | 0.1156 ± 0.0085 | 9.13 ± 0.67 | 0 | 0 | 1.1 | not resolved | strays |
| 500 | Hg | 72 | 51 | 0.27 | 0.0924 ± 0.0031 | 7.30 ± 0.25 | 0 | 0 | 1.2 | not resolved | strays |
| 550 | Cl | 216 | 98 | 0.43 | 0.1121 ± 0.0026 | 8.85 ± 0.20 | 22 | 0 | 4.2 | at most 3.76e-7 ± 1.13e-7 | changes place |
| 550 | K | 32 | 23 | 0.37 | 0.1229 ± 0.0043 | 9.70 ± 0.34 | 0 | 0 | 1.6 | not resolved | strays |
| 550 | Cs | 24 | 20 | 0.42 | 0.1057 ± 0.0047 | 8.35 ± 0.38 | 0 | 0 | 1.2 | not resolved | vibrates |
| 550 | Au | 16 | 7 | 0.55 | 0.1161 ± 0.0113 | 9.16 ± 0.89 | 1 | 0 | 3.5 | not resolved | changes place |
| 550 | Hg | 72 | 40 | 0.46 | 0.0989 ± 0.0033 | 7.81 ± 0.26 | 2 | 0 | 2.1 | not resolved | changes place |

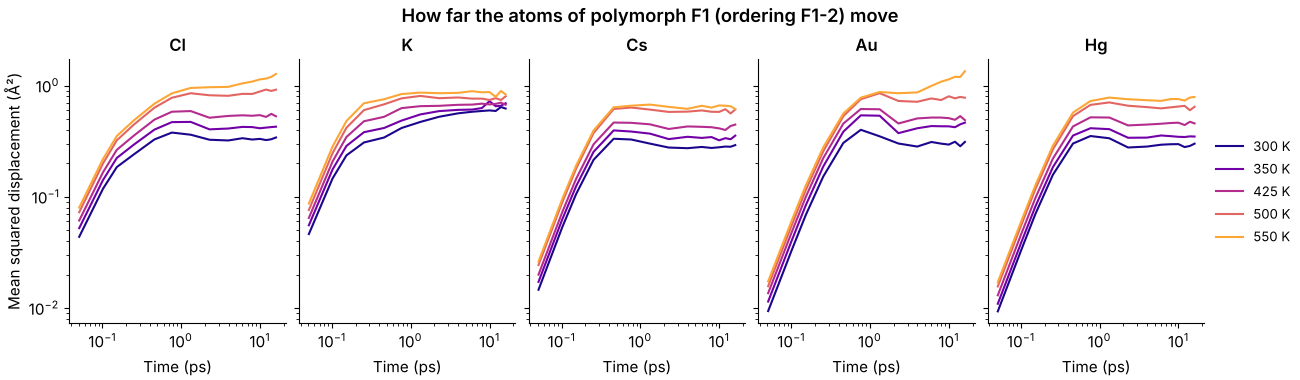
Each element's mean squared displacement against time in polymorph F1 (ordering F1-2), with no defects put in. A level line is bounded motion, such as vibration or a group's turning, and one that keeps rising is hopping, diffusion or the sliding of layers or chains.

#### Radial distributions

g(r) is the density of one element's atoms at a distance r from another's, over their mean density. It was gathered in the mean cell in steps of 0.05 Å, and is printed in steps of 0.1 Å from the first that isn't empty.

At 300 K:

| r (Å) | Cl–Cl | Cl–K | Cl–Cs | Cl–Au | Cl–Hg | K–K | K–Cs | K–Au | K–Hg | Cs–Cs | Cs–Au | Cs–Hg | Au–Au | Au–Hg | Hg–Hg |
| --- | --- | --- | --- | --- | --- | --- | --- | --- | --- | --- | --- | --- | --- | --- | --- |
| 2.05 | 0 | 0 | 0 | 0.01 | 0 | 0 | 0 | 0 | 0 | 0 | 0 | 0 | 0 | 0 | 0 |
| 2.15 | 0 | 0 | 0 | 0.63 | 0.06 | 0 | 0 | 0 | 0 | 0 | 0 | 0 | 0 | 0 | 0 |
| 2.25 | 0 | 0 | 0 | 9.49 | 5.18 | 0 | 0 | 0 | 0 | 0 | 0 | 0 | 0 | 0 | 0 |
| 2.35 | 0 | 0 | 0 | 4.91 | 8.14 | 0 | 0 | 0 | 0 | 0 | 0 | 0 | 0 | 0 | 0 |
| 2.45 | 0 | 0 | 0 | 0.26 | 1.34 | 0 | 0 | 0 | 0 | 0 | 0 | 0 | 0 | 0 | 0 |
| 2.55 | 0 | 0 | 0 | 0 | 0.35 | 0 | 0 | 0 | 0 | 0 | 0 | 0 | 0 | 0 | 0 |
| 2.65 | 0 | 0 | 0 | 0 | 0.86 | 0 | 0 | 0 | 0 | 0 | 0 | 0 | 0 | 0 | 0 |
| 2.75 | 0 | 0.06 | 0 | 0 | 1.58 | 0 | 0 | 0 | 0 | 0 | 0 | 0 | 0 | 0.08 | 0 |
| 2.85 | 0 | 0.57 | 0 | 0.01 | 1.87 | 0 | 0 | 0 | 0 | 0 | 0 | 0 | 0 | 0.71 | 0 |
| 2.95 | 0.01 | 1.82 | 0.01 | 0 | 1.76 | 0 | 0 | 0 | 0 | 0 | 0 | 0 | 0 | 2.29 | 0 |
| 3.05 | 0.05 | 4.22 | 0.08 | 0.04 | 1.49 | 0 | 0 | 0 | 0 | 0 | 0 | 0 | 0 | 3.78 | 0 |
| 3.15 | 0.13 | 5.41 | 0.55 | 0.16 | 1.38 | 0 | 0 | 0.07 | 0 | 0 | 0 | 0 | 0 | 4.61 | 0 |
| 3.25 | 0.31 | 5.02 | 2.05 | 0.36 | 1.08 | 0 | 0 | 0.32 | 0 | 0 | 0 | 0 | 0 | 3.82 | 0.01 |
| 3.35 | 0.70 | 4.06 | 4.14 | 0.68 | 0.86 | 0 | 0 | 0.64 | 0 | 0 | 0 | 0 | 0 | 3.36 | 0.10 |
| 3.45 | 1.20 | 2.83 | 5.35 | 1.07 | 0.73 | 0 | 0 | 1.29 | 0 | 0 | 0.38 | 0 | 0 | 1.96 | 0.19 |
| 3.55 | 1.93 | 1.90 | 5.08 | 1.35 | 0.62 | 0 | 0 | 2.75 | 0 | 0 | 0.77 | 0 | 0 | 0.98 | 0.55 |
| 3.65 | 2.62 | 1.19 | 4.04 | 1.36 | 0.63 | 0 | 0 | 4.27 | 0 | 0 | 1.44 | 0 | 0 | 0.78 | 1.06 |
| 3.75 | 3.00 | 0.74 | 3.05 | 1.54 | 0.59 | 0 | 0 | 4.15 | 0.03 | 0 | 1.95 | 0 | 0 | 0.36 | 1.82 |
| 3.85 | 2.99 | 0.56 | 2.21 | 1.65 | 0.58 | 0 | 0 | 3.39 | 0.14 | 0 | 1.95 | 0 | 0 | 0.20 | 2.37 |
| 3.95 | 2.50 | 0.39 | 1.50 | 1.54 | 0.66 | 0 | 0.01 | 3.17 | 0.27 | 0 | 2.08 | 0.03 | 0 | 0.31 | 2.64 |
| 4.05 | 1.97 | 0.32 | 1.14 | 1.40 | 0.62 | 0.02 | 0 | 2.69 | 0.60 | 0 | 1.48 | 0.06 | 0 | 0.32 | 2.68 |
| 4.15 | 1.49 | 0.32 | 0.80 | 1.22 | 0.73 | 0.10 | 0.04 | 1.82 | 1.19 | 0 | 0.88 | 0.25 | 0 | 0.93 | 2.42 |
| 4.25 | 1.21 | 0.29 | 0.65 | 1.13 | 0.77 | 0.02 | 0 | 1.03 | 2.17 | 0 | 0.41 | 0.56 | 0 | 1.00 | 1.81 |
| 4.35 | 0.94 | 0.33 | 0.55 | 0.89 | 0.82 | 0.15 | 0.05 | 0.96 | 2.94 | 0.13 | 0.44 | 1.34 | 0 | 1.41 | 1.36 |
| 4.45 | 0.96 | 0.37 | 0.43 | 0.81 | 0.90 | 0.45 | 0.22 | 0.42 | 3.52 | 0.09 | 0.12 | 2.46 | 0 | 1.58 | 1.14 |
| 4.55 | 1.32 | 0.35 | 0.38 | 0.70 | 0.97 | 0.63 | 0.22 | 0.18 | 3.77 | 0.15 | 0 | 3.92 | 0 | 2.06 | 0.81 |
| 4.65 | 1.18 | 0.39 | 0.32 | 0.57 | 1.04 | 1.01 | 0.54 | 0.08 | 3.65 | 0.20 | 0 | 5.12 | 0 | 2.13 | 0.61 |
| 4.75 | 0.71 | 0.43 | 0.27 | 0.46 | 1.03 | 1.09 | 0.95 | 0.03 | 3.33 | 0.40 | 0 | 5.78 | 0 | 1.90 | 0.59 |
| 4.85 | 0.52 | 0.46 | 0.25 | 0.42 | 1.06 | 0.86 | 1.12 | 0.03 | 2.90 | 0.75 | 0 | 5.31 | 0 | 1.80 | 0.51 |
| 4.95 | 0.44 | 0.46 | 0.21 | 0.37 | 0.95 | 1.03 | 1.48 | 0.01 | 2.24 | 0.75 | 0 | 4.40 | 0 | 1.55 | 0.48 |
| 5.05 | 0.42 | 0.53 | 0.21 | 0.51 | 0.86 | 1.16 | 1.85 | 0 | 1.96 | 1.01 | 0 | 3.22 | 0 | 1.38 | 0.45 |
| 5.15 | 0.38 | 0.57 | 0.19 | 0.66 | 0.78 | 1.54 | 2.25 | 0.04 | 1.56 | 1.27 | 0 | 2.14 | 0 | 1.15 | 0.47 |
| 5.25 | 0.37 | 0.67 | 0.20 | 1.01 | 0.75 | 2.16 | 2.52 | 0 | 1.07 | 1.20 | 0 | 1.42 | 0 | 1.01 | 0.41 |
| 5.35 | 0.38 | 0.83 | 0.27 | 1.33 | 0.77 | 2.67 | 2.45 | 0.01 | 0.79 | 1.66 | 0.06 | 0.84 | 0 | 0.72 | 0.41 |
| 5.45 | 0.42 | 0.94 | 0.31 | 1.74 | 0.83 | 2.64 | 3.03 | 0.10 | 0.68 | 1.95 | 0.05 | 0.58 | 0 | 0.50 | 0.57 |
| 5.55 | 0.50 | 0.99 | 0.37 | 2.09 | 0.91 | 2.17 | 3.28 | 0.13 | 0.61 | 2.28 | 0.27 | 0.43 | 0 | 0.37 | 0.60 |
| 5.65 | 0.64 | 0.96 | 0.45 | 2.17 | 0.90 | 2.11 | 3.30 | 0.45 | 0.72 | 2.73 | 0.34 | 0.37 | 0 | 0.28 | 0.81 |
| 5.75 | 0.80 | 0.88 | 0.54 | 2.22 | 0.88 | 1.95 | 3.17 | 0.76 | 0.84 | 2.51 | 0.61 | 0.45 | 0 | 0.20 | 0.98 |
| 5.85 | 1.01 | 0.84 | 0.69 | 2.19 | 0.84 | 1.46 | 2.83 | 1.03 | 0.90 | 2.14 | 0.95 | 0.48 | 0 | 0.09 | 0.97 |
| 5.95 | 1.18 | 0.76 | 0.81 | 1.92 | 0.74 | 1.24 | 2.26 | 1.77 | 0.99 | 1.55 | 1.24 | 0.57 | 0 | 0.06 | 0.95 |

At 350 K:

| r (Å) | Cl–Cl | Cl–K | Cl–Cs | Cl–Au | Cl–Hg | K–K | K–Cs | K–Au | K–Hg | Cs–Cs | Cs–Au | Cs–Hg | Au–Au | Au–Hg | Hg–Hg |
| --- | --- | --- | --- | --- | --- | --- | --- | --- | --- | --- | --- | --- | --- | --- | --- |
| 2.15 | 0 | 0 | 0 | 0.84 | 0.12 | 0 | 0 | 0 | 0 | 0 | 0 | 0 | 0 | 0 | 0 |
| 2.25 | 0 | 0 | 0 | 9.32 | 4.89 | 0 | 0 | 0 | 0 | 0 | 0 | 0 | 0 | 0 | 0 |
| 2.35 | 0 | 0 | 0 | 5.10 | 8.08 | 0 | 0 | 0 | 0 | 0 | 0 | 0 | 0 | 0 | 0 |
| 2.45 | 0 | 0 | 0 | 0.28 | 1.77 | 0 | 0 | 0 | 0 | 0 | 0 | 0 | 0 | 0 | 0 |
| 2.55 | 0 | 0 | 0 | 0 | 0.50 | 0 | 0 | 0 | 0 | 0 | 0 | 0 | 0 | 0 | 0 |
| 2.65 | 0 | 0 | 0 | 0 | 1.01 | 0 | 0 | 0 | 0 | 0 | 0 | 0 | 0 | 0.02 | 0 |
| 2.75 | 0 | 0.10 | 0 | 0 | 1.42 | 0 | 0 | 0 | 0 | 0 | 0 | 0 | 0 | 0.32 | 0 |
| 2.85 | 0 | 0.71 | 0 | 0 | 1.69 | 0 | 0 | 0 | 0 | 0 | 0 | 0 | 0 | 1.25 | 0 |
| 2.95 | 0.01 | 2.38 | 0.02 | 0.03 | 1.75 | 0 | 0 | 0 | 0 | 0 | 0 | 0 | 0 | 2.66 | 0 |
| 3.05 | 0.05 | 3.88 | 0.15 | 0.10 | 1.55 | 0 | 0 | 0 | 0 | 0 | 0 | 0 | 0 | 3.61 | 0.01 |
| 3.15 | 0.17 | 4.64 | 0.77 | 0.22 | 1.34 | 0 | 0 | 0.07 | 0 | 0 | 0 | 0 | 0 | 4.04 | 0.01 |
| 3.25 | 0.36 | 4.90 | 2.21 | 0.39 | 1.02 | 0 | 0 | 0.52 | 0 | 0 | 0.04 | 0 | 0 | 3.44 | 0.05 |
| 3.35 | 0.68 | 3.87 | 3.87 | 0.70 | 0.84 | 0 | 0 | 0.93 | 0 | 0 | 0 | 0 | 0 | 2.91 | 0.10 |
| 3.45 | 1.17 | 2.84 | 5.01 | 1.12 | 0.77 | 0 | 0 | 1.61 | 0 | 0 | 0.23 | 0 | 0 | 2.07 | 0.32 |
| 3.55 | 1.85 | 1.97 | 4.96 | 1.45 | 0.68 | 0 | 0 | 2.79 | 0 | 0 | 0.48 | 0 | 0 | 1.26 | 0.66 |
| 3.65 | 2.46 | 1.37 | 3.85 | 1.42 | 0.64 | 0 | 0 | 3.15 | 0.02 | 0 | 1.01 | 0 | 0 | 0.76 | 1.05 |
| 3.75 | 2.94 | 0.98 | 3.10 | 1.47 | 0.60 | 0 | 0 | 3.64 | 0.05 | 0 | 1.78 | 0.01 | 0 | 0.55 | 1.49 |
| 3.85 | 2.84 | 0.67 | 2.09 | 1.33 | 0.60 | 0 | 0 | 3.83 | 0.17 | 0 | 1.97 | 0.01 | 0 | 0.47 | 2.09 |
| 3.95 | 2.42 | 0.48 | 1.62 | 1.41 | 0.59 | 0 | 0 | 3.26 | 0.43 | 0 | 1.93 | 0.06 | 0 | 0.29 | 2.22 |
| 4.05 | 2.00 | 0.41 | 1.21 | 1.37 | 0.66 | 0.04 | 0 | 2.62 | 0.68 | 0 | 1.50 | 0.18 | 0 | 0.59 | 2.38 |
| 4.15 | 1.60 | 0.36 | 0.93 | 1.19 | 0.71 | 0.04 | 0 | 1.91 | 1.27 | 0 | 1.30 | 0.36 | 0 | 0.84 | 2.20 |
| 4.25 | 1.22 | 0.31 | 0.69 | 1.05 | 0.77 | 0.12 | 0.06 | 1.16 | 2.09 | 0 | 0.69 | 0.84 | 0 | 0.99 | 2.02 |
| 4.35 | 1.06 | 0.34 | 0.56 | 0.98 | 0.81 | 0.28 | 0.07 | 0.85 | 2.88 | 0.03 | 0.51 | 1.49 | 0 | 1.32 | 1.69 |
| 4.45 | 1.05 | 0.37 | 0.49 | 0.81 | 0.90 | 0.28 | 0.21 | 0.58 | 3.34 | 0.09 | 0.17 | 2.45 | 0 | 1.63 | 1.25 |
| 4.55 | 1.34 | 0.36 | 0.38 | 0.74 | 0.93 | 0.49 | 0.34 | 0.20 | 3.56 | 0.18 | 0.07 | 3.50 | 0 | 1.71 | 0.94 |
| 4.65 | 1.21 | 0.40 | 0.35 | 0.53 | 1.02 | 0.84 | 0.43 | 0.24 | 3.56 | 0.17 | 0.04 | 4.24 | 0 | 1.72 | 0.86 |
| 4.75 | 0.75 | 0.41 | 0.27 | 0.45 | 1.04 | 0.80 | 0.54 | 0.08 | 3.14 | 0.30 | 0 | 5.29 | 0 | 1.69 | 0.67 |
| 4.85 | 0.55 | 0.43 | 0.26 | 0.43 | 1.02 | 0.81 | 1.16 | 0.06 | 2.92 | 0.50 | 0 | 4.82 | 0 | 1.64 | 0.61 |
| 4.95 | 0.47 | 0.43 | 0.24 | 0.46 | 0.96 | 1.09 | 1.53 | 0.04 | 2.47 | 0.71 | 0 | 4.75 | 0 | 1.50 | 0.56 |
| 5.05 | 0.43 | 0.52 | 0.26 | 0.58 | 0.85 | 1.53 | 2.04 | 0 | 1.97 | 0.94 | 0 | 3.68 | 0 | 1.32 | 0.45 |
| 5.15 | 0.43 | 0.58 | 0.24 | 0.82 | 0.81 | 1.61 | 2.14 | 0.01 | 1.60 | 1.21 | 0 | 2.49 | 0 | 1.16 | 0.41 |
| 5.25 | 0.38 | 0.65 | 0.23 | 1.07 | 0.77 | 2.06 | 2.38 | 0.04 | 1.24 | 1.09 | 0 | 1.68 | 0 | 0.94 | 0.39 |
| 5.35 | 0.39 | 0.75 | 0.28 | 1.27 | 0.82 | 2.24 | 2.53 | 0.08 | 0.90 | 1.60 | 0.02 | 1.02 | 0 | 0.94 | 0.40 |
| 5.45 | 0.45 | 0.82 | 0.34 | 1.61 | 0.88 | 2.44 | 3.12 | 0.13 | 0.71 | 1.82 | 0.14 | 0.65 | 0 | 0.68 | 0.56 |
| 5.55 | 0.51 | 0.87 | 0.37 | 1.87 | 0.92 | 2.39 | 3.11 | 0.25 | 0.70 | 2.85 | 0.36 | 0.48 | 0 | 0.45 | 0.68 |
| 5.65 | 0.65 | 0.94 | 0.40 | 2.07 | 0.94 | 2.06 | 3.22 | 0.40 | 0.65 | 2.05 | 0.52 | 0.36 | 0 | 0.40 | 0.74 |
| 5.75 | 0.82 | 0.94 | 0.55 | 2.30 | 0.86 | 1.71 | 3.08 | 0.66 | 0.75 | 2.34 | 0.87 | 0.43 | 0 | 0.31 | 0.90 |
| 5.85 | 0.97 | 0.87 | 0.60 | 2.02 | 0.82 | 1.42 | 2.77 | 1.08 | 0.86 | 2.30 | 0.91 | 0.46 | 0 | 0.20 | 0.99 |
| 5.95 | 1.13 | 0.88 | 0.77 | 1.97 | 0.80 | 1.38 | 2.10 | 1.76 | 0.87 | 1.70 | 1.39 | 0.45 | 0 | 0.13 | 0.90 |

At 425 K:

| r (Å) | Cl–Cl | Cl–K | Cl–Cs | Cl–Au | Cl–Hg | K–K | K–Cs | K–Au | K–Hg | Cs–Cs | Cs–Au | Cs–Hg | Au–Au | Au–Hg | Hg–Hg |
| --- | --- | --- | --- | --- | --- | --- | --- | --- | --- | --- | --- | --- | --- | --- | --- |
| 2.15 | 0 | 0 | 0 | 1.11 | 0.18 | 0 | 0 | 0 | 0 | 0 | 0 | 0 | 0 | 0 | 0 |
| 2.25 | 0 | 0 | 0 | 8.44 | 5.02 | 0 | 0 | 0 | 0 | 0 | 0 | 0 | 0 | 0 | 0 |
| 2.35 | 0 | 0 | 0 | 5.56 | 7.95 | 0 | 0 | 0 | 0 | 0 | 0 | 0 | 0 | 0 | 0 |
| 2.45 | 0 | 0 | 0 | 0.54 | 1.89 | 0 | 0 | 0 | 0 | 0 | 0 | 0 | 0 | 0 | 0 |
| 2.55 | 0 | 0 | 0 | 0.01 | 0.61 | 0 | 0 | 0 | 0 | 0 | 0 | 0 | 0 | 0 | 0 |
| 2.65 | 0 | 0 | 0 | 0 | 1.00 | 0 | 0 | 0 | 0 | 0 | 0 | 0 | 0 | 0.02 | 0 |
| 2.75 | 0 | 0.15 | 0 | 0 | 1.54 | 0 | 0 | 0 | 0 | 0 | 0 | 0 | 0 | 0.29 | 0 |
| 2.85 | 0 | 0.67 | 0 | 0 | 1.67 | 0 | 0 | 0 | 0 | 0 | 0 | 0 | 0 | 0.98 | 0 |
| 2.95 | 0.01 | 2.18 | 0.02 | 0 | 1.59 | 0 | 0 | 0 | 0 | 0 | 0 | 0 | 0 | 1.88 | 0 |
| 3.05 | 0.07 | 3.83 | 0.13 | 0.04 | 1.45 | 0 | 0 | 0 | 0 | 0 | 0 | 0 | 0 | 3.32 | 0.01 |
| 3.15 | 0.18 | 4.48 | 0.76 | 0.19 | 1.25 | 0 | 0 | 0.18 | 0 | 0 | 0 | 0 | 0 | 3.24 | 0.01 |
| 3.25 | 0.39 | 4.48 | 2.33 | 0.44 | 1.04 | 0 | 0 | 0.50 | 0 | 0 | 0.22 | 0 | 0 | 3.35 | 0.07 |
| 3.35 | 0.72 | 3.83 | 3.74 | 0.68 | 0.81 | 0 | 0 | 1.10 | 0 | 0 | 0.25 | 0 | 0 | 3.10 | 0.12 |
| 3.45 | 1.27 | 2.86 | 4.71 | 1.10 | 0.72 | 0 | 0 | 1.56 | 0 | 0 | 0.35 | 0 | 0 | 2.25 | 0.30 |
| 3.55 | 1.79 | 2.11 | 4.61 | 1.23 | 0.65 | 0 | 0 | 2.56 | 0 | 0 | 0.82 | 0 | 0 | 1.66 | 0.70 |
| 3.65 | 2.38 | 1.52 | 3.82 | 1.39 | 0.63 | 0 | 0 | 3.75 | 0.02 | 0 | 1.41 | 0 | 0 | 1.12 | 1.04 |
| 3.75 | 2.67 | 1.11 | 2.94 | 1.58 | 0.61 | 0.02 | 0 | 3.36 | 0.07 | 0 | 1.67 | 0 | 0 | 0.88 | 1.46 |
| 3.85 | 2.70 | 0.84 | 2.33 | 1.42 | 0.67 | 0 | 0 | 3.54 | 0.14 | 0 | 1.45 | 0.03 | 0 | 0.61 | 2.06 |
| 3.95 | 2.42 | 0.61 | 1.83 | 1.44 | 0.64 | 0.04 | 0.03 | 2.79 | 0.39 | 0 | 1.92 | 0.10 | 0 | 0.61 | 2.34 |
| 4.05 | 2.02 | 0.51 | 1.35 | 1.25 | 0.65 | 0.04 | 0 | 2.72 | 0.77 | 0 | 1.55 | 0.16 | 0 | 0.64 | 2.17 |
| 4.15 | 1.61 | 0.44 | 1.08 | 1.14 | 0.71 | 0.10 | 0.01 | 2.07 | 1.32 | 0 | 1.01 | 0.38 | 0 | 0.88 | 2.10 |
| 4.25 | 1.32 | 0.42 | 0.75 | 1.06 | 0.76 | 0.04 | 0.05 | 1.58 | 2.09 | 0 | 0.65 | 0.74 | 0 | 1.26 | 1.97 |
| 4.35 | 1.11 | 0.37 | 0.63 | 0.89 | 0.85 | 0.11 | 0.10 | 0.76 | 2.47 | 0 | 0.23 | 1.51 | 0 | 1.51 | 1.65 |
| 4.45 | 1.11 | 0.39 | 0.49 | 0.83 | 0.87 | 0.46 | 0.17 | 0.68 | 3.28 | 0.06 | 0.31 | 2.46 | 0 | 1.50 | 1.38 |
| 4.55 | 1.38 | 0.39 | 0.40 | 0.75 | 0.95 | 0.54 | 0.35 | 0.22 | 3.41 | 0.27 | 0.14 | 3.36 | 0 | 1.67 | 1.11 |
| 4.65 | 1.20 | 0.37 | 0.39 | 0.62 | 0.99 | 0.73 | 0.51 | 0.16 | 3.46 | 0.17 | 0.11 | 4.34 | 0 | 1.56 | 0.82 |
| 4.75 | 0.77 | 0.43 | 0.30 | 0.55 | 1.00 | 0.84 | 0.83 | 0.11 | 3.29 | 0.36 | 0.02 | 4.94 | 0 | 1.46 | 0.71 |
| 4.85 | 0.58 | 0.42 | 0.32 | 0.48 | 0.99 | 0.94 | 0.91 | 0.10 | 2.92 | 0.61 | 0 | 4.46 | 0 | 1.46 | 0.60 |
| 4.95 | 0.49 | 0.45 | 0.25 | 0.46 | 0.96 | 1.31 | 1.30 | 0.01 | 2.54 | 0.61 | 0.02 | 4.20 | 0 | 1.35 | 0.48 |
| 5.05 | 0.45 | 0.50 | 0.25 | 0.70 | 0.92 | 1.50 | 1.54 | 0.01 | 2.13 | 0.88 | 0 | 3.61 | 0 | 1.38 | 0.41 |
| 5.15 | 0.42 | 0.55 | 0.23 | 0.73 | 0.86 | 1.46 | 1.87 | 0.03 | 1.74 | 0.80 | 0 | 2.68 | 0 | 1.13 | 0.42 |
| 5.25 | 0.40 | 0.64 | 0.25 | 0.97 | 0.80 | 1.86 | 1.85 | 0.03 | 1.27 | 1.36 | 0.03 | 2.01 | 0 | 0.96 | 0.35 |
| 5.35 | 0.41 | 0.67 | 0.27 | 1.35 | 0.83 | 2.19 | 2.91 | 0.06 | 1.07 | 1.92 | 0.13 | 1.33 | 0 | 0.79 | 0.47 |
| 5.45 | 0.47 | 0.77 | 0.29 | 1.64 | 0.89 | 1.93 | 2.85 | 0.11 | 0.79 | 1.89 | 0.28 | 0.87 | 0 | 0.78 | 0.64 |
| 5.55 | 0.52 | 0.82 | 0.37 | 1.87 | 0.92 | 2.22 | 3.13 | 0.32 | 0.73 | 1.75 | 0.50 | 0.71 | 0 | 0.53 | 0.60 |
| 5.65 | 0.64 | 0.86 | 0.41 | 2.01 | 0.88 | 2.04 | 3.36 | 0.36 | 0.78 | 2.14 | 0.57 | 0.57 | 0 | 0.46 | 0.81 |
| 5.75 | 0.77 | 0.86 | 0.53 | 2.20 | 0.87 | 2.13 | 2.89 | 0.69 | 0.85 | 2.35 | 0.89 | 0.48 | 0 | 0.36 | 0.84 |
| 5.85 | 0.92 | 0.86 | 0.66 | 1.94 | 0.85 | 1.72 | 2.96 | 1.22 | 0.88 | 1.94 | 1.06 | 0.42 | 0 | 0.24 | 0.91 |
| 5.95 | 1.03 | 0.80 | 0.73 | 1.90 | 0.82 | 1.21 | 2.35 | 1.54 | 0.83 | 1.89 | 1.27 | 0.43 | 0 | 0.16 | 0.90 |

At 500 K:

| r (Å) | Cl–Cl | Cl–K | Cl–Cs | Cl–Au | Cl–Hg | K–K | K–Cs | K–Au | K–Hg | Cs–Cs | Cs–Au | Cs–Hg | Au–Au | Au–Hg | Hg–Hg |
| --- | --- | --- | --- | --- | --- | --- | --- | --- | --- | --- | --- | --- | --- | --- | --- |
| 2.05 | 0 | 0 | 0 | 0.01 | 0 | 0 | 0 | 0 | 0 | 0 | 0 | 0 | 0 | 0 | 0 |
| 2.15 | 0 | 0 | 0 | 1.12 | 0.22 | 0 | 0 | 0 | 0 | 0 | 0 | 0 | 0 | 0 | 0 |
| 2.25 | 0 | 0 | 0 | 8.56 | 5.19 | 0 | 0 | 0 | 0 | 0 | 0 | 0 | 0 | 0 | 0 |
| 2.35 | 0 | 0 | 0 | 5.56 | 7.47 | 0 | 0 | 0 | 0 | 0 | 0 | 0 | 0 | 0 | 0 |
| 2.45 | 0 | 0 | 0 | 0.67 | 2.39 | 0 | 0 | 0 | 0 | 0 | 0 | 0 | 0 | 0 | 0 |
| 2.55 | 0 | 0 | 0 | 0.03 | 0.81 | 0 | 0 | 0 | 0 | 0 | 0 | 0 | 0 | 0 | 0 |
| 2.65 | 0 | 0.03 | 0 | 0.01 | 1.12 | 0 | 0 | 0 | 0 | 0 | 0 | 0 | 0 | 0.02 | 0 |
| 2.75 | 0 | 0.18 | 0 | 0 | 1.52 | 0 | 0 | 0 | 0 | 0 | 0 | 0 | 0 | 0.40 | 0 |
| 2.85 | 0.01 | 0.88 | 0 | 0.01 | 1.55 | 0 | 0 | 0 | 0 | 0 | 0 | 0 | 0 | 0.94 | 0 |
| 2.95 | 0.02 | 2.21 | 0.03 | 0.04 | 1.53 | 0 | 0 | 0.04 | 0 | 0 | 0 | 0 | 0 | 2.14 | 0 |
| 3.05 | 0.10 | 3.57 | 0.24 | 0.11 | 1.33 | 0 | 0 | 0.15 | 0 | 0 | 0 | 0 | 0 | 2.73 | 0.02 |
| 3.15 | 0.19 | 3.84 | 1.02 | 0.21 | 1.18 | 0 | 0 | 0.25 | 0 | 0 | 0.05 | 0 | 0 | 3.12 | 0.01 |
| 3.25 | 0.45 | 3.96 | 2.34 | 0.46 | 0.98 | 0 | 0 | 0.71 | 0 | 0 | 0.14 | 0 | 0 | 2.93 | 0.07 |
| 3.35 | 0.76 | 3.76 | 3.69 | 0.65 | 0.89 | 0 | 0 | 1.28 | 0.01 | 0 | 0.17 | 0 | 0 | 2.59 | 0.18 |
| 3.45 | 1.22 | 2.85 | 4.36 | 1.13 | 0.76 | 0 | 0 | 1.81 | 0.01 | 0 | 0.48 | 0 | 0 | 2.08 | 0.34 |
| 3.55 | 1.76 | 2.26 | 4.22 | 1.18 | 0.74 | 0 | 0 | 2.50 | 0.01 | 0 | 0.91 | 0.01 | 0 | 1.86 | 0.72 |
| 3.65 | 2.25 | 1.64 | 3.71 | 1.29 | 0.64 | 0 | 0 | 2.75 | 0.07 | 0 | 1.29 | 0.01 | 0 | 1.51 | 0.99 |
| 3.75 | 2.50 | 1.33 | 3.02 | 1.35 | 0.59 | 0 | 0 | 2.88 | 0.06 | 0 | 1.53 | 0.01 | 0 | 1.18 | 1.45 |
| 3.85 | 2.52 | 1.11 | 2.17 | 1.52 | 0.61 | 0 | 0.02 | 2.98 | 0.25 | 0 | 2.07 | 0.05 | 0 | 1.01 | 1.63 |
| 3.95 | 2.31 | 0.81 | 1.78 | 1.39 | 0.63 | 0.05 | 0 | 2.81 | 0.45 | 0.04 | 1.91 | 0.09 | 0 | 0.87 | 2.11 |
| 4.05 | 1.99 | 0.63 | 1.46 | 1.18 | 0.65 | 0.04 | 0.04 | 2.36 | 0.88 | 0 | 0.99 | 0.28 | 0 | 0.83 | 2.13 |
| 4.15 | 1.71 | 0.57 | 1.09 | 1.09 | 0.65 | 0 | 0.01 | 2.23 | 1.31 | 0 | 1.06 | 0.69 | 0 | 1.05 | 2.07 |
| 4.25 | 1.38 | 0.56 | 0.81 | 1.07 | 0.76 | 0.04 | 0.04 | 1.57 | 2.11 | 0 | 0.79 | 0.95 | 0 | 1.31 | 1.86 |
| 4.35 | 1.20 | 0.43 | 0.67 | 0.87 | 0.85 | 0.21 | 0.11 | 1.14 | 2.52 | 0.17 | 0.35 | 1.65 | 0 | 1.27 | 1.61 |
| 4.45 | 1.23 | 0.40 | 0.58 | 0.77 | 0.90 | 0.32 | 0.27 | 0.76 | 3.08 | 0.06 | 0.17 | 2.15 | 0 | 1.59 | 1.52 |
| 4.55 | 1.39 | 0.39 | 0.46 | 0.70 | 0.91 | 0.47 | 0.28 | 0.64 | 3.25 | 0.16 | 0.21 | 3.14 | 0 | 1.39 | 1.17 |
| 4.65 | 1.19 | 0.40 | 0.41 | 0.62 | 1.03 | 0.71 | 0.46 | 0.47 | 3.33 | 0.18 | 0.02 | 3.78 | 0 | 1.42 | 0.98 |
| 4.75 | 0.86 | 0.45 | 0.39 | 0.67 | 0.95 | 0.85 | 0.60 | 0.18 | 3.15 | 0.37 | 0.11 | 4.23 | 0 | 1.41 | 0.80 |
| 4.85 | 0.61 | 0.41 | 0.30 | 0.62 | 0.99 | 0.96 | 0.85 | 0.15 | 2.74 | 0.54 | 0.06 | 4.26 | 0 | 1.51 | 0.68 |
| 4.95 | 0.52 | 0.44 | 0.31 | 0.61 | 0.90 | 1.07 | 1.30 | 0.16 | 2.41 | 0.55 | 0.02 | 4.00 | 0 | 1.26 | 0.59 |
| 5.05 | 0.47 | 0.47 | 0.27 | 0.73 | 0.92 | 1.38 | 1.49 | 0.04 | 2.11 | 0.72 | 0.04 | 3.32 | 0 | 1.05 | 0.49 |
| 5.15 | 0.45 | 0.49 | 0.28 | 0.91 | 0.86 | 1.45 | 1.81 | 0.09 | 1.77 | 1.32 | 0.02 | 2.94 | 0 | 0.96 | 0.37 |
| 5.25 | 0.46 | 0.59 | 0.33 | 1.14 | 0.87 | 1.73 | 1.96 | 0.13 | 1.37 | 1.44 | 0.09 | 2.13 | 0 | 1.04 | 0.45 |
| 5.35 | 0.46 | 0.60 | 0.31 | 1.33 | 0.87 | 1.71 | 2.59 | 0.23 | 1.23 | 1.58 | 0.15 | 1.68 | 0 | 0.84 | 0.52 |
| 5.45 | 0.50 | 0.66 | 0.34 | 1.50 | 0.90 | 2.13 | 2.65 | 0.35 | 1.05 | 1.89 | 0.45 | 1.14 | 0 | 0.78 | 0.59 |
| 5.55 | 0.54 | 0.80 | 0.40 | 1.66 | 0.95 | 2.25 | 2.78 | 0.44 | 0.94 | 1.70 | 0.67 | 0.96 | 0 | 0.56 | 0.69 |
| 5.65 | 0.61 | 0.80 | 0.43 | 1.97 | 0.92 | 2.20 | 2.80 | 0.49 | 0.92 | 1.80 | 1.05 | 0.82 | 0 | 0.49 | 0.75 |
| 5.75 | 0.74 | 0.82 | 0.53 | 1.90 | 0.90 | 1.96 | 2.88 | 0.79 | 0.87 | 2.18 | 1.00 | 0.61 | 0 | 0.43 | 0.70 |
| 5.85 | 0.86 | 0.83 | 0.64 | 1.83 | 0.88 | 1.81 | 2.75 | 0.90 | 0.86 | 2.16 | 1.15 | 0.53 | 0 | 0.35 | 0.78 |
| 5.95 | 1.00 | 0.89 | 0.75 | 1.69 | 0.87 | 1.29 | 2.35 | 1.25 | 0.78 | 1.86 | 1.09 | 0.47 | 0 | 0.31 | 0.83 |

At 550 K:

| r (Å) | Cl–Cl | Cl–K | Cl–Cs | Cl–Au | Cl–Hg | K–K | K–Cs | K–Au | K–Hg | Cs–Cs | Cs–Au | Cs–Hg | Au–Au | Au–Hg | Hg–Hg |
| --- | --- | --- | --- | --- | --- | --- | --- | --- | --- | --- | --- | --- | --- | --- | --- |
| 2.15 | 0 | 0 | 0 | 1.40 | 0.29 | 0 | 0 | 0 | 0 | 0 | 0 | 0 | 0 | 0 | 0 |
| 2.25 | 0 | 0 | 0 | 8.44 | 4.97 | 0 | 0 | 0 | 0 | 0 | 0 | 0 | 0 | 0 | 0 |
| 2.35 | 0 | 0 | 0 | 5.58 | 7.24 | 0 | 0 | 0 | 0 | 0 | 0 | 0 | 0 | 0 | 0 |
| 2.45 | 0 | 0 | 0 | 0.54 | 2.68 | 0 | 0 | 0 | 0 | 0 | 0 | 0 | 0 | 0 | 0 |
| 2.55 | 0 | 0 | 0 | 0.02 | 1.05 | 0 | 0 | 0 | 0 | 0 | 0 | 0 | 0 | 0 | 0 |
| 2.65 | 0 | 0.03 | 0 | 0 | 1.19 | 0 | 0 | 0 | 0 | 0 | 0 | 0 | 0 | 0.04 | 0 |
| 2.75 | 0 | 0.27 | 0 | 0 | 1.52 | 0 | 0 | 0 | 0 | 0 | 0 | 0 | 0 | 0.42 | 0 |
| 2.85 | 0.01 | 0.97 | 0 | 0.01 | 1.58 | 0 | 0 | 0.04 | 0 | 0 | 0 | 0 | 0 | 1.08 | 0 |
| 2.95 | 0.04 | 2.21 | 0.05 | 0.06 | 1.52 | 0 | 0 | 0 | 0 | 0 | 0 | 0 | 0 | 2.12 | 0 |
| 3.05 | 0.11 | 3.35 | 0.29 | 0.18 | 1.23 | 0 | 0 | 0.15 | 0 | 0 | 0 | 0 | 0 | 2.04 | 0 |
| 3.15 | 0.26 | 4.07 | 1.15 | 0.31 | 1.14 | 0 | 0 | 0.50 | 0 | 0 | 0 | 0 | 0 | 2.98 | 0.02 |
| 3.25 | 0.53 | 3.79 | 2.34 | 0.50 | 1.09 | 0 | 0 | 0.88 | 0 | 0 | 0.13 | 0 | 0 | 2.90 | 0.10 |
| 3.35 | 0.88 | 3.36 | 3.59 | 0.65 | 0.88 | 0 | 0 | 1.56 | 0 | 0 | 0.17 | 0 | 0 | 2.43 | 0.20 |
| 3.45 | 1.36 | 2.76 | 4.27 | 0.92 | 0.77 | 0 | 0 | 1.54 | 0 | 0 | 0.40 | 0 | 0 | 1.89 | 0.39 |
| 3.55 | 1.73 | 2.22 | 3.99 | 1.21 | 0.67 | 0 | 0 | 2.54 | 0 | 0 | 0.72 | 0.01 | 0 | 1.71 | 0.76 |
| 3.65 | 2.16 | 1.77 | 3.47 | 1.33 | 0.61 | 0 | 0 | 3.01 | 0.05 | 0 | 1.29 | 0 | 0 | 1.54 | 1.07 |
| 3.75 | 2.38 | 1.39 | 2.85 | 1.39 | 0.59 | 0 | 0 | 2.93 | 0.14 | 0 | 1.39 | 0.06 | 0 | 1.34 | 1.39 |
| 3.85 | 2.40 | 1.14 | 2.39 | 1.27 | 0.61 | 0 | 0 | 2.45 | 0.25 | 0 | 0.97 | 0.09 | 0 | 1.41 | 1.60 |
| 3.95 | 2.30 | 0.85 | 1.77 | 1.34 | 0.64 | 0.02 | 0.02 | 2.54 | 0.53 | 0 | 1.35 | 0.16 | 0 | 1.15 | 1.99 |
| 4.05 | 2.00 | 0.77 | 1.46 | 1.19 | 0.63 | 0.02 | 0.04 | 2.61 | 0.80 | 0.04 | 1.34 | 0.35 | 0 | 1.17 | 2.15 |
| 4.15 | 1.61 | 0.61 | 1.17 | 1.13 | 0.66 | 0.13 | 0.04 | 1.78 | 1.41 | 0 | 1.20 | 0.63 | 0 | 1.11 | 2.18 |
| 4.25 | 1.39 | 0.58 | 0.85 | 1.03 | 0.72 | 0.18 | 0.04 | 1.85 | 1.95 | 0.11 | 0.72 | 1.23 | 0 | 1.25 | 2.04 |
| 4.35 | 1.18 | 0.49 | 0.69 | 0.82 | 0.77 | 0.32 | 0.15 | 1.35 | 2.35 | 0.13 | 0.56 | 1.75 | 0 | 1.38 | 1.70 |
| 4.45 | 1.21 | 0.50 | 0.59 | 0.80 | 0.88 | 0.27 | 0.15 | 1.02 | 2.82 | 0.29 | 0.63 | 2.37 | 0 | 1.32 | 1.27 |
| 4.55 | 1.40 | 0.43 | 0.49 | 0.71 | 0.98 | 0.52 | 0.38 | 0.52 | 3.08 | 0.34 | 0.58 | 2.78 | 0 | 1.47 | 1.16 |
| 4.65 | 1.19 | 0.43 | 0.42 | 0.70 | 0.99 | 0.66 | 0.51 | 0.43 | 3.17 | 0.27 | 0.26 | 3.35 | 0 | 1.46 | 1.03 |
| 4.75 | 0.80 | 0.40 | 0.35 | 0.70 | 1.00 | 0.84 | 0.90 | 0.22 | 3.12 | 0.65 | 0.17 | 3.95 | 0 | 1.60 | 0.82 |
| 4.85 | 0.61 | 0.43 | 0.33 | 0.65 | 0.97 | 1.11 | 1.03 | 0.32 | 2.87 | 0.57 | 0.35 | 4.05 | 0 | 1.37 | 0.66 |
| 4.95 | 0.53 | 0.46 | 0.32 | 0.68 | 0.94 | 1.14 | 1.40 | 0.22 | 2.37 | 0.75 | 0.20 | 3.82 | 0 | 1.02 | 0.56 |
| 5.05 | 0.49 | 0.48 | 0.29 | 0.90 | 0.92 | 1.28 | 1.41 | 0.20 | 2.35 | 0.58 | 0.13 | 3.38 | 0 | 1.12 | 0.49 |
| 5.15 | 0.48 | 0.52 | 0.28 | 0.94 | 0.87 | 1.65 | 1.58 | 0.24 | 1.89 | 1.01 | 0.14 | 2.88 | 0 | 0.92 | 0.39 |
| 5.25 | 0.46 | 0.57 | 0.29 | 1.13 | 0.88 | 1.69 | 2.23 | 0.18 | 1.63 | 1.57 | 0.24 | 2.33 | 0 | 0.97 | 0.46 |
| 5.35 | 0.50 | 0.62 | 0.32 | 1.33 | 0.90 | 1.88 | 2.25 | 0.19 | 1.29 | 1.36 | 0.43 | 1.72 | 0 | 0.76 | 0.44 |
| 5.45 | 0.48 | 0.68 | 0.37 | 1.59 | 0.92 | 1.96 | 2.55 | 0.34 | 1.15 | 1.48 | 0.61 | 1.40 | 0 | 0.65 | 0.57 |
| 5.55 | 0.56 | 0.71 | 0.44 | 1.76 | 0.93 | 1.86 | 2.66 | 0.47 | 1.06 | 1.66 | 0.64 | 1.04 | 0 | 0.57 | 0.62 |
| 5.65 | 0.66 | 0.71 | 0.47 | 1.75 | 0.96 | 2.08 | 2.82 | 0.52 | 0.92 | 2.02 | 0.79 | 0.78 | 0 | 0.46 | 0.80 |
| 5.75 | 0.78 | 0.77 | 0.54 | 1.80 | 0.91 | 2.01 | 2.62 | 0.77 | 0.89 | 1.78 | 1.13 | 0.63 | 0 | 0.36 | 0.84 |
| 5.85 | 0.88 | 0.88 | 0.67 | 1.73 | 0.89 | 1.75 | 2.55 | 1.05 | 0.83 | 2.13 | 1.23 | 0.57 | 0 | 0.37 | 0.75 |
| 5.95 | 1.02 | 0.82 | 0.74 | 1.65 | 0.88 | 1.28 | 2.50 | 1.31 | 0.87 | 1.59 | 1.37 | 0.50 | 0 | 0.37 | 0.79 |

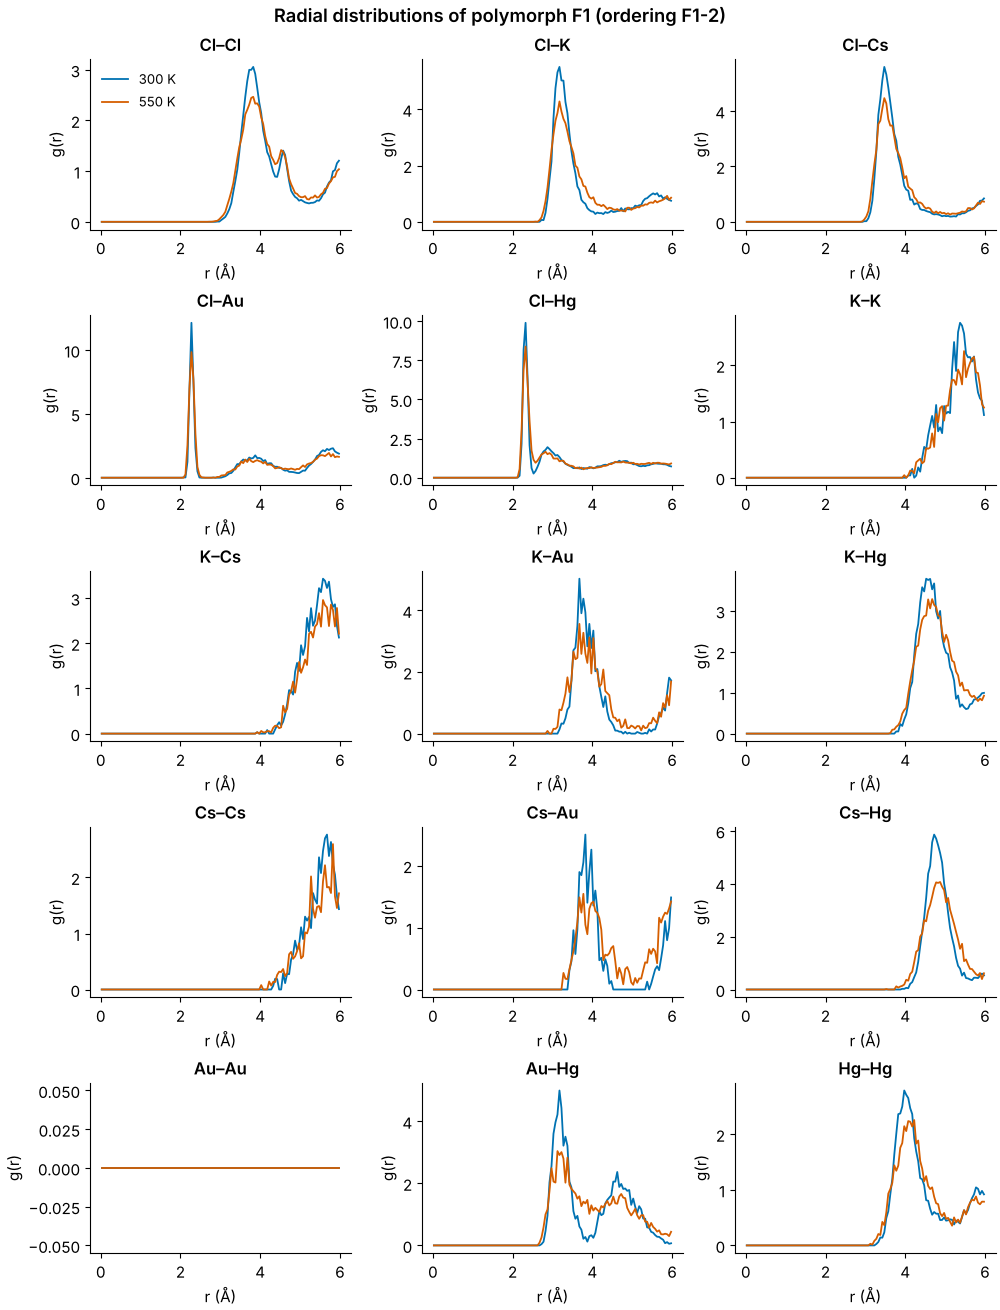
The radial distribution of each pair of elements in polymorph F1 (ordering F1-2), at 300 and 550 K.

The number of neighbours is the integral of 4πr²ρ g(r) out to the minimum after the first peak, on the finer steps. A peak under 0.8 doesn't count, and a pair is left out unless g(r), smoothed, then falls to under 1 and under 0.6 of the peak within the range gathered.

| T (K) | Pair | Peak (Å) | Height | Minimum (Å) | Of the second round the first | Of the first round the second |
| --- | --- | --- | --- | --- | --- | --- |
| 300 | Cl–Cl | 3.83 | 3.1 | 4.40 | 7.77 | 7.77 |
| 350 | Cl–Cl | 3.78 | 3.0 | 5.30 | 11.29 | 11.29 |
| 425 | Cl–Cl | 3.83 | 2.8 | 5.30 | 11.21 | 11.21 |
| 500 | Cl–Cl | 3.83 | 2.6 | 5.25 | 10.95 | 10.95 |
| 550 | Cl–Cl | 3.83 | 2.5 | 5.25 | 10.89 | 10.89 |
| 300 | Cl–K | 3.18 | 5.5 | 4.20 | 1.20 | 8.07 |
| 350 | Cl–K | 3.28 | 4.9 | 4.25 | 1.20 | 8.12 |
| 425 | Cl–K | 3.18 | 4.7 | 4.40 | 1.25 | 8.44 |
| 500 | Cl–K | 3.23 | 4.2 | 4.55 | 1.30 | 8.76 |
| 550 | Cl–K | 3.18 | 4.3 | 4.75 | 1.38 | 9.31 |
| 300 | Cl–Cs | 3.48 | 5.6 | 5.20 | 1.28 | 11.55 |
| 350 | Cl–Cs | 3.48 | 5.1 | 5.20 | 1.28 | 11.49 |
| 425 | Cl–Cs | 3.48 | 4.9 | 5.15 | 1.27 | 11.43 |
| 500 | Cl–Cs | 3.48 | 4.5 | 5.10 | 1.24 | 11.18 |
| 550 | Cl–Cs | 3.48 | 4.5 | 5.15 | 1.25 | 11.22 |
| 300 | Cl–Au | 2.27 | 12.1 | 2.65 | 0.15 | 2.00 |
| 350 | Cl–Au | 2.27 | 10.9 | 2.65 | 0.15 | 2.00 |
| 425 | Cl–Au | 2.27 | 9.5 | 2.75 | 0.15 | 2.00 |
| 500 | Cl–Au | 2.27 | 9.8 | 2.75 | 0.15 | 2.00 |
| 550 | Cl–Au | 2.27 | 9.8 | 2.75 | 0.15 | 2.00 |
| 300 | Cl–Hg | 2.33 | 9.9 | 2.60 | 0.68 | 2.05 |
| 350 | Cl–Hg | 2.33 | 9.8 | 2.60 | 0.69 | 2.07 |
| 425 | Cl–Hg | 2.33 | 9.5 | 2.60 | 0.70 | 2.09 |
| 500 | Cl–Hg | 2.33 | 8.7 | 3.80 | 1.70 | 5.11 |
| 550 | Cl–Hg | 2.33 | 8.4 | 3.80 | 1.71 | 5.12 |
| 300 | K–Au | 3.68 | 5.0 | 5.00 | 0.75 | 1.50 |
| 350 | K–Au | 3.83 | 3.9 | 5.15 | 0.75 | 1.50 |
| 425 | K–Au | 3.62 | 4.0 | 5.05 | 0.75 | 1.50 |
| 500 | K–Au | 3.93 | 3.3 | 5.15 | 0.75 | 1.51 |
| 550 | K–Au | 3.68 | 3.6 | 5.25 | 0.79 | 1.58 |
| 300 | K–Hg | 4.53 | 3.8 | 5.55 | 6.10 | 2.71 |
| 350 | K–Hg | 4.58 | 3.7 | 5.65 | 6.26 | 2.78 |
| 425 | K–Hg | 4.67 | 3.5 | 5.60 | 6.17 | 2.74 |
| 550 | K–Hg | 4.67 | 3.3 | 5.85 | 6.77 | 3.01 |
| 300 | Cs–Au | 3.83 | 2.5 | 4.65 | 0.33 | 0.50 |
| 350 | Cs–Au | 3.93 | 2.1 | 4.85 | 0.33 | 0.50 |
| 425 | Cs–Au | 3.98 | 2.1 | 5.10 | 0.33 | 0.50 |
| 500 | Cs–Au | 3.93 | 2.4 | 5.05 | 0.33 | 0.50 |
| 550 | Cs–Au | 3.78 | 1.5 | 5.05 | 0.36 | 0.54 |
| 300 | Cs–Hg | 4.73 | 5.9 | 5.65 | 7.39 | 2.46 |
| 350 | Cs–Hg | 4.78 | 5.6 | 5.70 | 7.39 | 2.46 |
| 300 | Au–Hg | 3.18 | 5.0 | 3.90 | 2.00 | 0.44 |
| 350 | Au–Hg | 3.12 | 4.1 | 3.95 | 2.03 | 0.45 |
| 425 | Au–Hg | 3.08 | 3.6 | 3.90 | 1.99 | 0.44 |
| 500 | Au–Hg | 3.28 | 3.2 | 4.05 | 2.12 | 0.47 |
| 300 | Hg–Hg | 3.98 | 2.8 | 5.30 | 3.31 | 3.31 |
| 350 | Hg–Hg | 4.08 | 2.5 | 5.25 | 3.25 | 3.25 |
| 425 | Hg–Hg | 3.98 | 2.4 | 5.25 | 3.19 | 3.19 |
| 500 | Hg–Hg | 3.98 | 2.2 | 5.20 | 3.10 | 3.10 |
| 550 | Hg–Hg | 4.23 | 2.3 | 5.20 | 3.12 | 3.12 |

#### Vibrational spectra

Each element's spectrum is the power of the Fourier transform of its velocities, in overlapping windows of 4 ps, with the frequencies corrected for the time step. For comparison the 1080 harmonic modes of the same box were found at 0 K by finite displacements, up to 11.7 THz, and none is imaginary beyond 0.3i THz. The difference between the two is from expansion and anharmonic motion.

The spectrum of Cl in 1/THz, smoothed by a Gaussian of σ = 0.15 THz, up to 13.4 THz and without the empty rows:

| THz | Harmonic | 300 K | 350 K | 425 K | 500 K | 550 K |
| --- | --- | --- | --- | --- | --- | --- |
| 0.12 | 0.007 | 0.016 | 0.016 | 0.018 | 0.024 | 0.026 |
| 0.38 | 0.031 | 0.047 | 0.046 | 0.050 | 0.058 | 0.058 |
| 0.62 | 0.066 | 0.080 | 0.077 | 0.085 | 0.090 | 0.088 |
| 0.88 | 0.083 | 0.099 | 0.098 | 0.108 | 0.112 | 0.108 |
| 1.12 | 0.100 | 0.109 | 0.117 | 0.124 | 0.128 | 0.124 |
| 1.38 | 0.109 | 0.121 | 0.132 | 0.135 | 0.137 | 0.137 |
| 1.62 | 0.130 | 0.136 | 0.144 | 0.143 | 0.149 | 0.148 |
| 1.88 | 0.135 | 0.146 | 0.156 | 0.151 | 0.160 | 0.160 |
| 2.12 | 0.136 | 0.156 | 0.167 | 0.161 | 0.168 | 0.174 |
| 2.38 | 0.157 | 0.168 | 0.175 | 0.173 | 0.176 | 0.182 |
| 2.62 | 0.175 | 0.180 | 0.183 | 0.182 | 0.185 | 0.185 |
| 2.88 | 0.173 | 0.189 | 0.191 | 0.192 | 0.192 | 0.190 |
| 3.12 | 0.200 | 0.197 | 0.199 | 0.199 | 0.195 | 0.194 |
| 3.38 | 0.231 | 0.202 | 0.200 | 0.199 | 0.197 | 0.193 |
| 3.62 | 0.207 | 0.204 | 0.204 | 0.198 | 0.197 | 0.184 |
| 3.88 | 0.207 | 0.202 | 0.203 | 0.191 | 0.183 | 0.173 |
| 4.12 | 0.225 | 0.181 | 0.177 | 0.167 | 0.153 | 0.151 |
| 4.38 | 0.196 | 0.149 | 0.140 | 0.135 | 0.123 | 0.122 |
| 4.62 | 0.168 | 0.121 | 0.113 | 0.108 | 0.099 | 0.097 |
| 4.88 | 0.151 | 0.095 | 0.091 | 0.085 | 0.077 | 0.079 |
| 5.12 | 0.088 | 0.071 | 0.070 | 0.066 | 0.060 | 0.062 |
| 5.38 | 0.054 | 0.049 | 0.049 | 0.049 | 0.047 | 0.047 |
| 5.62 | 0.016 | 0.033 | 0.033 | 0.034 | 0.035 | 0.036 |
| 5.88 | 0.001 | 0.022 | 0.023 | 0.024 | 0.026 | 0.029 |
| 6.12 | 0.000 | 0.016 | 0.017 | 0.018 | 0.020 | 0.023 |
| 6.38 | 0.000 | 0.011 | 0.013 | 0.014 | 0.016 | 0.019 |
| 6.62 | 0.000 | 0.009 | 0.011 | 0.011 | 0.014 | 0.016 |
| 6.88 | 0.000 | 0.008 | 0.009 | 0.010 | 0.012 | 0.014 |
| 7.12 | 0.000 | 0.007 | 0.008 | 0.009 | 0.011 | 0.013 |
| 7.38 | 0.000 | 0.007 | 0.008 | 0.009 | 0.011 | 0.014 |
| 7.62 | 0.000 | 0.007 | 0.009 | 0.010 | 0.012 | 0.015 |
| 7.88 | 0.000 | 0.010 | 0.012 | 0.012 | 0.016 | 0.019 |
| 8.12 | 0.001 | 0.018 | 0.019 | 0.019 | 0.024 | 0.026 |
| 8.38 | 0.021 | 0.036 | 0.035 | 0.034 | 0.038 | 0.038 |
| 8.62 | 0.065 | 0.059 | 0.057 | 0.056 | 0.058 | 0.056 |
| 8.88 | 0.087 | 0.068 | 0.070 | 0.071 | 0.074 | 0.076 |
| 9.12 | 0.055 | 0.073 | 0.077 | 0.082 | 0.083 | 0.088 |
| 9.38 | 0.084 | 0.099 | 0.099 | 0.102 | 0.096 | 0.095 |
| 9.62 | 0.115 | 0.115 | 0.110 | 0.110 | 0.098 | 0.097 |
| 9.88 | 0.094 | 0.098 | 0.093 | 0.094 | 0.088 | 0.089 |
| 10.12 | 0.091 | 0.090 | 0.080 | 0.082 | 0.081 | 0.080 |
| 10.38 | 0.109 | 0.080 | 0.068 | 0.073 | 0.072 | 0.070 |
| 10.62 | 0.057 | 0.057 | 0.051 | 0.056 | 0.057 | 0.055 |
| 10.88 | 0.041 | 0.046 | 0.044 | 0.045 | 0.045 | 0.043 |
| 11.12 | 0.041 | 0.042 | 0.039 | 0.037 | 0.032 | 0.032 |
| 11.38 | 0.050 | 0.029 | 0.026 | 0.023 | 0.019 | 0.020 |
| 11.62 | 0.035 | 0.013 | 0.013 | 0.011 | 0.010 | 0.011 |
| 11.88 | 0.007 | 0.005 | 0.005 | 0.006 | 0.006 | 0.006 |
| 12.12 | 0.000 | 0.003 | 0.003 | 0.003 | 0.004 | 0.004 |
| 12.38 | 0.000 | 0.002 | 0.002 | 0.002 | 0.002 | 0.003 |
| 12.62 | 0.000 | 0.001 | 0.001 | 0.002 | 0.002 | 0.002 |
| 12.88 | 0.000 | 0.001 | 0.001 | 0.001 | 0.001 | 0.002 |
| 13.12 | 0.000 | 0.001 | 0.001 | 0.001 | 0.001 | 0.001 |
| 13.38 | 0.000 | 0.001 | 0.001 | 0.001 | 0.001 | 0.001 |

The spectrum of K in 1/THz, smoothed by a Gaussian of σ = 0.15 THz, up to 13.4 THz and without the empty rows:

| THz | Harmonic | 300 K | 350 K | 425 K | 500 K | 550 K |
| --- | --- | --- | --- | --- | --- | --- |
| 0.12 | 0.006 | 0.023 | 0.021 | 0.021 | 0.020 | 0.018 |
| 0.38 | 0.019 | 0.046 | 0.043 | 0.050 | 0.053 | 0.048 |
| 0.62 | 0.042 | 0.076 | 0.072 | 0.087 | 0.096 | 0.086 |
| 0.88 | 0.068 | 0.103 | 0.104 | 0.119 | 0.144 | 0.126 |
| 1.12 | 0.090 | 0.127 | 0.140 | 0.157 | 0.194 | 0.177 |
| 1.38 | 0.125 | 0.160 | 0.177 | 0.214 | 0.235 | 0.242 |
| 1.62 | 0.180 | 0.211 | 0.224 | 0.266 | 0.279 | 0.300 |
| 1.88 | 0.199 | 0.268 | 0.279 | 0.300 | 0.321 | 0.336 |
| 2.12 | 0.250 | 0.321 | 0.333 | 0.338 | 0.347 | 0.364 |
| 2.38 | 0.309 | 0.355 | 0.374 | 0.365 | 0.351 | 0.366 |
| 2.62 | 0.417 | 0.353 | 0.366 | 0.342 | 0.320 | 0.323 |
| 2.88 | 0.387 | 0.315 | 0.307 | 0.289 | 0.272 | 0.275 |
| 3.12 | 0.241 | 0.261 | 0.243 | 0.239 | 0.233 | 0.236 |
| 3.38 | 0.218 | 0.220 | 0.210 | 0.203 | 0.201 | 0.196 |
| 3.62 | 0.220 | 0.198 | 0.194 | 0.180 | 0.172 | 0.164 |
| 3.88 | 0.209 | 0.186 | 0.175 | 0.160 | 0.147 | 0.140 |
| 4.12 | 0.210 | 0.172 | 0.153 | 0.138 | 0.127 | 0.119 |
| 4.38 | 0.216 | 0.146 | 0.130 | 0.119 | 0.104 | 0.101 |
| 4.62 | 0.220 | 0.117 | 0.108 | 0.098 | 0.082 | 0.082 |
| 4.88 | 0.140 | 0.088 | 0.084 | 0.074 | 0.064 | 0.064 |
| 5.12 | 0.068 | 0.063 | 0.065 | 0.054 | 0.049 | 0.049 |
| 5.38 | 0.094 | 0.043 | 0.048 | 0.040 | 0.037 | 0.035 |
| 5.62 | 0.060 | 0.030 | 0.031 | 0.029 | 0.027 | 0.026 |
| 5.88 | 0.004 | 0.022 | 0.021 | 0.021 | 0.022 | 0.021 |
| 6.12 | 0.000 | 0.016 | 0.016 | 0.016 | 0.017 | 0.016 |
| 6.38 | 0.000 | 0.012 | 0.012 | 0.012 | 0.014 | 0.013 |
| 6.62 | 0.000 | 0.009 | 0.010 | 0.010 | 0.011 | 0.010 |
| 6.88 | 0.000 | 0.007 | 0.008 | 0.008 | 0.009 | 0.009 |
| 7.12 | 0.000 | 0.006 | 0.006 | 0.006 | 0.007 | 0.007 |
| 7.38 | 0.000 | 0.005 | 0.005 | 0.005 | 0.005 | 0.006 |
| 7.62 | 0.000 | 0.004 | 0.004 | 0.004 | 0.004 | 0.005 |
| 7.88 | 0.000 | 0.003 | 0.004 | 0.004 | 0.004 | 0.004 |
| 8.12 | 0.000 | 0.003 | 0.003 | 0.003 | 0.003 | 0.004 |
| 8.38 | 0.000 | 0.002 | 0.002 | 0.003 | 0.003 | 0.003 |
| 8.62 | 0.000 | 0.002 | 0.002 | 0.002 | 0.002 | 0.003 |
| 8.88 | 0.000 | 0.002 | 0.002 | 0.002 | 0.002 | 0.002 |
| 9.12 | 0.000 | 0.001 | 0.002 | 0.002 | 0.002 | 0.002 |
| 9.38 | 0.000 | 0.001 | 0.001 | 0.001 | 0.002 | 0.002 |
| 9.62 | 0.000 | 0.001 | 0.001 | 0.001 | 0.001 | 0.001 |
| 9.88 | 0.000 | 0.001 | 0.001 | 0.001 | 0.001 | 0.001 |
| 10.12 | 0.000 | 0.001 | 0.001 | 0.001 | 0.001 | 0.001 |
| 10.38 | 0.000 | 0.001 | 0.001 | 0.001 | 0.001 | 0.001 |
| 10.62 | 0.000 | 0.000 | 0.001 | 0.001 | 0.001 | 0.001 |
| 10.88 | 0.000 | 0.000 | 0.000 | 0.000 | 0.001 | 0.001 |

The spectrum of Cs in 1/THz, smoothed by a Gaussian of σ = 0.15 THz, up to 13.4 THz and without the empty rows:

| THz | Harmonic | 300 K | 350 K | 425 K | 500 K | 550 K |
| --- | --- | --- | --- | --- | --- | --- |
| 0.12 | 0.023 | 0.049 | 0.043 | 0.047 | 0.061 | 0.060 |
| 0.38 | 0.110 | 0.157 | 0.146 | 0.152 | 0.190 | 0.174 |
| 0.62 | 0.292 | 0.350 | 0.315 | 0.336 | 0.394 | 0.344 |
| 0.88 | 0.477 | 0.530 | 0.512 | 0.525 | 0.586 | 0.514 |
| 1.12 | 0.541 | 0.586 | 0.618 | 0.613 | 0.641 | 0.614 |
| 1.38 | 0.571 | 0.561 | 0.581 | 0.586 | 0.550 | 0.585 |
| 1.62 | 0.571 | 0.472 | 0.471 | 0.476 | 0.414 | 0.464 |
| 1.88 | 0.370 | 0.333 | 0.342 | 0.335 | 0.291 | 0.331 |
| 2.12 | 0.220 | 0.222 | 0.233 | 0.225 | 0.202 | 0.224 |
| 2.38 | 0.156 | 0.155 | 0.161 | 0.160 | 0.148 | 0.153 |
| 2.62 | 0.130 | 0.116 | 0.120 | 0.119 | 0.114 | 0.109 |
| 2.88 | 0.109 | 0.095 | 0.095 | 0.091 | 0.088 | 0.084 |
| 3.12 | 0.101 | 0.083 | 0.078 | 0.071 | 0.067 | 0.069 |
| 3.38 | 0.097 | 0.067 | 0.060 | 0.055 | 0.050 | 0.056 |
| 3.62 | 0.069 | 0.051 | 0.047 | 0.043 | 0.040 | 0.044 |
| 3.88 | 0.043 | 0.042 | 0.042 | 0.037 | 0.033 | 0.035 |
| 4.12 | 0.034 | 0.034 | 0.034 | 0.031 | 0.027 | 0.028 |
| 4.38 | 0.030 | 0.025 | 0.024 | 0.023 | 0.022 | 0.022 |
| 4.62 | 0.023 | 0.017 | 0.017 | 0.015 | 0.016 | 0.017 |
| 4.88 | 0.015 | 0.011 | 0.012 | 0.010 | 0.011 | 0.012 |
| 5.12 | 0.007 | 0.007 | 0.009 | 0.008 | 0.008 | 0.009 |
| 5.38 | 0.002 | 0.005 | 0.006 | 0.006 | 0.006 | 0.006 |
| 5.62 | 0.000 | 0.004 | 0.005 | 0.004 | 0.004 | 0.005 |
| 5.88 | 0.000 | 0.003 | 0.003 | 0.003 | 0.003 | 0.004 |
| 6.12 | 0.000 | 0.002 | 0.002 | 0.002 | 0.003 | 0.003 |
| 6.38 | 0.000 | 0.002 | 0.002 | 0.002 | 0.002 | 0.002 |
| 6.62 | 0.000 | 0.001 | 0.001 | 0.001 | 0.002 | 0.002 |
| 6.88 | 0.000 | 0.001 | 0.001 | 0.001 | 0.001 | 0.001 |
| 7.12 | 0.000 | 0.001 | 0.001 | 0.001 | 0.001 | 0.001 |
| 7.38 | 0.000 | 0.001 | 0.001 | 0.001 | 0.001 | 0.001 |
| 7.62 | 0.000 | 0.001 | 0.001 | 0.001 | 0.001 | 0.001 |
| 7.88 | 0.000 | 0.000 | 0.000 | 0.000 | 0.001 | 0.001 |
| 8.12 | 0.000 | 0.000 | 0.000 | 0.000 | 0.000 | 0.001 |

The spectrum of Au in 1/THz, smoothed by a Gaussian of σ = 0.15 THz, up to 13.4 THz and without the empty rows:

| THz | Harmonic | 300 K | 350 K | 425 K | 500 K | 550 K |
| --- | --- | --- | --- | --- | --- | --- |
| 0.12 | 0.044 | 0.119 | 0.141 | 0.133 | 0.176 | 0.163 |
| 0.38 | 0.292 | 0.391 | 0.418 | 0.388 | 0.415 | 0.388 |
| 0.62 | 0.673 | 0.600 | 0.575 | 0.573 | 0.568 | 0.537 |
| 0.88 | 0.555 | 0.553 | 0.532 | 0.586 | 0.566 | 0.557 |
| 1.12 | 0.575 | 0.490 | 0.500 | 0.522 | 0.489 | 0.510 |
| 1.38 | 0.502 | 0.407 | 0.396 | 0.381 | 0.346 | 0.384 |
| 1.62 | 0.251 | 0.249 | 0.241 | 0.241 | 0.226 | 0.257 |
| 1.88 | 0.137 | 0.153 | 0.162 | 0.161 | 0.155 | 0.178 |
| 2.12 | 0.106 | 0.118 | 0.131 | 0.124 | 0.114 | 0.138 |
| 2.38 | 0.087 | 0.097 | 0.107 | 0.104 | 0.100 | 0.116 |
| 2.62 | 0.067 | 0.084 | 0.084 | 0.086 | 0.091 | 0.098 |
| 2.88 | 0.057 | 0.073 | 0.070 | 0.070 | 0.078 | 0.082 |
| 3.12 | 0.055 | 0.060 | 0.063 | 0.059 | 0.066 | 0.067 |
| 3.38 | 0.051 | 0.053 | 0.057 | 0.056 | 0.061 | 0.052 |
| 3.62 | 0.056 | 0.052 | 0.054 | 0.052 | 0.056 | 0.042 |
| 3.88 | 0.054 | 0.047 | 0.044 | 0.039 | 0.043 | 0.032 |
| 4.12 | 0.052 | 0.031 | 0.027 | 0.023 | 0.025 | 0.022 |
| 4.38 | 0.020 | 0.014 | 0.013 | 0.013 | 0.013 | 0.013 |
| 4.62 | 0.004 | 0.007 | 0.007 | 0.007 | 0.008 | 0.007 |
| 4.88 | 0.003 | 0.004 | 0.004 | 0.004 | 0.005 | 0.005 |
| 5.12 | 0.001 | 0.003 | 0.003 | 0.003 | 0.003 | 0.003 |
| 5.38 | 0.001 | 0.002 | 0.002 | 0.002 | 0.003 | 0.003 |
| 5.62 | 0.000 | 0.001 | 0.002 | 0.002 | 0.002 | 0.002 |
| 5.88 | 0.000 | 0.001 | 0.001 | 0.002 | 0.002 | 0.002 |
| 6.12 | 0.000 | 0.001 | 0.001 | 0.001 | 0.002 | 0.001 |
| 6.38 | 0.000 | 0.001 | 0.001 | 0.001 | 0.001 | 0.001 |
| 6.62 | 0.000 | 0.001 | 0.001 | 0.001 | 0.001 | 0.001 |
| 6.88 | 0.000 | 0.001 | 0.001 | 0.001 | 0.001 | 0.001 |
| 7.12 | 0.000 | 0.001 | 0.001 | 0.001 | 0.001 | 0.001 |
| 7.38 | 0.000 | 0.001 | 0.001 | 0.001 | 0.001 | 0.001 |
| 7.62 | 0.000 | 0.001 | 0.001 | 0.001 | 0.001 | 0.001 |
| 7.88 | 0.000 | 0.001 | 0.001 | 0.001 | 0.001 | 0.001 |
| 8.12 | 0.000 | 0.001 | 0.001 | 0.001 | 0.002 | 0.002 |
| 8.38 | 0.000 | 0.001 | 0.001 | 0.002 | 0.002 | 0.002 |
| 8.62 | 0.001 | 0.002 | 0.002 | 0.002 | 0.003 | 0.003 |
| 8.88 | 0.001 | 0.002 | 0.003 | 0.004 | 0.004 | 0.004 |
| 9.12 | 0.000 | 0.004 | 0.005 | 0.006 | 0.006 | 0.006 |
| 9.38 | 0.002 | 0.007 | 0.008 | 0.010 | 0.010 | 0.010 |
| 9.62 | 0.007 | 0.013 | 0.016 | 0.016 | 0.018 | 0.017 |
| 9.88 | 0.015 | 0.043 | 0.048 | 0.045 | 0.045 | 0.036 |
| 10.12 | 0.084 | 0.108 | 0.099 | 0.093 | 0.085 | 0.065 |
| 10.38 | 0.171 | 0.111 | 0.090 | 0.088 | 0.084 | 0.068 |
| 10.62 | 0.060 | 0.047 | 0.037 | 0.039 | 0.043 | 0.039 |
| 10.88 | 0.003 | 0.010 | 0.009 | 0.011 | 0.014 | 0.015 |
| 11.12 | 0.000 | 0.003 | 0.003 | 0.004 | 0.005 | 0.007 |
| 11.38 | 0.000 | 0.001 | 0.002 | 0.002 | 0.002 | 0.003 |
| 11.62 | 0.000 | 0.001 | 0.001 | 0.001 | 0.001 | 0.002 |
| 11.88 | 0.000 | 0.001 | 0.001 | 0.001 | 0.001 | 0.001 |
| 12.12 | 0.000 | 0.000 | 0.000 | 0.001 | 0.001 | 0.001 |
| 12.38 | 0.000 | 0.000 | 0.000 | 0.000 | 0.000 | 0.001 |

The spectrum of Hg in 1/THz, smoothed by a Gaussian of σ = 0.15 THz, up to 13.4 THz and without the empty rows:

| THz | Harmonic | 300 K | 350 K | 425 K | 500 K | 550 K |
| --- | --- | --- | --- | --- | --- | --- |
| 0.12 | 0.053 | 0.101 | 0.100 | 0.108 | 0.137 | 0.138 |
| 0.38 | 0.239 | 0.299 | 0.296 | 0.315 | 0.341 | 0.339 |
| 0.62 | 0.460 | 0.530 | 0.533 | 0.555 | 0.555 | 0.538 |
| 0.88 | 0.651 | 0.680 | 0.688 | 0.686 | 0.671 | 0.641 |
| 1.12 | 0.727 | 0.658 | 0.661 | 0.642 | 0.620 | 0.601 |
| 1.38 | 0.556 | 0.483 | 0.472 | 0.467 | 0.435 | 0.445 |
| 1.62 | 0.346 | 0.298 | 0.289 | 0.289 | 0.269 | 0.286 |
| 1.88 | 0.216 | 0.178 | 0.180 | 0.174 | 0.170 | 0.174 |
| 2.12 | 0.116 | 0.113 | 0.117 | 0.109 | 0.113 | 0.114 |
| 2.38 | 0.069 | 0.077 | 0.080 | 0.076 | 0.078 | 0.083 |
| 2.62 | 0.063 | 0.058 | 0.059 | 0.059 | 0.057 | 0.062 |
| 2.88 | 0.045 | 0.045 | 0.044 | 0.046 | 0.044 | 0.048 |
| 3.12 | 0.030 | 0.034 | 0.034 | 0.035 | 0.036 | 0.038 |
| 3.38 | 0.026 | 0.025 | 0.027 | 0.027 | 0.028 | 0.029 |
| 3.62 | 0.018 | 0.019 | 0.021 | 0.020 | 0.021 | 0.022 |
| 3.88 | 0.012 | 0.015 | 0.017 | 0.016 | 0.016 | 0.017 |
| 4.12 | 0.010 | 0.011 | 0.013 | 0.012 | 0.012 | 0.013 |
| 4.38 | 0.009 | 0.009 | 0.009 | 0.009 | 0.009 | 0.009 |
| 4.62 | 0.008 | 0.007 | 0.007 | 0.007 | 0.007 | 0.007 |
| 4.88 | 0.008 | 0.005 | 0.006 | 0.005 | 0.006 | 0.006 |
| 5.12 | 0.003 | 0.004 | 0.004 | 0.004 | 0.005 | 0.005 |
| 5.38 | 0.002 | 0.003 | 0.004 | 0.004 | 0.004 | 0.005 |
| 5.62 | 0.001 | 0.003 | 0.003 | 0.003 | 0.004 | 0.004 |
| 5.88 | 0.000 | 0.002 | 0.002 | 0.003 | 0.003 | 0.004 |
| 6.12 | 0.000 | 0.002 | 0.002 | 0.002 | 0.003 | 0.003 |
| 6.38 | 0.000 | 0.001 | 0.002 | 0.002 | 0.002 | 0.003 |
| 6.62 | 0.000 | 0.001 | 0.002 | 0.002 | 0.002 | 0.003 |
| 6.88 | 0.000 | 0.001 | 0.001 | 0.002 | 0.002 | 0.003 |
| 7.12 | 0.000 | 0.001 | 0.001 | 0.002 | 0.002 | 0.003 |
| 7.38 | 0.000 | 0.001 | 0.001 | 0.002 | 0.002 | 0.003 |
| 7.62 | 0.000 | 0.001 | 0.001 | 0.002 | 0.002 | 0.003 |
| 7.88 | 0.000 | 0.001 | 0.001 | 0.002 | 0.002 | 0.003 |
| 8.12 | 0.000 | 0.001 | 0.002 | 0.002 | 0.002 | 0.003 |
| 8.38 | 0.000 | 0.001 | 0.002 | 0.002 | 0.003 | 0.004 |
| 8.62 | 0.001 | 0.002 | 0.002 | 0.003 | 0.004 | 0.005 |
| 8.88 | 0.000 | 0.003 | 0.003 | 0.004 | 0.006 | 0.007 |
| 9.12 | 0.001 | 0.004 | 0.005 | 0.005 | 0.008 | 0.009 |
| 9.38 | 0.001 | 0.008 | 0.009 | 0.009 | 0.011 | 0.014 |
| 9.62 | 0.001 | 0.015 | 0.017 | 0.016 | 0.019 | 0.021 |
| 9.88 | 0.014 | 0.028 | 0.027 | 0.025 | 0.029 | 0.030 |
| 10.12 | 0.039 | 0.041 | 0.036 | 0.034 | 0.038 | 0.038 |
| 10.38 | 0.061 | 0.043 | 0.037 | 0.039 | 0.040 | 0.040 |
| 10.62 | 0.039 | 0.039 | 0.037 | 0.038 | 0.039 | 0.038 |
| 10.88 | 0.037 | 0.039 | 0.038 | 0.037 | 0.036 | 0.034 |
| 11.12 | 0.039 | 0.038 | 0.035 | 0.032 | 0.027 | 0.026 |
| 11.38 | 0.048 | 0.025 | 0.023 | 0.020 | 0.016 | 0.016 |
| 11.62 | 0.033 | 0.011 | 0.011 | 0.009 | 0.008 | 0.008 |
| 11.88 | 0.006 | 0.004 | 0.004 | 0.004 | 0.004 | 0.004 |
| 12.12 | 0.000 | 0.002 | 0.002 | 0.002 | 0.002 | 0.002 |
| 12.38 | 0.000 | 0.001 | 0.001 | 0.001 | 0.002 | 0.002 |
| 12.62 | 0.000 | 0.001 | 0.001 | 0.001 | 0.001 | 0.001 |
| 12.88 | 0.000 | 0.000 | 0.001 | 0.001 | 0.001 | 0.001 |
| 13.12 | 0.000 | 0.000 | 0.000 | 0.000 | 0.001 | 0.001 |
| 13.38 | 0.000 | 0.000 | 0.000 | 0.000 | 0.000 | 0.001 |

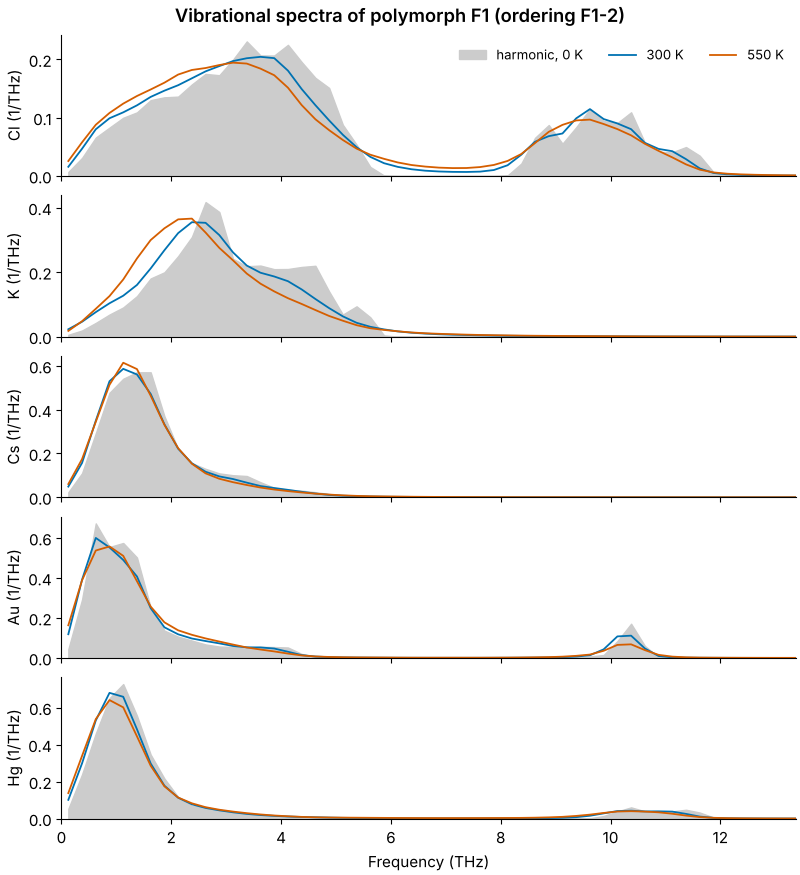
Each element's vibrational spectrum in polymorph F1 (ordering F1-2), from its velocities at 300 and 550 K, over the harmonic spectrum of the same box at 0 K (grey). Each curve has an area of 1.

Each element's mean frequency is the first moment of its spectrum before smoothing, from 0.2 THz to a quarter above the highest harmonic mode. Broad tails count in it, so it can rise while the peaks fall. The table has it in THz, with the error from the scatter between parts of the run, and its change from the harmonic one.

| Element | Harmonic | 300 K | 350 K | 425 K | 500 K | 550 K |
| --- | --- | --- | --- | --- | --- | --- |
| Cl | 4.75 | 4.67 ± 0.02 (−1.9%) | 4.58 ± 0.04 (−3.7%) | 4.58 ± 0.04 (−3.6%) | 4.52 ± 0.04 (−4.8%) | 4.55 ± 0.03 (−4.3%) |
| K | 3.09 | 2.88 ± 0.01 (−6.7%) | 2.85 ± 0.03 (−7.8%) | 2.75 ± 0.01 (−11.0%) | 2.68 ± 0.02 (−13.4%) | 2.68 ± 0.01 (−13.2%) |
| Cs | 1.68 | 1.60 ± 0.02 (−4.6%) | 1.62 ± 0.02 (−3.6%) | 1.59 ± 0.01 (−5.5%) | 1.53 ± 0.03 (−9.1%) | 1.58 ± 0.02 (−6.0%) |
| Au | 2.11 | 2.13 ± 0.06 (+0.6%) | 2.06 ± 0.12 (−2.6%) | 2.05 ± 0.03 (−2.8%) | 2.07 ± 0.05 (−2.1%) | 1.98 ± 0.06 (−6.3%) |
| Hg | 2.04 | 1.97 ± 0.02 (−3.3%) | 1.95 ± 0.04 (−4.4%) | 1.92 ± 0.03 (−5.8%) | 1.94 ± 0.03 (−4.7%) | 1.99 ± 0.01 (−2.4%) |

### Over the orderings

Averaged over these orderings, with their spread and their mean error in quadrature, the volume at 300 K is 30.100 ± 0.077 Å³ per atom, the volume's expansion is 205 ± 22 × 10⁻⁶/K and the heat capacity is 3.41 ± 0.08 k per atom.

## NMR shieldings of Cs3K4Hg9Au2Cl27, polymorph F1

A magnetic field drives currents in the electrons, whose own field at a nucleus is −σB. The shielding tensor σ has principal values σ₁₁ ≤ σ₂₂ ≤ σ₃₃. Their mean is the isotropic shielding, which places a line under fast spinning. The span σ₃₃ − σ₁₁ and the skew, 3(mean − σ₂₂)/span, give the shape of a powder's line at rest. A spectrum shows shifts and not shieldings, δ = σ(reference) − σ, so each reference here is calculated too.

VASP finds the currents by linear response with gauge-including projectors (GIPAW), at a cutoff of 600 eV and with scalar relativity. It has that response neither for hybrids nor with the kinetic-energy density, so the functional is r²SCAN-L, the form of r²SCAN that takes the density's Laplacian in its place, on the structures as r²SCAN+rVV10 relaxed them. Its gaps are too narrow, which tends to stretch the differences between sites. The k-meshes are moved off Γ, which makes them converge faster, and each crystal is run on two. Their difference is the error bar, which leaves out the functional's error, vibrations and spin–orbit coupling. That last omission matters at and beside Au, Hg.

VASP lists each atom's tensor without and with the field of the sample's own magnetisation. The first is used here, and that field is added for a sphere from the valence electrons' susceptibility, since spherical cores add nothing to another nucleus's isotropic shielding. VASP has two approximations to that susceptibility, and this is the one called vGv, whereas its own second column takes pGv. The tensors are then averaged over the crystal's symmetry, of which VASP may use only a part.

Orderings of polymorph F1: F1-1, P1, 45 atoms, standing for orderings with 51% of the polymorph's weight at 300 K; F1-2, P1, 45 atoms, standing for orderings with 38% of the polymorph's weight at 300 K. Taken as metals: Au.

For reference, CsHg2Cl5, KHgCl3, CsAuCl4, KAuCl4 and Au are relaxed in the same way and put through the same calculation. They made up the lowest mixture of competing phases at 0 K in the learned potential of the structure search. DFT may favour another mixture, so a sample that split could hold other phases, with other spectra.

### Cs3K4Hg9Au2Cl27, polymorph F1, ordering F1-1

Within 0.02 Å its space group is P1, and its cell of 45 atoms has these vectors in Å, which fix x, y and z: a₁ = (9.2099, 0.0000, 0.0000); a₂ = (-0.3447, 9.3202, 0.0000); a₃ = (-1.9402, -3.1786, 15.1064). Each atom's number in VASP's tables for this cell (a supercell has its own), its site and its fractional coordinates are:

```
  1 Cl1   0.92148 0.73931 0.49619
  2 Cl2   0.35712 0.06500 0.05841
  3 Cl3   0.22027 0.38790 0.30616
  4 Cl4   0.73389 0.36397 0.37808
  5 Cl5   0.98952 0.96320 0.12451
  6 Cl6   0.81450 0.11573 0.76933
  7 Cl7   0.45898 0.04634 0.29152
  8 Cl8   0.83350 0.56885 0.87439
  9 Cl9   0.28876 0.84791 0.43352
 10 Cl10  0.44844 0.27504 0.70128
 11 Cl11  0.89585 0.58742 0.24573
 12 Cl12  0.80925 0.38732 0.62339
 13 Cl13  0.53925 0.64623 0.56283
 14 Cl14  0.62821 0.99748 0.53422
 15 Cl15  0.07872 0.33821 0.01494
 16 Cl16  0.12738 0.12016 0.59469
 17 Cl17  0.55038 0.41079 0.17806
 18 Cl18  0.00044 0.76661 0.73606
 19 Cl19  0.27170 0.69006 0.18148
 20 Cl20  0.49604 0.74465 0.80023
 21 Cl21  0.46331 0.42649 0.94223
 22 Cl22  0.17843 0.70964 0.94112
 23 Cl23  0.26088 0.06074 0.81829
 24 Cl24  0.92320 0.01911 0.35905
 25 Cl25  0.72608 0.14392 0.99569
 26 Cl26  0.18141 0.49148 0.56638
 27 Cl27  0.64419 0.78642 0.10338
 28 K1    0.71070 0.12153 0.19383
 29 K2    0.78394 0.48966 0.05010
 30 K3    0.01703 0.99476 0.92898
 31 K4    0.26869 0.82842 0.63485
 32 Cs1   0.12983 0.40145 0.78137
 33 Cs2   0.59615 0.71855 0.34351
 34 Cs3   0.44239 0.28061 0.48439
 35 Au1   0.65325 0.92858 0.78134
 36 Au2   0.07270 0.20560 0.33502
 37 Hg1   0.64485 0.42104 0.78326
 38 Hg2   0.22786 0.99449 0.20314
 39 Hg3   0.40881 0.74514 0.02457
 40 Hg4   0.31231 0.38861 0.09857
 41 Hg5   0.87727 0.06153 0.56268
 42 Hg6   0.09486 0.71821 0.33677
 43 Hg7   0.95201 0.43335 0.47717
 44 Hg8   0.48703 0.12011 0.91206
 45 Hg9   0.77486 0.70018 0.64410
```

| Site | Atoms in the cell | Neighbours (within 1.2 times either atom's nearest, as they are or scaled by covalent radii, with no atom but hydrogen between; a cation among anions lists only those) |
| --- | --- | --- |
| Cl1 | 1 | 4 Hg at 2.84–3.09 Å; 1 Cs at 3.56 Å; 1 K at 3.60 Å |
| Cl2 | 1 | 4 Hg at 2.83–3.01 Å; 2 K at 3.47–3.61 Å |
| Cl3 | 1 | 1 Au at 2.29 Å; 1 Cs at 3.57 Å |
| Cl4 | 1 | 1 Hg at 2.36 Å; 1 K at 3.26 Å; 2 Cs at 3.47–3.70 Å |
| Cl5 | 1 | 1 Hg at 2.35 Å; 2 K at 3.15–3.21 Å |
| Cl6 | 1 | 1 Au at 2.30 Å; 1 K at 3.32 Å; 1 Cs at 3.83 Å |
| Cl7 | 1 | 1 Hg at 2.36 Å; 1 K at 3.06 Å; 2 Cs at 3.37–3.55 Å |
| Cl8 | 1 | 1 Hg at 2.31 Å; 1 K at 3.05 Å; 1 Cs at 3.52 Å |
| Cl9 | 1 | 1 Hg at 2.32 Å; 1 K at 3.20 Å; 1 Cs at 3.46 Å |
| Cl10 | 1 | 1 Hg at 2.30 Å; 2 Cs at 3.38–3.48 Å |
| Cl11 | 1 | 1 Hg at 2.31 Å; 1 K at 3.03 Å; 1 Cs at 3.46 Å |
| Cl12 | 1 | 4 Hg at 2.86–3.11 Å; 2 Cs at 3.58–3.76 Å |
| Cl13 | 1 | 1 Hg at 2.35 Å; 1 K at 3.26 Å; 2 Cs at 3.43–3.70 Å |
| Cl14 | 1 | 1 Hg at 2.31 Å; 2 Cs at 3.36–3.51 Å |
| Cl15 | 1 | 1 Hg at 2.35 Å; 2 K at 3.16–3.22 Å; 1 Cs at 3.88 Å |
| Cl16 | 1 | 1 Hg at 2.32 Å; 1 K at 3.20 Å; 1 Cs at 3.50 Å; 1 Cs at 3.94 Å |
| Cl17 | 1 | 1 Hg at 2.36 Å; 2 K at 3.16–3.27 Å; 1 Cs at 3.43 Å |
| Cl18 | 1 | 1 Hg at 2.36 Å; 2 K at 3.18–3.30 Å; 1 Cs at 3.82 Å |
| Cl19 | 1 | 4 Hg at 2.84–3.05 Å; 1 Cs at 3.63 Å |
| Cl20 | 1 | 1 Au at 2.29 Å; 1 K at 3.35 Å |
| Cl21 | 1 | 4 Hg at 2.82–3.15 Å; 1 K at 3.18 Å; 1 Cs at 3.68 Å |
| Cl22 | 1 | 1 Hg at 2.32 Å; 1 K at 3.12 Å; 1 Cs at 3.38 Å |
| Cl23 | 1 | 1 Hg at 2.37 Å; 2 K at 3.11–3.23 Å; 1 Cs at 3.57 Å |
| Cl24 | 1 | 1 Au at 2.30 Å; 1 K at 3.35 Å; 1 Cs at 3.99 Å |
| Cl25 | 1 | 1 Hg at 2.39 Å; 3 K at 3.15–3.25 Å |
| Cl26 | 1 | 1 Hg at 2.36 Å; 1 K at 3.15 Å; 2 Cs at 3.37–3.69 Å |
| Cl27 | 1 | 1 Hg at 2.33 Å; 2 K at 3.10–3.16 Å; 1 Cs at 3.99 Å |
| K1 | 1 | 8 Cl at 3.06–3.61 Å |
| K2 | 1 | 7 Cl at 3.03–3.27 Å |
| K3 | 1 | 8 Cl at 3.11–3.47 Å |
| K4 | 1 | 8 Cl at 3.15–3.60 Å |
| Cs1 | 1 | 11 Cl at 3.38–3.88 Å |
| Cs2 | 1 | 11 Cl at 3.43–3.99 Å |
| Cs3 | 1 | 9 Cl at 3.36–3.94 Å |
| Au1 | 1 | 2 Cl at 2.29–2.30 Å |
| Au2 | 1 | 2 Cl at 2.29–2.30 Å |
| Hg1 | 1 | 2 Cl at 2.30–2.31 Å; 2 Cl at 3.04–3.15 Å |
| Hg2 | 1 | 2 Cl at 2.35–2.36 Å; 2 Cl at 2.84–2.85 Å |
| Hg3 | 1 | 2 Cl at 2.32–2.33 Å; 3 Cl at 2.99–3.08 Å |
| Hg4 | 1 | 2 Cl at 2.35–2.36 Å; 3 Cl at 2.91–3.02 Å |
| Hg5 | 1 | 2 Cl at 2.31 Å; 2 Cl at 3.04–3.11 Å |
| Hg6 | 1 | 2 Cl at 2.31 Å; 2 Cl at 3.05–3.09 Å |
| Hg7 | 1 | 2 Cl at 2.36 Å; 2 Cl at 2.84–2.86 Å |
| Hg8 | 1 | 2 Cl at 2.37–2.39 Å; 2 Cl at 2.82 Å |
| Hg9 | 1 | 2 Cl at 2.35 Å; 2 Cl at 2.89–2.90 Å |

The main mesh makes the crystal repeat after at least 15.6 Å, with 4 k-points. On it r²SCAN-L's least direct gap is 2.88 eV. VASP's susceptibility, in 10⁻⁶ cm³ per mole of cells, and its tensors, in ppm, are:

```
Approximate magnetic susceptibility, vGv (10^-6 cm^3/mole)
     1       -883.413654         -3.504734        -10.063639
     2         -4.944709       -875.158821        -12.646081
     3         -9.432569        -11.693945       -874.193606

CSA tensor (J. Mason, Solid State Nucl. Magn. Reson. 2, 285 (1993))
  for chemical shielding  (including the isotropic core contribution)
  BDIR labels direction of applied magnetic field (i.e. B0)
  For BDIR==1, B0 along x-axis, etc.
  Induced field listed along cartesian directions for each BDIR
 ------------------------------------------------------------------------------------------
                 EXCLUDING G=0 CONTRIBUTION              INCLUDING G=0 CONTRIBUTION
 ------------------------------------------------------------------------------------------
  ion  BDIR            X           Y           Z                X           Y           Z
          (   iso_shield        span        skew ) (   iso_shield        span        skew )
 ------------------------------------------------------------------------------------------
    1     1     671.0802      6.8817     -4.2352         683.0166      6.9077     -4.1626
          2     -12.5075    643.6321     18.1271         -12.4658    655.4126     18.2564
          3       8.4714     33.2777    650.9416           8.5349     33.3921    662.6647
          (     655.2180     52.1991     -0.9241 ) (     667.0313     52.4191     -0.9281 )
    2     1     700.9426     21.5374     31.8204         712.8789     21.5634     31.8931
          2       9.2599    653.8191    -16.2549           9.3015    665.5996    -16.1256
          3      34.7964    -16.7954    668.1716          34.8599    -16.6810    679.8946
          (     674.3111     93.8375      0.0482 ) (     686.1244     93.9592      0.0531 )
    3     1     845.4987    -11.5808     33.2221         857.4351    -11.5548     33.2948
          2      -6.2457    832.9152    -15.6683          -6.2041    844.6957    -15.5390
          3      32.8016    -11.5765    825.6570          32.8651    -11.4621    837.3801
          (     834.6903     75.5356      0.2477 ) (     846.5036     75.6168      0.2464 )
    4     1     810.8377     -2.9320    135.0246         822.7741     -2.9060    135.0973
          2       1.4149    614.1902     38.2540           1.4566    625.9707     38.3834
          3     138.0899     37.2281    661.2127         138.1535     37.3425    672.9358
          (     695.4136    332.9836      0.5601 ) (     707.2269    333.2832      0.5593 )
    5     1     824.0741     23.3755    133.0392         836.0104     23.4015    133.1118
          2      11.1925    565.1927     35.2930          11.2342    576.9733     35.4223
          3     123.2922     42.5483    762.0504         123.3557     42.6627    773.7734
          (     717.1057    371.3251      0.4213 ) (     728.9190    371.5347      0.4214 )
    6     1     822.8003     -0.4448      2.0768         834.7366     -0.4188      2.1495
          2       2.3173    810.5923      1.6968           2.3589    822.3728      1.8261
          3       3.9419     -1.6560    821.5018           4.0054     -1.5416    833.2249
          (     818.2981     14.7506     -0.1652 ) (     830.1114     14.9024     -0.1465 )
    7     1     819.1935     13.6344    132.3978         831.1299     13.6604    132.4705
          2      23.8368    640.5168     15.2092          23.8784    652.2974     15.3385
          3     126.4027     18.4529    679.8153         126.4662     18.5672    691.5383
          (     713.1752    296.9527      0.7515 ) (     724.9885    297.2129      0.7510 )
    8     1     830.0442     55.2378     97.0423         841.9806     55.2638     97.1150
          2      55.5446    763.7267     65.8744          55.5862    775.5072     66.0038
          3      84.0524     62.5881    786.3775          84.1159     62.7024    798.1006
          (     793.3828    236.4927      0.7392 ) (     805.1961    236.8265      0.7379 )
    9     1     838.3802     60.0522     92.6503         850.3166     60.0782     92.7229
          2      64.7741    715.9764     58.2554          64.8158    727.7570     58.3847
          3      85.3207     60.8842    811.1945          85.3842     60.9986    822.9176
          (     788.5171    263.4722      0.6081 ) (     800.3304    263.7254      0.6081 )
   10     1     809.0048     78.1941     78.6671         820.9411     78.2201     78.7398
          2      80.0179    715.0298     55.0379          80.0596    726.8104     55.1672
          3      71.0501     63.7873    760.9700          71.1136     63.9017    772.6931
          (     761.6682    247.4606      0.6699 ) (     773.4815    247.7137      0.6702 )
   11     1     840.2404     59.4582    105.4061         852.1768     59.4842    105.4787
          2      64.0159    720.4237     69.5900          64.0576    732.2042     69.7193
          3     111.8370     79.8299    772.2374         111.9005     79.9442    783.9605
          (     777.6339    292.4224      0.6933 ) (     789.4472    292.7602      0.6922 )
   12     1     685.9991     10.9306    -15.1179         697.9355     10.9566    -15.0452
          2      -9.0476    647.1634     13.1923          -9.0060    658.9440     13.3216
          3      -0.8431     27.1150    666.1573          -0.7796     27.2294    677.8804
          (     666.4400     56.1021     -0.4822 ) (     678.2533     56.2888     -0.4874 )
   13     1     775.1089     51.1208    151.4540         787.0453     51.1468    151.5267
          2      47.4819    598.5184     43.4191          47.5236    610.2990     43.5484
          3     146.4170     30.3608    690.8510         146.4805     30.4751    702.5741
          (     688.1595    322.1337      0.9517 ) (     699.9728    322.3502      0.9517 )
   14     1     876.4133     38.1545     50.9965         888.3496     38.1805     51.0692
          2      39.7016    694.3010     30.0736          39.7433    706.0815     30.2030
          3      54.9304     32.4427    655.1964          54.9939     32.5570    666.9194
          (     741.9702    264.3627      0.5504 ) (     753.7835    264.7001      0.5495 )
   15     1     915.2402     11.0644    130.5107         927.1766     11.0904    130.5834
          2       4.2756    748.4264     32.9025           4.3173    760.2070     33.0319
          3     132.6004     31.5970    775.6073         132.6640     31.7113    787.3303
          (     813.0913    309.4637      0.5568 ) (     824.9046    309.7553      0.5562 )
   16     1     920.5685     39.5727     64.4973         932.5049     39.5987     64.5700
          2      39.0379    725.1320     26.4636          39.0795    736.9126     26.5930
          3      57.3162     25.5275    726.8313          57.3797     25.6419    738.5543
          (     790.8440    248.8495      0.7714 ) (     802.6573    249.2020      0.7700 )
   17     1     838.5237    -16.6749    141.8557         850.4600    -16.6488    141.9284
          2     -14.7653    656.5910     24.9040         -14.7237    668.3716     25.0334
          3     131.3417     17.5997    723.8400         131.4053     17.7141    735.5631
          (     739.6516    313.4317      0.6311 ) (     751.4649    313.6978      0.6303 )
   18     1     824.5808     11.5275    140.7985         836.5171     11.5535    140.8711
          2      17.5357    599.8624     42.5508          17.5773    611.6430     42.6801
          3     143.8411     38.8024    660.2011         143.9046     38.9168    671.9242
          (     694.8814    352.3441      0.6676 ) (     706.6948    352.6577      0.6668 )
   19     1     651.2834    -17.7242      3.5498         663.2198    -17.6982      3.6225
          2     -29.2483    646.6535     50.8823         -29.2067    658.4340     51.0116
          3      16.2725     60.1518    653.4875          16.3360     60.2662    665.2105
          (     650.4748    121.5811     -0.1987 ) (     662.2881    121.7757     -0.2013 )
   20     1     867.4040    -16.5747     23.1942         879.3403    -16.5487     23.2669
          2     -17.9401    840.6002      7.1953         -17.8984    852.3808      7.3246
          3      30.5085     20.1703    821.5551          30.5721     20.2847    833.2781
          (     843.1864     82.9957     -0.1590 ) (     854.9997     83.2467     -0.1609 )
   21     1     675.6429    -13.8974    -10.4925         687.5793    -13.8714    -10.4199
          2     -19.8540    665.6720     35.8035         -19.8124    677.4526     35.9329
          3       1.2609     46.0623    698.2386           1.3244     46.1767    709.9616
          (     679.8512     94.7903      0.1354 ) (     691.6645     94.9446      0.1312 )
   22     1     830.7967      2.9443    151.8416         842.7330      2.9703    151.9143
          2       1.7407    665.2202     28.0557           1.7824    677.0007     28.1851
          3     139.6142     25.3463    732.7316         139.6777     25.4607    744.4546
          (     742.9162    317.7448      0.6583 ) (     754.7295    318.0093      0.6577 )
   23     1     825.1750     15.9322    146.0884         837.1114     15.9583    146.1610
          2      34.0581    619.4801     10.9984          34.0998    631.2606     11.1277
          3     149.4381     18.8661    668.8300         149.5016     18.9805    680.5530
          (     704.4950    337.1841      0.7817 ) (     716.3083    337.4203      0.7816 )
   24     1     822.2355     -6.4815      3.8347         834.1718     -6.4555      3.9074
          2      -5.6710    797.5691      7.5986          -5.6293    809.3497      7.7279
          3       8.8505     -0.4810    839.3179           8.9140     -0.3667    851.0409
          (     819.7075     45.8772     -0.1542 ) (     831.5208     45.8947     -0.1581 )
   25     1     814.6535      7.2816    112.0434         826.5898      7.3076    112.1161
          2       1.4119    569.3051     24.4610           1.4535    581.0856     24.5904
          3     111.9760     27.7329    783.4976         112.0395     27.8472    795.2206
          (     722.4854    347.6322      0.2947 ) (     734.2987    347.8078      0.2950 )
   26     1     797.2952     28.2382    146.5808         809.2315     28.2642    146.6535
          2      34.3772    627.1014     33.1878          34.4189    638.8820     33.3171
          3     147.3452     24.1548    701.7732         147.4088     24.2692    713.4962
          (     708.7233    316.1866      0.8260 ) (     720.5366    316.4376      0.8256 )
   27     1     922.0377      6.6902    101.1760         933.9740      6.7162    101.2487
          2      11.2923    763.5841     19.3808          11.3340    775.3647     19.5102
          3     113.9777     15.0532    789.0363         114.0412     15.1676    800.7594
          (     824.8860    257.2517      0.6927 ) (     836.6993    257.5377      0.6919 )
   28     1    1195.1099     -2.0268     -5.0104        1207.0463     -2.0008     -4.9377
          2      -0.7248   1189.7891     -1.7370          -0.6832   1201.5697     -1.6077
          3      -3.7937     -2.0045   1197.5701          -3.7302     -1.8901   1209.2931
          (    1194.1564     12.6336      0.2272 ) (    1205.9697     12.4452      0.2335 )
   29     1    1174.4787     -5.9184     -0.6178        1186.4150     -5.8924     -0.5451
          2      -4.7531   1177.8961      2.6427          -4.7114   1189.6767      2.7720
          3      -1.8864      1.0721   1195.5513          -1.8228      1.1865   1207.2744
          (    1182.6421     25.3221      0.1430 ) (    1194.4554     25.1545      0.1476 )
   30     1    1197.7236     -6.1173     -3.0349        1209.6599     -6.0913     -2.9622
          2      -4.3721   1194.7630     -2.6576          -4.3305   1206.5435     -2.5283
          3      -2.4027     -3.7339   1202.7008          -2.3392     -3.6195   1214.4239
          (    1198.3958     14.5818     -0.6739 ) (    1210.2091     14.3147     -0.6909 )
   31     1    1202.7429     -4.8057     -1.4445        1214.6792     -4.7797     -1.3719
          2      -4.2042   1207.9389      0.3682          -4.1625   1219.7194      0.4975
          3      -1.1802      0.2313   1208.3728          -1.1166      0.3457   1220.0958
          (    1206.3515     10.8645     -0.4950 ) (    1218.1648     10.7427     -0.4574 )
   32     1    5558.8936    -38.4838     12.0868        5570.8299    -38.4578     12.1595
          2     -40.8854   5553.3454     40.4666         -40.8438   5565.1259     40.5959
          3      14.1539     44.8843   5572.1217          14.2174     44.9987   5583.8447
          (    5561.4535    117.7330     -0.4119 ) (    5573.2669    117.8489     -0.4133 )
   33     1    5561.9793    -44.0902     10.8437        5573.9157    -44.0642     10.9164
          2     -45.0719   5524.7528     36.6235         -45.0303   5536.5333     36.7529
          3      15.6638     38.4089   5552.7873          15.7273     38.5233   5564.5103
          (    5546.5065    119.5680     -0.5592 ) (    5558.3198    119.6950     -0.5604 )
   34     1    5426.3216    -49.1888     19.8877        5438.2580    -49.1628     19.9603
          2     -36.0674   5421.0874     -0.9966         -36.0257   5432.8680     -0.8672
          3      17.9457     -1.7169   5472.5364          18.0093     -1.6025   5484.2594
          (    5439.9818    105.9260     -0.4307 ) (    5451.7951    105.8330     -0.4315 )
   35     1    7084.9274   1870.4577   -655.0997        7096.8638   1870.4837   -655.0271
          2    1810.1172   7778.0661    129.0500        1810.1588   7789.8467    129.1793
          3    -598.4359    165.8503   5460.8100        -598.3723    165.9647   5472.5331
          (    6774.6012   4404.9467      0.4751 ) (    6786.4145   4405.0386      0.4751 )
   36     1    6872.9632   1831.7406   -808.9146        6884.8996   1831.7666   -808.8419
          2    1762.9502   7885.3898   -129.9486        1762.9919   7897.1704   -129.8193
          3    -761.5443    -88.1713   5537.7968        -761.4807    -88.0570   5549.5198
          (    6765.3833   4403.4770      0.4961 ) (    6777.1966   4403.5131      0.4961 )
   37     1    8357.4942    843.4207   1016.0744        8369.4306    843.4467   1016.1471
          2     845.6930   7775.3206    679.4115         845.7347   7787.1012    679.5409
          3     992.7327    687.0191   8054.9496         992.7962    687.1335   8066.6727
          (    8062.5882   2640.4434      0.9557 ) (    8074.4015   2640.5732      0.9559 )
   38     1    8533.2800     25.3047    778.1651        8545.2164     25.3307    778.2378
          2      12.4468   7206.7441     92.1471          12.4885   7218.5246     92.2764
          3     745.0983    107.2891   7680.1931         745.1618    107.4035   7691.9161
          (    7806.7391   1841.0184      0.8309 ) (    7818.5524   1841.3031      0.8307 )
   39     1    8884.1614     71.6680   1041.6054        8896.0977     71.6940   1041.6780
          2      84.2349   7204.4879     48.0603          84.2766   7216.2684     48.1897
          3    1041.5985     53.2286   7849.1603        1041.6620     53.3429   7860.8833
          (    7979.2698   2333.6876      0.9958 ) (    7991.0832   2333.9435      0.9957 )
   40     1    8815.1283     41.1353    913.6408        8827.0646     41.1614    913.7135
          2      64.1491   7342.2395     76.9029          64.1907   7354.0200     77.0322
          3     914.0457     80.9406   7885.2388         914.1093     81.0550   7896.9618
          (    8014.2022   2087.7336      0.9228 ) (    8026.0155   2088.0249      0.9226 )
   41     1    9546.7851    472.1920    482.9051        9558.7215    472.2180    482.9778
          2     489.1110   7349.0547     97.4507         489.1527   7360.8352     97.5800
          3     491.6819     92.1464   7277.1321         491.7455     92.2607   7288.8551
          (    8057.6573   2570.3392      0.9436 ) (    8069.4706   2570.5932      0.9436 )
   42     1    8396.6923    689.1192   1065.5256        8408.6287    689.1452   1065.5983
          2     695.5076   7637.7633    599.5436         695.5492   7649.5438    599.6730
          3    1051.0110    605.6692   8222.8299        1051.0745    605.7835   8234.5529
          (    8085.7618   2545.7418      0.9624 ) (    8097.5751   2545.8709      0.9626 )
   43     1    8303.3151    161.1020    802.5729        8315.2515    161.1280    802.6456
          2     201.0574   7161.0872    220.6125         201.0990   7172.8677    220.7418
          3     820.1327    203.8363   7896.3169         820.1962    203.9507   7908.0399
          (    7786.9064   1876.3731      0.8070 ) (    7798.7197   1876.6219      0.8069 )
   44     1    8400.5312     15.4017    731.9199        8412.4675     15.4277    731.9925
          2      18.1330   7270.9299    132.9843          18.1747   7282.7104    133.1136
          3     714.2038    139.5694   7768.4592         714.2673    139.6838   7780.1823
          (    7813.3068   1703.5327      0.7518 ) (    7825.1201   1703.8122      0.7516 )
   45     1    8503.7526    165.4193    815.2460        8515.6889    165.4453    815.3187
          2     198.6627   7174.5155    218.0296         198.7044   7186.2961    218.1589
          3     809.6845    205.7791   7817.2486         809.7480    205.8935   7828.9716
          (    7831.8389   1976.3676      0.7907 ) (    7843.6522   1976.6388      0.7906 )
```

The susceptibility's mean is -877.6. For a cell of 1296.7 Å³ that is -1.124×10⁻⁶ by volume, so the sample's own field adds −(8π/3) × (-1.124) = 9.41 ppm. Atom 1's tensor without that term has the diagonal 671.08, 643.63, 650.94, whose mean is 655.22. With the term, and averaged over like atoms, Cl1 has 664.63 ppm. Like atoms differ by at most 0.00 ppm before they are averaged.

| Site | σ₁₁ | σ₂₂ | σ₃₃ | Isotropic |
| --- | --- | --- | --- | --- |
| Cl1 | 630.3 | 680.8 | 682.8 | 664.6 |
| Cl2 | 637.6 | 682.1 | 731.5 | 683.7 |
| Cl3 | 809.4 | 837.9 | 885.0 | 844.1 |
| Cl4 | 569.3 | 642.7 | 902.5 | 704.8 |
| Cl5 | 566.9 | 674.3 | 938.4 | 726.5 |
| Cl6 | 819.9 | 828.4 | 834.8 | 827.7 |
| Cl7 | 611.2 | 648.2 | 908.4 | 722.6 |
| Cl8 | 713.5 | 744.5 | 950.4 | 802.8 |
| Cl9 | 692.8 | 744.4 | 956.6 | 797.9 |
| Cl10 | 674.9 | 715.7 | 922.6 | 771.1 |
| Cl11 | 674.5 | 719.5 | 967.2 | 787.0 |
| Cl12 | 643.2 | 685.1 | 699.4 | 675.9 |
| Cl13 | 587.5 | 595.3 | 909.9 | 697.6 |
| Cl14 | 643.3 | 702.9 | 907.9 | 751.4 |
| Cl15 | 696.3 | 765.1 | 1006.1 | 822.5 |
| Cl16 | 707.7 | 736.3 | 956.8 | 800.3 |
| Cl17 | 625.2 | 683.2 | 938.9 | 749.1 |
| Cl18 | 567.2 | 625.9 | 919.8 | 704.3 |
| Cl19 | 594.9 | 668.0 | 716.7 | 659.9 |
| Cl20 | 808.7 | 857.1 | 892.0 | 852.6 |
| Cl21 | 643.9 | 685.1 | 738.8 | 689.3 |
| Cl22 | 628.2 | 682.6 | 946.2 | 752.3 |
| Cl23 | 589.1 | 626.0 | 926.6 | 713.9 |
| Cl24 | 805.0 | 831.5 | 850.9 | 829.1 |
| Cl25 | 575.1 | 697.7 | 922.9 | 731.9 |
| Cl26 | 603.4 | 631.0 | 919.9 | 718.1 |
| Cl27 | 735.2 | 774.9 | 992.8 | 834.3 |
| K1 | 1197.9 | 1202.6 | 1210.3 | 1203.6 |
| K2 | 1180.1 | 1190.8 | 1205.3 | 1192.1 |
| K3 | 1199.0 | 1211.1 | 1213.3 | 1207.8 |
| K4 | 1209.6 | 1217.5 | 1220.3 | 1215.8 |
| Cs1 | 5503.8 | 5587.1 | 5621.7 | 5570.9 |
| Cs2 | 5484.9 | 5578.3 | 5604.5 | 5555.9 |
| Cs3 | 5388.8 | 5464.6 | 5494.7 | 5449.4 |
| Au1 | 4930.3 | 6086.4 | 9335.3 | 6784.0 |
| Au2 | 4937.2 | 6046.5 | 9340.7 | 6774.8 |
| Hg1 | 7172.3 | 7230.7 | 9813.0 | 8072.0 |
| Hg2 | 7150.4 | 7306.3 | 8991.7 | 7816.2 |
| Hg3 | 7209.1 | 7214.0 | 9543.0 | 7988.7 |
| Hg4 | 7300.7 | 7381.5 | 9388.7 | 8023.6 |
| Hg5 | 7186.1 | 7258.5 | 9756.6 | 8067.1 |
| Hg6 | 7230.6 | 7278.3 | 9776.6 | 8095.2 |
| Hg7 | 7110.4 | 7291.5 | 8987.0 | 7796.3 |
| Hg8 | 7184.2 | 7395.8 | 8888.1 | 7822.7 |
| Hg9 | 7113.4 | 7320.3 | 9090.0 | 7841.3 |

The coarser mesh makes the crystal repeat after at least 9.2 Å, with 1 k-points. On it r²SCAN-L's least direct gap is 3.04 eV. VASP's susceptibility, in 10⁻⁶ cm³ per mole of cells, and its tensors, in ppm, are:

```
Approximate magnetic susceptibility, vGv (10^-6 cm^3/mole)
     1       -879.774763         -5.885745         13.193462
     2         -7.483148       -886.038075        -16.415020
     3         14.100656        -16.336432       -910.877783

CSA tensor (J. Mason, Solid State Nucl. Magn. Reson. 2, 285 (1993))
  for chemical shielding  (including the isotropic core contribution)
  BDIR labels direction of applied magnetic field (i.e. B0)
  For BDIR==1, B0 along x-axis, etc.
  Induced field listed along cartesian directions for each BDIR
 ------------------------------------------------------------------------------------------
                 EXCLUDING G=0 CONTRIBUTION              INCLUDING G=0 CONTRIBUTION
 ------------------------------------------------------------------------------------------
  ion  BDIR            X           Y           Z                X           Y           Z
          (   iso_shield        span        skew ) (   iso_shield        span        skew )
 ------------------------------------------------------------------------------------------
    1     1     555.5388     12.2027   -123.4423         567.5202     12.2556   -123.5046
          2      80.6553    639.5959    103.3148          80.6928    651.4163    103.4332
          3      89.5788      4.3944    893.9925          89.5155      4.4968    906.0598
          (     696.3757    374.1295      0.3471 ) (     708.3321    374.3374      0.3476 )
    2     1     573.6751      1.6941   -105.8119         585.6564      1.7470   -105.8743
          2      76.0584    669.1025     76.3717          76.0959    680.9229     76.4902
          3     162.9292     -3.5094    898.3135         162.8659     -3.4071    910.3808
          (     713.6970    348.3395      0.3384 ) (     725.6534    348.4778      0.3393 )
    3     1     708.6878     26.0314    -14.1514         720.6692     26.0844    -14.2137
          2      35.6385    876.1098     11.2957          35.6760    887.9301     11.4142
          3      65.4372    107.5145    798.3940          65.3740    107.6169    810.4614
          (     794.3972    215.4116      0.3793 ) (     806.3536    215.3864      0.3802 )
    4     1     781.0861     67.5947    156.9614         793.0675     67.6477    156.8991
          2      -7.6495    625.5928     81.8331          -7.6120    637.4132     81.9516
          3     143.3299     35.5710    591.4721         143.2667     35.6734    603.5394
          (     666.0503    378.5878      0.3263 ) (     678.0067    378.5386      0.3272 )
    5     1     805.8550     23.4513    114.8043         817.8364     23.5043    114.7420
          2      -5.3853    635.5423    129.0802          -5.3478    647.3627    129.1987
          3      99.6099     37.1062    946.6901          99.5466     37.2086    958.7574
          (     796.0291    407.3734      0.3027 ) (     807.9855    407.6157      0.3019 )
    6     1     726.1048     20.9603    -12.4388         738.0862     21.0133    -12.5012
          2      44.0995    881.8155     65.7467          44.1369    893.6358     65.8652
          3      39.2780    109.1434    728.4909          39.2147    109.2457    740.5583
          (     778.8037    238.7675      0.7387 ) (     790.7601    238.7848      0.7383 )
    7     1     797.8025     75.4091    134.3857         809.7839     75.4620    134.3234
          2     -31.4773    724.8249     48.6120         -31.4399    736.6453     48.7304
          3     137.6128    -11.7128    685.4234         137.5496    -11.6104    697.4908
          (     736.0170    299.1953      0.1598 ) (     747.9733    299.0789      0.1615 )
    8     1     833.0996     41.8287    123.8985         845.0810     41.8816    123.8361
          2      47.0729    869.1974     27.8105          47.1104    881.0178     27.9290
          3      85.8780     34.4458    889.4661          85.8147     34.5481    901.5334
          (     863.9210    241.7376      0.1768 ) (     875.8774    241.6964      0.1792 )
    9     1     832.7536     47.1675    101.1784         844.7350     47.2204    101.1161
          2      49.4440    837.1012     35.7388          49.4815    848.9215     35.8573
          3      70.8887     44.2197    953.4988          70.8255     44.3220    965.5662
          (     874.4512    241.7429      0.5390 ) (     886.4076    241.8066      0.5403 )
   10     1     810.2269     74.1169     86.5623         822.2083     74.1699     86.5000
          2      75.7654    789.6060     58.3658          75.8029    801.4263     58.4843
          3      59.2766     60.1189    874.1950          59.2134     60.2213    886.2623
          (     824.6760    244.6451      0.5346 ) (     836.6323    244.8241      0.5340 )
   11     1     839.6114     43.3218    132.8149         851.5928     43.3748    132.7526
          2      40.5715    816.3711     51.5477          40.6089    828.1915     51.6661
          3      98.1555     85.4204    860.3051          98.0923     85.5228    872.3724
          (     838.7625    269.8128      0.5841 ) (     850.7189    269.7902      0.5860 )
   12     1     557.3507      3.3745   -150.3238         569.3321      3.4275   -150.3862
          2     100.5728    627.4556    111.5938         100.6103    639.2759    111.7123
          3      52.4941     18.2910    883.5164          52.4308     18.3933    895.5837
          (     689.4409    388.1816      0.2984 ) (     701.3972    388.4305      0.2986 )
   13     1     795.5301     70.2512    135.6049         807.5115     70.3042    135.5426
          2      62.1048    615.4689     84.5948          62.1423    627.2893     84.7132
          3      48.9362     26.2233    866.7476          48.8729     26.3256    878.8150
          (     759.2489    359.5559      0.1965 ) (     771.2053    359.7934      0.1955 )
   14     1     797.8291     99.8044    132.3086         809.8105     99.8574    132.2463
          2      34.4631    760.5884     -2.0221          34.5005    772.4087     -1.9036
          3     119.8281    -73.3027    594.9087         119.7648    -73.2003    606.9761
          (     717.7754    359.0989     -0.3410 ) (     729.7318    358.9682     -0.3395 )
   15     1     897.0634     43.7669    149.6359         909.0448     43.8198    149.5735
          2      29.1892    761.6853     36.4136          29.2267    773.5057     36.5320
          3     119.4077     22.6466    812.4499         119.3444     22.7489    824.5172
          (     823.7329    291.1983      0.7311 ) (     835.6892    291.0936      0.7330 )
   16     1     855.7567     91.0251    134.1765         867.7381     91.0781    134.1142
          2      50.5689    771.2796    -17.3167          50.6064    783.0999    -17.1982
          3     107.7877    -72.3614    731.0661         107.7244    -72.2591    743.1334
          (     786.0341    319.7502     -0.1325 ) (     797.9905    319.6404     -0.1310 )
   17     1     797.9711     37.8441    193.4149         809.9525     37.8970    193.3526
          2     -23.1095    740.5035     14.5667         -23.0720    752.3238     14.6852
          3     107.3757     46.4125    830.2372         107.3125     46.5149    842.3046
          (     789.5706    308.7108      0.4817 ) (     801.5270    308.6437      0.4832 )
   18     1     814.5683     62.1284    180.4895         826.5497     62.1814    180.4272
          2       1.7103    622.9052    100.9230           1.7478    634.7256    101.0414
          3     197.4537     64.0560    529.3037         197.3904     64.1584    541.3710
          (     655.5924    506.1152      0.1733 ) (     667.5488    506.0656      0.1739 )
   19     1     456.4849    -27.4732   -126.7226         468.4663    -27.4202   -126.7849
          2      89.7374    651.3119    165.4021          89.7749    663.1323    165.5205
          3     121.3595     53.9343    902.8976         121.2962     54.0366    914.9650
          (     670.2315    493.4713      0.3303 ) (     682.1879    493.6270      0.3311 )
   20     1     785.0964     -0.4317     -5.9611         797.0778     -0.3788     -6.0235
          2      41.7278    924.3409     59.0504          41.7653    936.1613     59.1689
          3     112.2583    143.7965    794.8171         112.1950    143.8988    806.8844
          (     834.7515    272.3987      0.4083 ) (     846.7078    272.3576      0.4094 )
   21     1     509.9105     -6.7733   -139.9663         521.8919     -6.7203   -140.0286
          2      58.2295    678.1184    128.2434          58.2669    689.9388    128.3619
          3      91.1313     39.3404    908.4806          91.0680     39.4428    920.5479
          (     698.8365    433.8212      0.2841 ) (     710.7929    433.9894      0.2849 )
   22     1     797.8265     51.6170    200.6647         809.8079     51.6699    200.6023
          2      31.8981    720.1036     -3.8306          31.9356    731.9239     -3.7121
          3     142.6919     13.6434    784.9956         142.6286     13.7458    797.0629
          (     767.6419    354.4049      0.3881 ) (     779.5982    354.2981      0.3896 )
   23     1     813.5398     85.1081    158.4804         825.5212     85.1611    158.4180
          2     -15.6331    682.2372     51.2970         -15.5956    694.0576     51.4155
          3     187.7150     50.0868    677.6567         187.6518     50.1891    689.7241
          (     724.4779    388.7049      0.3906 ) (     736.4343    388.6271      0.3917 )
   24     1     700.1060     24.2690    -39.9416         712.0874     24.3220    -40.0040
          2      43.9473    886.3029     71.3888          43.9848    898.1233     71.5072
          3      -6.0269    110.8711    667.5116          -6.0902    110.9735    679.5789
          (     751.3068    301.6427      0.3950 ) (     763.2632    301.6577      0.3941 )
   25     1     799.9559      2.8543     95.9308         811.9373      2.9073     95.8685
          2     -22.9498    616.3334    111.0554         -22.9123    628.1538    111.1739
          3     105.8703     33.1032    906.4093         105.8070     33.2056    918.4766
          (     774.2328    382.9896      0.1666 ) (     786.1892    383.2070      0.1659 )
   26     1     799.0871     33.1133    141.0746         811.0685     33.1662    141.0123
          2      71.1155    650.0994     31.2152          71.1530    661.9198     31.3337
          3      86.9534    -28.9727    821.9296          86.8901    -28.8703    833.9969
          (     757.0387    304.3274      0.4057 ) (     768.9951    304.4298      0.4052 )
   27     1     924.2294     32.6047    126.9790         936.2108     32.6577    126.9166
          2      18.1742    800.8017     51.1887          18.2116    812.6220     51.3072
          3     124.0253     27.0172    838.9896         123.9620     27.1195    851.0569
          (     854.6735    279.3400      0.6088 ) (     866.6299    279.2961      0.6100 )
   28     1    1208.7925      0.9610    -12.3152        1220.7739      1.0139    -12.3776
          2       4.9602   1179.4676     -5.4170           4.9977   1191.2880     -5.2985
          3      -0.0589     -4.4831   1206.1535          -0.1221     -4.3808   1218.2208
          (    1198.1379     36.1761     -0.2630 ) (    1210.0942     36.3808     -0.2610 )
   29     1    1170.7244     -3.6166      1.5657        1182.7058     -3.5636      1.5033
          2      -2.6292   1185.3252     -2.1012          -2.5917   1197.1456     -1.9827
          3      -1.0310     -0.7809   1201.2898          -1.0942     -0.6785   1213.3571
          (    1185.7798     31.3442     -0.0044 ) (    1197.7362     31.3954      0.0074 )
   30     1    1208.6799     -4.3943     -9.6010        1220.6613     -4.3414     -9.6634
          2       3.8372   1187.4642     -7.8738           3.8746   1199.2846     -7.7554
          3      -3.3730     -8.6111   1210.3334          -3.4363     -8.5087   1222.4007
          (    1202.1591     32.7689     -0.2188 ) (    1214.1155     32.9093     -0.2119 )
   31     1    1218.1524      1.7022    -19.0155        1230.1338      1.7551    -19.0778
          2      -1.1962   1204.3916      0.9277          -1.1587   1216.2120      1.0462
          3     -15.1425     -9.4382   1235.2854         -15.2057     -9.3359   1247.3527
          (    1219.2764     43.0163      0.7503 ) (    1231.2328     43.1771      0.7543 )
   32     1    5572.1677    -41.8642     10.0085        5584.1491    -41.8113      9.9462
          2       2.7293   5605.7381     42.9343           2.7668   5617.5585     43.0528
          3      19.3501     11.5199   5693.4022          19.2869     11.6222   5705.4696
          (    5623.7694    143.3516      0.2653 ) (    5635.7257    143.4633      0.2687 )
   33     1    5573.7085    -56.6041      0.8434        5585.6899    -56.5511      0.7811
          2      14.8326   5636.4492     25.7981          14.8701   5648.2696     25.9166
          3       8.1994     -3.2926   5669.1995           8.1361     -3.1902   5681.2668
          (    5626.4524    105.9100     -0.3781 ) (    5638.4088    106.0233     -0.3722 )
   34     1    5510.0086     16.3828   -128.4149        5521.9900     16.4358   -128.4772
          2      35.4494   5351.9649     20.3668          35.4869   5363.7853     20.4853
          3     -32.6497   -100.9639   5792.0616         -32.7130   -100.8615   5804.1290
          (    5551.3450    471.9048      0.3891 ) (    5563.3014    472.1484      0.3889 )
   35     1    7119.0367   1902.6814   -795.4472        7131.0181   1902.7344   -795.5096
          2    1794.8529   7823.8441   -117.9958        1794.8904   7835.6645   -117.8773
          3    -405.7230    209.1721   6096.0406        -405.7863    209.2745   6108.1079
          (    7012.9738   4109.6157      0.4718 ) (    7024.9302   4109.7117      0.4716 )
   36     1    6897.1732   1852.4901   -961.1749        6909.1546   1852.5430   -961.2373
          2    1762.9391   7897.5987   -309.9434        1762.9766   7909.4190   -309.8249
          3    -555.6700    -21.8512   5949.5291        -555.7332    -21.7488   5961.5964
          (    6914.7670   4215.4094      0.5046 ) (    6926.7233   4215.4750      0.5045 )
   37     1    8248.9926    868.2587   1062.7594        8260.9740    868.3117   1062.6971
          2     852.4341   7820.2646    631.2311         852.4716   7832.0849    631.3495
          3    1056.7825    615.9327   7981.1881        1056.7192    616.0350   7993.2554
          (    8016.8151   2748.9694      0.8067 ) (    8028.7714   2748.9115      0.8070 )
   38     1    8491.3735    115.7877    739.3120        8503.3549    115.8407    739.2496
          2      59.9040   7217.3585    -18.9287          59.9415   7229.1788    -18.8102
          3     739.7354     36.3928   7677.5923         739.6721     36.4952   7689.6597
          (    7795.4414   1744.7657      0.9095 ) (    7807.3978   1744.7487      0.9095 )
   39     1    8957.2021    124.3075   1109.0373        8969.1835    124.3605   1108.9750
          2     117.8906   7130.2758     44.9385         117.9281   7142.0961     45.0570
          3    1096.1456     -9.7777   7851.4610        1096.0824     -9.6753   7863.5284
          (    7979.6463   2548.4048      0.9157 ) (    7991.6027   2548.4045      0.9157 )
   40     1    8913.2719     78.8529    984.4869        8925.2533     78.9059    984.4246
          2     114.7355   7277.0688     96.1790         114.7730   7288.8892     96.2975
          3     983.5910    -20.6101   7866.1348         983.5278    -20.5077   7878.2021
          (    8018.8252   2252.8362      0.9690 ) (    8030.7815   2252.7785      0.9691 )
   41     1    9751.6824    525.3925    654.3300        9763.6638    525.4455    654.2676
          2     507.0159   7371.1835     60.9848         507.0534   7383.0039     61.1033
          3     587.8203     11.7987   7424.0877         587.7570     11.9011   7436.1551
          (    8182.3179   2823.4463      0.8748 ) (    8194.2743   2823.3751      0.8750 )
   42     1    8267.2103    704.7200   1126.8310        8279.1917    704.7729   1126.7687
          2     713.5311   7704.0409    538.9885         713.5686   7715.8613    539.1069
          3    1131.3128    535.0746   8126.6099        1131.2495    535.1770   8138.6772
          (    8032.6204   2679.1564      0.7731 ) (    8044.5767   2679.0922      0.7733 )
   43     1    8325.7107    211.0818    744.1096        8337.6921    211.1347    744.0472
          2     254.3306   7119.5848    175.7845         254.3680   7131.4052    175.9030
          3     822.5318    157.5127   7892.9749         822.4685    157.6150   7905.0423
          (    7779.4235   1891.3674      0.7652 ) (    7791.3799   1891.5508      0.7649 )
   44     1    8357.4906     89.9110    689.5973        8369.4720     89.9640    689.5350
          2      87.5480   7291.8167     35.0924          87.5854   7303.6371     35.2109
          3     680.1475     99.1935   7753.5804         680.0843     99.2958   7765.6477
          (    7800.9626   1530.7566      0.9634 ) (    7812.9189   1530.9254      0.9630 )
   45     1    8519.9940    192.9188    767.6825        8531.9754    192.9717    767.6202
          2     270.7284   7139.0585    132.3408         270.7659   7150.8789    132.4593
          3     779.4585    202.9225   7847.5224         779.3953    203.0248   7859.5898
          (    7835.5250   1973.4824      0.7518 ) (    7847.4813   1973.6692      0.7515 )
```

The susceptibility's mean is -892.2. For a cell of 1296.7 Å³ that is -1.143×10⁻⁶ by volume, so the sample's own field adds −(8π/3) × (-1.143) = 9.57 ppm. Atom 1's tensor without that term has the diagonal 555.54, 639.60, 893.99, whose mean is 696.38. With the term, and averaged over like atoms, Cl1 has 705.95 ppm. Like atoms differ by at most 0.00 ppm before they are averaged.

| Site | σ₁₁ | σ₂₂ | σ₃₃ | Isotropic |
| --- | --- | --- | --- | --- |
| Cl1 | 540.3 | 662.6 | 914.9 | 705.9 |
| Cl2 | 568.6 | 683.9 | 917.3 | 723.3 |
| Cl3 | 709.8 | 776.7 | 925.4 | 804.0 |
| Cl4 | 507.1 | 634.4 | 885.4 | 675.6 |
| Cl5 | 622.3 | 764.5 | 1029.9 | 805.6 |
| Cl6 | 698.4 | 729.5 | 937.3 | 788.4 |
| Cl7 | 604.2 | 729.5 | 903.0 | 745.6 |
| Cl8 | 759.9 | 859.1 | 1001.5 | 873.5 |
| Cl9 | 784.8 | 840.5 | 1026.7 | 884.0 |
| Cl10 | 733.6 | 790.7 | 978.5 | 834.2 |
| Cl11 | 739.8 | 795.6 | 1009.6 | 848.3 |
| Cl12 | 524.0 | 660.4 | 912.7 | 699.0 |
| Cl13 | 600.7 | 745.4 | 960.4 | 768.8 |
| Cl14 | 527.7 | 768.0 | 886.4 | 727.3 |
| Cl15 | 723.4 | 762.2 | 1014.3 | 833.3 |
| Cl16 | 628.9 | 809.6 | 948.3 | 795.6 |
| Cl17 | 669.7 | 749.5 | 978.2 | 799.1 |
| Cl18 | 426.9 | 635.9 | 932.7 | 665.2 |
| Cl19 | 460.1 | 625.4 | 954.0 | 679.8 |
| Cl20 | 726.8 | 807.0 | 999.2 | 844.3 |
| Cl21 | 511.8 | 667.2 | 946.1 | 708.4 |
| Cl22 | 623.1 | 731.2 | 977.3 | 777.2 |
| Cl23 | 565.2 | 683.4 | 953.6 | 734.0 |
| Cl24 | 629.8 | 721.2 | 931.6 | 760.9 |
| Cl25 | 602.8 | 762.6 | 986.0 | 783.8 |
| Cl26 | 635.0 | 725.5 | 939.3 | 766.6 |
| Cl27 | 753.1 | 807.5 | 1032.2 | 864.2 |
| K1 | 1188.0 | 1210.8 | 1224.3 | 1207.7 |
| K2 | 1179.6 | 1195.3 | 1211.2 | 1195.4 |
| K3 | 1194.2 | 1213.9 | 1227.1 | 1211.7 |
| K4 | 1212.8 | 1217.8 | 1256.0 | 1228.8 |
| Cs1 | 5568.0 | 5620.4 | 5711.6 | 5633.3 |
| Cs2 | 5576.3 | 5649.2 | 5682.6 | 5636.0 |
| Cs3 | 5355.5 | 5499.5 | 5827.7 | 5560.9 |
| Au1 | 5290.6 | 6376.6 | 9400.5 | 7022.5 |
| Au2 | 5170.9 | 6215.5 | 9386.6 | 6924.3 |
| Hg1 | 7021.7 | 7287.0 | 9770.5 | 8026.4 |
| Hg2 | 7197.2 | 7276.1 | 8941.7 | 7805.0 |
| Hg3 | 7104.1 | 7211.4 | 9652.2 | 7989.2 |
| Hg4 | 7266.0 | 7300.7 | 9518.5 | 8028.4 |
| Hg5 | 7192.1 | 7368.4 | 10015.2 | 8191.9 |
| Hg6 | 7048.0 | 7351.6 | 9727.0 | 8042.2 |
| Hg7 | 7084.4 | 7306.8 | 8975.8 | 7789.0 |
| Hg8 | 7290.8 | 7319.2 | 8821.6 | 7810.5 |
| Hg9 | 7105.5 | 7350.8 | 9079.0 | 7845.1 |

| Site | Atoms | Isotropic shielding (ppm) | Span (ppm) | Skew |
| --- | --- | --- | --- | --- |
| Cl1 | 1 | 664.6 ± 41.3 | 52.4 ± 322.2 | -0.92 |
| Cl2 | 1 | 683.7 ± 39.5 | 94.0 ± 254.7 | +0.05 |
| Cl3 | 1 | 844.1 ± 40.1 | 75.6 ± 140.0 | +0.25 |
| Cl4 | 1 | 704.8 ± 29.2 | 333.3 ± 45.0 | +0.56 |
| Cl5 | 1 | 726.5 ± 79.1 | 371.6 ± 36.0 | +0.42 |
| Cl6 | 1 | 827.7 ± 39.3 | 14.9 ± 223.9 | -0.14 |
| Cl7 | 1 | 722.6 ± 23.0 | 297.2 ± 1.6 | +0.75 |
| Cl8 | 1 | 802.8 ± 70.7 | 236.9 ± 4.8 | +0.74 |
| Cl9 | 1 | 797.9 ± 86.1 | 263.8 ± 21.9 | +0.61 |
| Cl10 | 1 | 771.1 ± 63.2 | 247.7 ± 2.9 | +0.67 |
| Cl11 | 1 | 787.0 ± 61.3 | 292.8 ± 23.1 | +0.69 |
| Cl12 | 1 | 675.9 ± 23.2 | 56.2 ± 332.5 | -0.49 |
| Cl13 | 1 | 697.6 ± 71.2 | 322.4 ± 37.3 | +0.95 |
| Cl14 | 1 | 751.4 ± 24.0 | 264.6 ± 94.1 | +0.55 |
| Cl15 | 1 | 822.5 ± 10.8 | 309.8 ± 18.9 | +0.56 |
| Cl16 | 1 | 800.3 ± 4.7 | 249.2 ± 70.2 | +0.77 |
| Cl17 | 1 | 749.1 ± 50.1 | 313.7 ± 5.2 | +0.63 |
| Cl18 | 1 | 704.3 ± 39.1 | 352.7 ± 153.2 | +0.67 |
| Cl19 | 1 | 659.9 ± 19.9 | 121.8 ± 372.1 | -0.20 |
| Cl20 | 1 | 852.6 ± 8.3 | 83.2 ± 189.2 | -0.16 |
| Cl21 | 1 | 689.3 ± 19.1 | 95.0 ± 339.3 | +0.13 |
| Cl22 | 1 | 752.3 ± 24.9 | 318.0 ± 36.1 | +0.66 |
| Cl23 | 1 | 713.9 ± 20.1 | 337.4 ± 51.0 | +0.78 |
| Cl24 | 1 | 829.1 ± 68.2 | 46.0 ± 255.9 | -0.15 |
| Cl25 | 1 | 731.9 ± 51.9 | 347.8 ± 35.3 | +0.30 |
| Cl26 | 1 | 718.1 ± 48.5 | 316.5 ± 12.2 | +0.83 |
| Cl27 | 1 | 834.3 ± 29.9 | 257.5 ± 21.6 | +0.69 |
| K1 | 1 | 1203.6 ± 4.1 | 12.4 ± 23.9 | +0.24 |
| K2 | 1 | 1192.1 ± 3.3 | 25.2 ± 6.4 | +0.15 |
| K3 | 1 | 1207.8 ± 3.9 | 14.3 ± 18.5 | -0.68 |
| K4 | 1 | 1215.8 ± 13.1 | 10.7 ± 32.4 | -0.47 |
| Cs1 | 1 | 5570.9 ± 62.5 | 117.9 ± 25.8 | -0.41 |
| Cs2 | 1 | 5555.9 ± 80.1 | 119.7 ± 13.4 | -0.56 |
| Cs3 | 1 | 5449.4 ± 111.5 | 105.9 ± 366.3 | -0.43 |
| Au1 | 1 | 6784.0 ± 238.5 | 4405.0 ± 295.1 | +0.48 |
| Au2 | 1 | 6774.8 ± 149.5 | 4403.5 ± 187.8 | +0.50 |
| Hg1 | 1 | 8072.0 ± 45.6 | 2640.7 ± 108.2 | +0.96 |
| Hg2 | 1 | 7816.2 ± 11.1 | 1841.3 ± 96.8 | +0.83 |
| Hg3 | 1 | 7988.7 ± 0.5 | 2333.9 ± 214.2 | +1.00 |
| Hg4 | 1 | 8023.6 ± 4.8 | 2088.0 ± 164.5 | +0.92 |
| Hg5 | 1 | 8067.1 ± 124.8 | 2570.5 ± 252.6 | +0.94 |
| Hg6 | 1 | 8095.2 ± 53.0 | 2545.9 ± 133.1 | +0.96 |
| Hg7 | 1 | 7796.3 ± 7.3 | 1876.6 ± 14.7 | +0.81 |
| Hg8 | 1 | 7822.7 ± 12.2 | 1703.8 ± 173.1 | +0.75 |
| Hg9 | 1 | 7841.3 ± 3.8 | 1976.6 ± 3.2 | +0.79 |

### Cs3K4Hg9Au2Cl27, polymorph F1, ordering F1-2

Within 0.02 Å its space group is P1, and its cell of 45 atoms has these vectors in Å, which fix x, y and z: a₁ = (9.2129, 0.0000, 0.0000); a₂ = (-0.3710, 9.3057, 0.0000); a₃ = (-1.9884, -3.1729, 15.1397). Each atom's number in VASP's tables for this cell (a supercell has its own), its site and its fractional coordinates are:

```
  1 Cl1   0.91862 0.73911 0.49673
  2 Cl2   0.36176 0.06567 0.06317
  3 Cl3   0.23451 0.38359 0.31855
  4 Cl4   0.72176 0.36025 0.38482
  5 Cl5   0.99575 0.96406 0.12842
  6 Cl6   0.80555 0.11173 0.76540
  7 Cl7   0.46127 0.06267 0.30103
  8 Cl8   0.83365 0.54525 0.87051
  9 Cl9   0.27906 0.84994 0.41831
 10 Cl10  0.43950 0.27690 0.68607
 11 Cl11  0.89428 0.55225 0.24719
 12 Cl12  0.80898 0.38676 0.62351
 13 Cl13  0.54624 0.63250 0.55496
 14 Cl14  0.60365 0.00542 0.52621
 15 Cl15  0.07926 0.34034 0.01469
 16 Cl16  0.10309 0.12907 0.58884
 17 Cl17  0.54968 0.41323 0.17692
 18 Cl18  0.99412 0.76648 0.74163
 19 Cl19  0.27176 0.69205 0.18062
 20 Cl20  0.50665 0.73960 0.81389
 21 Cl21  0.46642 0.43043 0.94067
 22 Cl22  0.17796 0.71016 0.94209
 23 Cl23  0.26165 0.07636 0.82785
 24 Cl24  0.91488 0.01705 0.35592
 25 Cl25  0.73180 0.14716 0.99910
 26 Cl26  0.18729 0.47898 0.55533
 27 Cl27  0.64468 0.79030 0.10636
 28 K1    0.71243 0.12707 0.19743
 29 K2    0.78511 0.49555 0.05059
 30 K3    0.01780 0.99646 0.93281
 31 K4    0.45620 0.29441 0.48538
 32 Cs1   0.28618 0.84419 0.63531
 33 Cs2   0.13516 0.40799 0.77744
 34 Cs3   0.59948 0.72244 0.34053
 35 Au1   0.65466 0.92357 0.78670
 36 Au2   0.07506 0.20286 0.34019
 37 Hg1   0.64051 0.40739 0.77622
 38 Hg2   0.23289 0.00131 0.21020
 39 Hg3   0.41002 0.74900 0.02470
 40 Hg4   0.31322 0.39212 0.09648
 41 Hg5   0.85450 0.06297 0.55640
 42 Hg6   0.09363 0.69661 0.32899
 43 Hg7   0.94971 0.42929 0.47504
 44 Hg8   0.49134 0.12541 0.91841
 45 Hg9   0.77638 0.69635 0.64268
```

| Site | Atoms in the cell | Neighbours (within 1.2 times either atom's nearest, as they are or scaled by covalent radii, with no atom but hydrogen between; a cation among anions lists only those) |
| --- | --- | --- |
| Cl1 | 1 | 4 Hg at 2.85–3.21 Å; 2 Cs at 3.55–3.76 Å |
| Cl2 | 1 | 4 Hg at 2.82–3.04 Å; 2 K at 3.50–3.58 Å |
| Cl3 | 1 | 1 Au at 2.29 Å; 1 K at 3.36 Å |
| Cl4 | 1 | 1 Hg at 2.36 Å; 2 K at 3.17–3.27 Å; 1 Cs at 3.76 Å |
| Cl5 | 1 | 1 Hg at 2.36 Å; 2 K at 3.16–3.27 Å |
| Cl6 | 1 | 1 Au at 2.30 Å; 1 K at 3.43 Å; 1 Cs at 3.98 Å |
| Cl7 | 1 | 1 Hg at 2.36 Å; 2 K at 3.09–3.24 Å; 1 Cs at 3.60 Å |
| Cl8 | 1 | 1 Hg at 2.32 Å; 1 K at 3.02 Å; 1 Cs at 3.47 Å |
| Cl9 | 1 | 1 Hg at 2.30 Å; 2 Cs at 3.39–3.50 Å |
| Cl10 | 1 | 1 Hg at 2.32 Å; 1 K at 3.19 Å; 1 Cs at 3.46 Å; 1 Cs at 4.11 Å |
| Cl11 | 1 | 1 Hg at 2.31 Å; 1 K at 3.04 Å; 1 Cs at 3.53 Å |
| Cl12 | 1 | 4 Hg at 2.87–3.05 Å; 1 Cs at 3.57 Å; 1 K at 3.63 Å |
| Cl13 | 1 | 1 Hg at 2.36 Å; 1 K at 3.16 Å; 2 Cs at 3.37–3.69 Å |
| Cl14 | 1 | 1 Hg at 2.32 Å; 1 K at 3.20 Å; 1 Cs at 3.50 Å; 1 Cs at 3.95 Å |
| Cl15 | 1 | 1 Hg at 2.34 Å; 2 K at 3.18–3.20 Å; 1 Cs at 3.97 Å |
| Cl16 | 1 | 1 Hg at 2.31 Å; 2 Cs at 3.35–3.49 Å |
| Cl17 | 1 | 1 Hg at 2.35 Å; 2 K at 3.16–3.28 Å; 1 Cs at 3.42 Å |
| Cl18 | 1 | 1 Hg at 2.35 Å; 1 K at 3.28 Å; 2 Cs at 3.46–3.75 Å |
| Cl19 | 1 | 4 Hg at 2.87–3.01 Å; 1 Cs at 3.63 Å |
| Cl20 | 1 | 1 Au at 2.29 Å; 1 Cs at 3.55 Å |
| Cl21 | 1 | 4 Hg at 2.81–3.17 Å; 1 K at 3.18 Å; 1 Cs at 3.69 Å |
| Cl22 | 1 | 1 Hg at 2.33 Å; 1 K at 3.12 Å; 1 Cs at 3.38 Å |
| Cl23 | 1 | 1 Hg at 2.36 Å; 1 K at 3.09 Å; 2 Cs at 3.37–3.54 Å |
| Cl24 | 1 | 1 Au at 2.30 Å; 1 K at 3.26 Å; 1 Cs at 3.87 Å |
| Cl25 | 1 | 1 Hg at 2.38 Å; 3 K at 3.16–3.22 Å |
| Cl26 | 1 | 1 Hg at 2.36 Å; 1 K at 3.25 Å; 2 Cs at 3.43–3.74 Å |
| Cl27 | 1 | 1 Hg at 2.34 Å; 2 K at 3.10–3.18 Å; 1 Cs at 3.90 Å |
| K1 | 1 | 8 Cl at 3.09–3.58 Å |
| K2 | 1 | 7 Cl at 3.02–3.28 Å |
| K3 | 1 | 8 Cl at 3.09–3.50 Å |
| K4 | 1 | 8 Cl at 3.16–3.63 Å |
| Cs1 | 1 | 10 Cl at 3.35–4.11 Å |
| Cs2 | 1 | 11 Cl at 3.38–3.98 Å |
| Cs3 | 1 | 11 Cl at 3.42–3.90 Å |
| Au1 | 1 | 2 Cl at 2.29–2.30 Å |
| Au2 | 1 | 2 Cl at 2.29–2.30 Å |
| Hg1 | 1 | 2 Cl at 2.32 Å; 2 Cl at 2.98–3.17 Å |
| Hg2 | 1 | 2 Cl at 2.36 Å; 2 Cl at 2.87 Å |
| Hg3 | 1 | 2 Cl at 2.33–2.34 Å; 3 Cl at 2.95–3.09 Å |
| Hg4 | 1 | 2 Cl at 2.34–2.35 Å; 3 Cl at 2.90–3.04 Å |
| Hg5 | 1 | 2 Cl at 2.31–2.32 Å; 2 Cl at 3.05–3.08 Å |
| Hg6 | 1 | 2 Cl at 2.30–2.31 Å; 2 Cl at 3.00–3.21 Å |
| Hg7 | 1 | 2 Cl at 2.36 Å; 2 Cl at 2.87–2.88 Å |
| Hg8 | 1 | 2 Cl at 2.36–2.38 Å; 2 Cl at 2.81–2.82 Å |
| Hg9 | 1 | 2 Cl at 2.35 Å; 2 Cl at 2.85–2.87 Å |

The main mesh makes the crystal repeat after at least 9.2 Å, with 1 k-points. On it r²SCAN-L's least direct gap is 3.03 eV. VASP's susceptibility, in 10⁻⁶ cm³ per mole of cells, and its tensors, in ppm, are:

```
Approximate magnetic susceptibility, vGv (10^-6 cm^3/mole)
     1       -875.327610         -6.902366         12.910515
     2         -4.460197       -881.791027        -16.510880
     3         12.110912        -16.571314       -908.952981

CSA tensor (J. Mason, Solid State Nucl. Magn. Reson. 2, 285 (1993))
  for chemical shielding  (including the isotropic core contribution)
  BDIR labels direction of applied magnetic field (i.e. B0)
  For BDIR==1, B0 along x-axis, etc.
  Induced field listed along cartesian directions for each BDIR
 ------------------------------------------------------------------------------------------
                 EXCLUDING G=0 CONTRIBUTION              INCLUDING G=0 CONTRIBUTION
 ------------------------------------------------------------------------------------------
  ion  BDIR            X           Y           Z                X           Y           Z
          (   iso_shield        span        skew ) (   iso_shield        span        skew )
 ------------------------------------------------------------------------------------------
    1     1     555.2358      6.0315   -140.6962         567.1638      6.1063   -140.7455
          2     107.8087    634.8683    123.9607         107.8256    646.6370    124.0780
          3      72.5538     25.4495    885.7916          72.5112     25.5526    897.8224
          (     691.9652    393.4919      0.2831 ) (     703.8744    393.7458      0.2835 )
    2     1     577.3263      5.2292   -103.2746         589.2543      5.3040   -103.3239
          2      82.8594    670.6236     80.6691          82.8763    682.3922     80.7865
          3     169.0069      0.5046    909.3094         168.9642      0.6077    921.3402
          (     719.0864    361.5805      0.3450 ) (     730.9956    361.7457      0.3458 )
    3     1     756.3751      5.9303      0.1448         768.3031      6.0051      0.0954
          2      52.4212    946.6184     53.6636          52.4381    958.3871     53.7810
          3     113.2778    137.2029    783.4058         113.2351    137.3060    795.4365
          (     828.7998    297.1437      0.4799 ) (     840.7089    297.0633      0.4811 )
    4     1     809.3859     74.2289    179.1708         821.3139     74.3038    179.1215
          2      17.4286    616.6627     75.7065          17.4455    628.4314     75.8238
          3     185.0111     44.3555    564.4727         184.9685     44.4586    576.5035
          (     663.5071    461.2322      0.3617 ) (     675.4163    461.1764      0.3625 )
    5     1     795.0177     27.0823    128.5586         806.9457     27.1572    128.5093
          2     -11.9911    613.9642    150.2155         -11.9742    625.7329    150.3329
          3     123.7859     48.8938    921.7975         123.7433     48.9969    933.8283
          (     776.9265    439.4371      0.3101 ) (     788.8356    439.6917      0.3095 )
    6     1     724.3346     11.1560    -23.7193         736.2626     11.2309    -23.7686
          2      49.6114    921.0713     75.2740          49.6283    932.8400     75.3914
          3      17.4502    102.4229    682.2864          17.4076    102.5260    694.3172
          (     775.8974    303.2443      0.5218 ) (     787.8066    303.1979      0.5215 )
    7     1     819.5261     91.1859    155.3686         831.4541     91.2608    155.3192
          2     -12.5230    691.1230     53.2009         -12.5061    702.8917     53.3183
          3     189.4528     40.7292    648.0921         189.4101     40.8323    660.1229
          (     719.5804    401.3004      0.2956 ) (     731.4896    401.2314      0.2968 )
    8     1     815.2013     39.1046    130.0966         827.1294     39.1795    130.0473
          2      39.5487    832.6315     51.9810          39.5656    844.4002     52.0983
          3      84.0230     62.1845    859.0406          83.9804     62.2876    871.0714
          (     835.6245    251.5731      0.4203 ) (     847.5337    251.5647      0.4227 )
    9     1     788.4062     80.6214     96.2536         800.3343     80.6963     96.2043
          2      66.7968    801.5349     50.5412          66.8137    813.3036     50.6585
          3      61.3702     42.4594    880.0425          61.3276     42.5624    892.0733
          (     823.3279    248.9934      0.3842 ) (     835.2370    249.1170      0.3850 )
   10     1     849.0742     48.2636     95.4326         861.0022     48.3384     95.3833
          2      49.8273    841.4093     39.8998          49.8442    853.1780     40.0171
          3      73.8079     54.9201    947.4833          73.7652     55.0232    959.5141
          (     879.3222    231.2862      0.6596 ) (     891.2314    231.3910      0.6607 )
   11     1     866.9109     46.7321    116.0057         878.8389     46.8070    115.9564
          2      53.8101    846.9498     20.1633          53.8270    858.7185     20.2806
          3      93.3546     54.9822    871.1796          93.3119     55.0852    883.2103
          (     861.6801    236.1561      0.4913 ) (     873.5893    236.1167      0.4938 )
   12     1     550.5605      9.2097   -136.3547         562.4885      9.2845   -136.4041
          2      80.7952    624.7579    103.2426          80.8121    636.5266    103.3600
          3      93.6930     -2.3645    912.0245          93.6504     -2.2614    924.0552
          (     695.7809    396.2140      0.4124 ) (     707.6901    396.4358      0.4128 )
   13     1     791.0476     41.3213    144.5143         802.9757     41.3962    144.4650
          2      74.1558    662.6403     31.4587          74.1727    674.4090     31.5761
          3      88.4471    -17.1025    815.2767          88.4045    -16.9995    827.3074
          (     756.3215    297.6707      0.4552 ) (     768.2307    297.7840      0.4551 )
   14     1     855.3533     91.6347    132.1834         867.2813     91.7096    132.1341
          2      48.3283    776.5194     -8.6865          48.3452    788.2881     -8.5692
          3     111.6725    -69.5713    713.7972         111.6298    -69.4683    725.8280
          (     781.8900    323.7241     -0.1205 ) (     793.7992    323.6246     -0.1189 )
   15     1     905.5149     44.7916    141.3780         917.4430     44.8665    141.3287
          2      27.8418    777.4937     43.2716          27.8587    789.2624     43.3890
          3     117.7585     25.0305    823.5041         117.7159     25.1335    835.5348
          (     835.5042    283.2078      0.7160 ) (     847.4134    283.1477      0.7178 )
   16     1     802.6310     98.6371    137.2670         814.5591     98.7120    137.2177
          2      34.8433    762.0999    -11.2293          34.8602    773.8686    -11.1119
          3     122.6485    -74.7725    612.4824         122.6058    -74.6695    624.5132
          (     725.7378    357.2984     -0.3506 ) (     737.6469    357.1832     -0.3491 )
   17     1     785.6937     41.8115    199.8522         797.6217     41.8863    199.8029
          2     -19.7204    726.5231     11.7966         -19.7035    738.2918     11.9139
          3     122.4060     24.6018    784.6067         122.3633     24.7049    796.6375
          (     765.6078    324.4439      0.3769 ) (     777.5170    324.3757      0.3784 )
   18     1     786.0936     70.6670    163.3172         798.0216     70.7419    163.2679
          2     -11.8821    624.5880    101.7832         -11.8652    636.3567    101.9005
          3     160.2402     62.3345    566.2730         160.1975     62.4376    578.3038
          (     658.9849    429.5444      0.1993 ) (     670.8941    429.5349      0.1999 )
   19     1     460.6252    -19.5980   -153.2980         472.5532    -19.5231   -153.3474
          2      91.5399    629.0453    164.2843          91.5568    640.8139    164.4016
          3     148.3253     38.7332    972.7892         148.2827     38.8363    984.8200
          (     687.4865    548.4668      0.4256 ) (     699.3957    548.6414      0.4262 )
   20     1     728.7830     15.5344    -16.5298         740.7110     15.6093    -16.5791
          2      36.9285    872.0826     17.8662          36.9454    883.8513     17.9835
          3      79.5012    127.1032    785.7149          79.4586    127.2062    797.7457
          (     795.5268    206.5090      0.6449 ) (     807.4360    206.4633      0.6465 )
   21     1     509.7898    -11.5266   -118.2944         521.7178    -11.4517   -118.3437
          2      65.6282    703.2910    130.3827          65.6451    715.0597    130.5000
          3      89.6823     45.8124    870.4926          89.6396     45.9154    882.5234
          (     694.5245    404.3462      0.1730 ) (     706.4336    404.5175      0.1741 )
   22     1     796.9756     49.9468    203.5046         808.9036     50.0217    203.4553
          2      34.8213    715.2971     -7.2770          34.8382    727.0658     -7.1597
          3     141.5196     27.5107    805.9857         141.4770     27.6137    818.0165
          (     772.7528    356.4332      0.4755 ) (     784.6620    356.3694      0.4770 )
   23     1     797.2133     70.2065    138.5543         809.1414     70.2813    138.5050
          2     -34.9968    710.4777     47.4899         -34.9799    722.2464     47.6072
          3     149.5395     -3.6291    696.6339         149.4968     -3.5261    708.6646
          (     734.7750    309.4625      0.2674 ) (     746.6841    309.3765      0.2689 )
   24     1     717.2300     39.0515    -23.8416         729.1580     39.1264    -23.8910
          2      39.7384    857.2797     61.2068          39.7553    869.0484     61.3241
          3      28.9229    117.5384    746.5410          28.8802    117.6415    758.5718
          (     773.6836    227.9051      0.6826 ) (     785.5927    228.0239      0.6811 )
   25     1     816.6985     10.9843     83.4980         828.6266     11.0591     83.4487
          2     -20.0470    633.0211    100.6187         -20.0301    644.7898    100.7360
          3      88.1674     23.0417    921.3176          88.1247     23.1447    933.3484
          (     790.3457    359.7512      0.1199 ) (     802.2549    360.0032      0.1193 )
   26     1     799.0367     63.2270    134.5596         810.9647     63.3018    134.5103
          2      63.4577    600.1903     79.8848          63.4746    611.9590     80.0021
          3      45.7221     25.5752    866.6307          45.6795     25.6782    878.6615
          (     755.2859    368.3016      0.1296 ) (     767.1951    368.5593      0.1287 )
   27     1     914.7401     34.2963    139.8063         926.6681     34.3711    139.7570
          2      21.8397    777.1023     39.2351          21.8566    788.8710     39.3525
          3     129.5421     22.7779    820.3539         129.4994     22.8810    832.3847
          (     837.3988    294.0619      0.6687 ) (     849.3080    294.0027      0.6702 )
   28     1    1208.7865     -1.7448    -10.1461        1220.7145     -1.6700    -10.1954
          2       4.1741   1181.8270     -6.3921           4.1910   1193.5957     -6.2748
          3      -2.1597     -7.5984   1209.1139          -2.2023     -7.4954   1221.1447
          (    1199.9091     36.0063     -0.2950 ) (    1211.8183     36.1787     -0.2918 )
   29     1    1168.5111     -6.8377      0.7421        1180.4391     -6.7628      0.6928
          2      -5.7759   1182.2553     -3.1243          -5.7590   1194.0240     -3.0070
          3      -0.6848     -3.2540   1203.9524          -0.7274     -3.1509   1215.9832
          (    1184.9062     38.4149      0.0504 ) (    1196.8154     38.4677      0.0589 )
   30     1    1209.7322     -2.3660    -10.6497        1221.6602     -2.2912    -10.6990
          2       4.1371   1187.3048     -7.2305           4.1540   1199.0734     -7.1132
          3      -1.6480     -7.5046   1210.5994          -1.6906     -7.4016   1222.6302
          (    1202.5454     32.4364     -0.2199 ) (    1214.4546     32.5863     -0.2157 )
   31     1    1218.8912      2.1127    -20.2100        1230.8192      2.1876    -20.2594
          2      -1.2495   1200.9837     -0.9560          -1.2326   1212.7523     -0.8386
          3     -14.5670    -10.6093   1238.4175         -14.6096    -10.5062   1250.4483
          (    1219.4308     49.4539      0.6070 ) (    1231.3400     49.6349      0.6081 )
   32     1    5503.7140      8.0998   -122.0409        5515.6420      8.1746   -122.0902
          2      33.8206   5356.1240     21.4649          33.8375   5367.8927     21.5823
          3     -28.8731   -104.9855   5775.3570         -28.9158   -104.8824   5787.3878
          (    5545.0650    448.9148      0.4023 ) (    5556.9741    449.1579      0.4020 )
   33     1    5577.8876    -55.6512     -3.5037        5589.8156    -55.5764     -3.5530
          2       4.4688   5636.0572     40.1983           4.4857   5647.8259     40.3157
          3       3.6657      8.0129   5674.8972           3.6231      8.1159   5686.9280
          (    5629.6140    120.1200     -0.1025 ) (    5641.5232    120.2489     -0.0977 )
   34     1    5570.6553    -42.3443     19.6157        5582.5834    -42.2695     19.5664
          2       9.3228   5598.9244     26.6719           9.3397   5610.6931     26.7892
          3      29.6516     -1.4295   5699.1640          29.6090     -1.3265   5711.1947
          (    5622.9146    146.9313      0.3349 ) (    5634.8237    147.0265      0.3377 )
   35     1    6888.6441   1899.2572   -930.6586        6900.5721   1899.3320   -930.7080
          2    1781.7742   7923.7993   -293.3755        1781.7911   7935.5680   -293.2582
          3    -551.0791      9.5061   5986.2958        -551.1217      9.6091   5998.3266
          (    6932.9130   4255.1622      0.4951 ) (    6944.8222   4255.2122      0.4950 )
   36     1    7165.1864   1878.1835   -851.9510        7177.1144   1878.2584   -852.0003
          2    1798.5796   7799.5304   -171.4000        1798.5965   7811.2991   -171.2827
          3    -421.2500    159.6699   6092.7171        -421.2926    159.7729   6104.7479
          (    7019.1446   4096.8315      0.4881 ) (    7031.0538   4096.9087      0.4880 )
   37     1    8242.4141    735.8666   1103.5350        8254.3422    735.9414   1103.4857
          2     741.0440   7703.4992    540.2508         741.0609   7715.2678    540.3681
          3    1099.8340    547.0323   8072.2616        1099.7913    547.1353   8084.2924
          (    8006.0583   2663.8493      0.7764 ) (    8017.9675   2663.8189      0.7766 )
   38     1    8497.3049    135.8247    769.6617        8509.2329    135.8995    769.6124
          2     122.6647   7245.8208     40.0227         122.6816   7257.5895     40.1401
          3     761.7866    120.6046   7749.5561         761.7440    120.7076   7761.5869
          (    7830.8939   1756.3050      0.9558 ) (    7842.8031   1756.4823      0.9555 )
   39     1    8917.9911    126.1485   1098.5082        8929.9192    126.2234   1098.4589
          2     134.0251   7193.5410     76.6846         134.0420   7205.3097     76.8019
          3    1087.2417     -9.3688   7880.9285        1087.1991     -9.2658   7892.9593
          (    7997.4869   2468.6236      0.9335 ) (    8009.3961   2468.5867      0.9336 )
   40     1    8927.1273     95.7259   1012.4691        8939.0553     95.8008   1012.4198
          2     116.2247   7239.2374     77.0550         116.2416   7251.0061     77.1723
          3    1004.6399     -3.7501   7848.0620        1004.5973     -3.6470   7860.0928
          (    8004.8089   2321.2579      0.9595 ) (    8016.7181   2321.2411      0.9595 )
   41     1    9731.9135    524.2442    676.3721        9743.8416    524.3191    676.3228
          2     509.7271   7368.2153     67.9196         509.7440   7379.9840     68.0370
          3     603.5071     10.5916   7425.9305         603.4645     10.6946   7437.9613
          (    8175.3531   2822.1676      0.8724 ) (    8187.2623   2822.1008      0.8726 )
   42     1    8257.3689    882.7519   1041.8437        8269.2970    882.8268   1041.7943
          2     853.1176   7883.7235    650.0302         853.1345   7895.4922    650.1475
          3    1043.1013    605.6491   8000.6740        1043.0587    605.7521   8012.7048
          (    8047.2555   2736.8564      0.7987 ) (    8059.1647   2736.8260      0.7989 )
   43     1    8503.9966    185.0476    732.4529        8515.9246    185.1225    732.4035
          2     255.9094   7174.4740    139.9536         255.9263   7186.2427    140.0709
          3     746.6035    184.5977   7796.9809         746.5608    184.7008   7809.0117
          (    7825.1505   1878.8096      0.7863 ) (    7837.0597   1879.0168      0.7860 )
   44     1    8388.8989     83.2948    685.0471        8400.8269     83.3697    684.9978
          2      43.5243   7263.4944    -17.7299          43.5412   7275.2631    -17.6125
          3     683.1976     25.8367   7708.2912         683.1550     25.9397   7720.3220
          (    7786.8948   1573.7864      0.9185 ) (    7798.8040   1573.7927      0.9185 )
   45     1    8359.6266    235.8844    754.6159        8371.5546    235.9593    754.5666
          2     291.9323   7105.8100    176.8022         291.9492   7117.5787    176.9195
          3     832.3044    181.0968   7918.7266         832.2618    181.1998   7930.7574
          (    7794.7211   1964.1326      0.7300 ) (    7806.6302   1964.3358      0.7298 )
```

The susceptibility's mean is -888.7. For a cell of 1298.0 Å³ that is -1.137×10⁻⁶ by volume, so the sample's own field adds −(8π/3) × (-1.137) = 9.52 ppm. Atom 1's tensor without that term has the diagonal 555.24, 634.87, 885.79, whose mean is 691.97. With the term, and averaged over like atoms, Cl1 has 701.49 ppm. Like atoms differ by at most 0.00 ppm before they are averaged.

| Site | σ₁₁ | σ₂₂ | σ₃₃ | Isotropic |
| --- | --- | --- | --- | --- |
| Cl1 | 523.1 | 664.3 | 917.1 | 701.5 |
| Cl2 | 568.5 | 686.9 | 930.4 | 728.6 |
| Cl3 | 713.7 | 790.5 | 1010.8 | 838.3 |
| Cl4 | 470.4 | 617.4 | 931.3 | 673.0 |
| Cl5 | 589.3 | 741.1 | 1029.0 | 786.5 |
| Cl6 | 660.2 | 732.6 | 963.5 | 785.4 |
| Cl7 | 548.4 | 689.5 | 949.4 | 729.1 |
| Cl8 | 737.1 | 809.7 | 988.6 | 845.1 |
| Cl9 | 724.2 | 800.9 | 973.4 | 832.9 |
| Cl10 | 798.6 | 837.9 | 1030.0 | 888.8 |
| Cl11 | 772.6 | 832.3 | 1008.6 | 871.2 |
| Cl12 | 534.2 | 650.8 | 930.9 | 705.3 |
| Cl13 | 639.6 | 720.7 | 937.2 | 765.8 |
| Cl14 | 623.3 | 804.2 | 946.7 | 791.4 |
| Cl15 | 737.4 | 777.3 | 1020.4 | 845.0 |
| Cl16 | 536.0 | 776.8 | 892.9 | 735.3 |
| Cl17 | 633.5 | 734.3 | 957.7 | 775.1 |
| Cl18 | 468.1 | 640.0 | 897.5 | 668.5 |
| Cl19 | 461.5 | 619.1 | 1010.4 | 697.0 |
| Cl20 | 724.0 | 760.5 | 930.6 | 805.1 |
| Cl21 | 513.4 | 680.6 | 918.2 | 704.0 |
| Cl22 | 632.5 | 725.6 | 988.7 | 782.3 |
| Cl23 | 603.6 | 716.6 | 912.7 | 744.3 |
| Cl24 | 695.0 | 731.4 | 923.2 | 783.2 |
| Cl25 | 627.1 | 785.5 | 987.0 | 799.9 |
| Cl26 | 588.5 | 749.0 | 957.0 | 764.8 |
| Cl27 | 732.8 | 781.3 | 1026.6 | 846.9 |
| K1 | 1189.7 | 1212.8 | 1225.8 | 1209.4 |
| K2 | 1175.5 | 1193.7 | 1214.1 | 1194.4 |
| K3 | 1194.7 | 1214.2 | 1227.3 | 1212.1 |
| K4 | 1209.3 | 1218.7 | 1258.9 | 1229.0 |
| Cs1 | 5360.2 | 5494.2 | 5809.4 | 5554.6 |
| Cs2 | 5576.9 | 5643.0 | 5697.5 | 5639.1 |
| Cs3 | 5567.1 | 5615.9 | 5714.3 | 5632.4 |
| Au1 | 5165.7 | 6240.5 | 9421.1 | 6942.4 |
| Au2 | 5313.3 | 6362.4 | 9410.3 | 7028.7 |
| Hg1 | 7028.5 | 7326.0 | 9692.2 | 8015.6 |
| Hg2 | 7242.0 | 7281.1 | 8998.2 | 7840.4 |
| Hg3 | 7156.9 | 7238.8 | 9625.2 | 8007.0 |
| Hg4 | 7225.1 | 7271.9 | 9546.0 | 8014.3 |
| Hg5 | 7184.4 | 7364.1 | 10006.2 | 8184.9 |
| Hg6 | 7052.8 | 7328.0 | 9789.5 | 8056.8 |
| Hg7 | 7141.4 | 7342.5 | 9020.2 | 7834.7 |
| Hg8 | 7250.6 | 7314.6 | 8824.1 | 7796.4 |
| Hg9 | 7061.1 | 7326.5 | 9025.2 | 7804.2 |

| Site | Atoms | Isotropic shielding (ppm) | Span (ppm) | Skew |
| --- | --- | --- | --- | --- |
| Cl1 | 1 | 701.5 | 394.0 | +0.28 |
| Cl2 | 1 | 728.6 | 362.0 | +0.35 |
| Cl3 | 1 | 838.3 | 297.1 | +0.48 |
| Cl4 | 1 | 673.0 | 460.9 | +0.36 |
| Cl5 | 1 | 786.5 | 439.6 | +0.31 |
| Cl6 | 1 | 785.4 | 303.3 | +0.52 |
| Cl7 | 1 | 729.1 | 401.0 | +0.30 |
| Cl8 | 1 | 845.1 | 251.5 | +0.42 |
| Cl9 | 1 | 832.9 | 249.2 | +0.38 |
| Cl10 | 1 | 888.8 | 231.4 | +0.66 |
| Cl11 | 1 | 871.2 | 236.0 | +0.49 |
| Cl12 | 1 | 705.3 | 396.7 | +0.41 |
| Cl13 | 1 | 765.8 | 297.6 | +0.45 |
| Cl14 | 1 | 791.4 | 323.4 | -0.12 |
| Cl15 | 1 | 845.0 | 282.9 | +0.72 |
| Cl16 | 1 | 735.3 | 356.9 | -0.35 |
| Cl17 | 1 | 775.1 | 324.2 | +0.38 |
| Cl18 | 1 | 668.5 | 429.3 | +0.20 |
| Cl19 | 1 | 697.0 | 548.9 | +0.43 |
| Cl20 | 1 | 805.1 | 206.6 | +0.65 |
| Cl21 | 1 | 704.0 | 404.8 | +0.17 |
| Cl22 | 1 | 782.3 | 356.2 | +0.48 |
| Cl23 | 1 | 744.3 | 309.1 | +0.27 |
| Cl24 | 1 | 783.2 | 228.2 | +0.68 |
| Cl25 | 1 | 799.9 | 359.9 | +0.12 |
| Cl26 | 1 | 764.8 | 368.5 | +0.13 |
| Cl27 | 1 | 846.9 | 293.8 | +0.67 |
| K1 | 1 | 1209.4 | 36.1 | -0.28 |
| K2 | 1 | 1194.4 | 38.7 | +0.05 |
| K3 | 1 | 1212.1 | 32.5 | -0.20 |
| K4 | 1 | 1229.0 | 49.6 | +0.62 |
| Cs1 | 1 | 5554.6 | 449.2 | +0.40 |
| Cs2 | 1 | 5639.1 | 120.5 | -0.10 |
| Cs3 | 1 | 5632.4 | 147.2 | +0.34 |
| Au1 | 1 | 6942.4 | 4255.4 | +0.49 |
| Au2 | 1 | 7028.7 | 4097.0 | +0.49 |
| Hg1 | 1 | 8015.6 | 2663.7 | +0.78 |
| Hg2 | 1 | 7840.4 | 1756.3 | +0.96 |
| Hg3 | 1 | 8007.0 | 2468.3 | +0.93 |
| Hg4 | 1 | 8014.3 | 2321.0 | +0.96 |
| Hg5 | 1 | 8184.9 | 2821.8 | +0.87 |
| Hg6 | 1 | 8056.8 | 2736.7 | +0.80 |
| Hg7 | 1 | 7834.7 | 1878.8 | +0.79 |
| Hg8 | 1 | 7796.4 | 1573.5 | +0.92 |
| Hg9 | 1 | 7804.2 | 1964.2 | +0.73 |

### CsHg2Cl5, a competing phase

Within 0.02 Å its space group is P21/m, and its cell of 16 atoms has these vectors in Å, which fix x, y and z: a₁ = (0.0000, -6.0465, 0.0000); a₂ = (-8.2185, 0.0000, 0.0000); a₃ = (2.0889, 0.0000, -9.3551). Each atom's number in VASP's tables for this cell (a supercell has its own), its site and its fractional coordinates are:

```
  1 Cl1   0.25000 0.42456 0.79946
  2 Cl1   0.75000 0.57544 0.20054
  3 Cl2   0.25000 0.06106 0.43985
  4 Cl3   0.75000 0.19006 0.90352
  5 Cl2   0.75000 0.93894 0.56015
  6 Cl4   0.75000 0.73805 0.84689
  7 Cl3   0.25000 0.80994 0.09648
  8 Cl5   0.25000 0.63281 0.47468
  9 Cl4   0.25000 0.26195 0.15311
 10 Cl5   0.75000 0.36719 0.52532
 11 Cs1   0.25000 0.97468 0.78208
 12 Cs1   0.75000 0.02532 0.21792
 13 Hg1   0.75000 0.46388 0.87498
 14 Hg2   0.75000 0.64769 0.48648
 15 Hg1   0.25000 0.53612 0.12502
 16 Hg2   0.25000 0.35231 0.51352
```

| Site | Atoms in the cell | Neighbours (within 1.2 times either atom's nearest, as they are or scaled by covalent radii, with no atom but hydrogen between; a cation among anions lists only those) |
| --- | --- | --- |
| Cl1 | 2 | 1 Hg at 2.67 Å; 3 Hg at 3.05–3.11 Å; 1 Cs at 3.66 Å |
| Cl2 | 2 | 1 Hg at 2.34 Å; 3 Cs at 3.50–3.67 Å |
| Cl3 | 2 | 1 Hg at 2.33 Å; 3 Cs at 3.56–3.57 Å |
| Cl4 | 2 | 1 Hg at 2.33 Å; 3 Cs at 3.72–3.82 Å |
| Cl5 | 2 | 1 Hg at 2.41 Å; 1 Cs at 3.60 Å |
| Cs1 | 2 | 11 Cl at 3.50–3.82 Å |
| Hg1 | 2 | 2 Cl at 2.33 Å; 3 Cl at 3.05–3.11 Å |
| Hg2 | 2 | 3 Cl at 2.34–2.67 Å |

The main mesh makes the crystal repeat after at least 28.8 Å, with 60 k-points. On it r²SCAN-L's least direct gap is 2.98 eV. VASP's susceptibility, in 10⁻⁶ cm³ per mole of cells, and its tensors, in ppm, are:

```
Approximate magnetic susceptibility, vGv (10^-6 cm^3/mole)
     1       -327.622838          0.000000          0.849803
     2          0.000000       -329.602015          0.000000
     3          0.455244          0.000000       -325.010953

CSA tensor (J. Mason, Solid State Nucl. Magn. Reson. 2, 285 (1993))
  for chemical shielding  (including the isotropic core contribution)
  BDIR labels direction of applied magnetic field (i.e. B0)
  For BDIR==1, B0 along x-axis, etc.
  Induced field listed along cartesian directions for each BDIR
 ------------------------------------------------------------------------------------------
                 EXCLUDING G=0 CONTRIBUTION              INCLUDING G=0 CONTRIBUTION
 ------------------------------------------------------------------------------------------
  ion  BDIR            X           Y           Z                X           Y           Z
          (   iso_shield        span        skew ) (   iso_shield        span        skew )
 ------------------------------------------------------------------------------------------
    1     1     660.2302      0.0000     -7.8558         672.8314      0.0000     -7.8718
          2       0.0000    702.1806      0.0000           0.0000    714.5843      0.0000
          3     -10.4046      0.0000    727.5147         -10.4076      0.0000    739.8426
          (     696.6418     69.7183     -0.2383 ) (     709.0861     69.4596     -0.2375 )
    2     1     660.2302      0.0000     -7.8558         672.8314      0.0000     -7.8718
          2       0.0000    702.1806      0.0000           0.0000    714.5843      0.0000
          3     -10.4046      0.0000    727.5147         -10.4076      0.0000    739.8426
          (     696.6418     69.7183     -0.2383 ) (     709.0861     69.4596     -0.2375 )
    3     1     874.5544     -0.0000     83.8944         887.1555     -0.0000     83.8784
          2      -0.0000    678.6637      0.0000          -0.0000    691.0675      0.0000
          3      63.5363      0.0000    681.4526          63.5334      0.0000    693.7805
          (     744.8902    242.9488      0.8178 ) (     757.3345    243.1545      0.8176 )
    4     1     928.8295      0.0000    -20.0622         941.4307      0.0000    -20.0781
          2       0.0000    671.7087      0.0000           0.0000    684.1125      0.0000
          3     -30.8882      0.0000    644.1595         -30.8912      0.0000    656.4874
          (     748.2326    289.1937      0.7938 ) (     760.6769    289.4660      0.7935 )
    5     1     874.5544     -0.0000     83.8944         887.1555     -0.0000     83.8784
          2      -0.0000    678.6637      0.0000          -0.0000    691.0675      0.0000
          3      63.5363      0.0000    681.4526          63.5334      0.0000    693.7805
          (     744.8902    242.9488      0.8178 ) (     757.3345    243.1545      0.8176 )
    6     1     931.1026      0.0000    -41.1874         943.7037      0.0000    -41.2034
          2      -0.0000    635.9647      0.0000          -0.0000    648.3685      0.0000
          3     -50.9263      0.0000    675.6897         -50.9293      0.0000    688.0176
          (     747.5856    303.1892      0.7911 ) (     760.0299    303.3817      0.7917 )
    7     1     928.8295      0.0000    -20.0622         941.4307      0.0000    -20.0781
          2       0.0000    671.7087      0.0000           0.0000    684.1125      0.0000
          3     -30.8882      0.0000    644.1595         -30.8912      0.0000    656.4874
          (     748.2326    289.1937      0.7938 ) (     760.6769    289.4660      0.7935 )
    8     1     786.3313      0.0000    -58.0275         798.9324      0.0000    -58.0434
          2       0.0000    698.0623      0.0000           0.0000    710.4661      0.0000
          3     -21.6552     -0.0000    530.5423         -21.6582     -0.0000    542.8702
          (     671.6453    267.9129     -0.2958 ) (     684.0896    268.1795     -0.2951 )
    9     1     931.1026      0.0000    -41.1874         943.7037      0.0000    -41.2034
          2      -0.0000    635.9647      0.0000          -0.0000    648.3685      0.0000
          3     -50.9263      0.0000    675.6897         -50.9293      0.0000    688.0176
          (     747.5856    303.1892      0.7911 ) (     760.0299    303.3817      0.7917 )
   10     1     786.3313      0.0000    -58.0275         798.9324      0.0000    -58.0434
          2       0.0000    698.0623      0.0000           0.0000    710.4661      0.0000
          3     -21.6552     -0.0000    530.5423         -21.6582     -0.0000    542.8702
          (     671.6453    267.9129     -0.2958 ) (     684.0896    268.1795     -0.2951 )
   11     1    5589.4906      0.0000     -9.2364        5602.0918      0.0000     -9.2524
          2       0.0000   5581.2292      0.0000           0.0000   5593.6330      0.0000
          3      -7.0493     -0.0000   5604.4600          -7.0523     -0.0000   5616.7879
          (    5591.7266     26.8063      0.6504 ) (    5604.1709     26.7821      0.6392 )
   12     1    5589.4906      0.0000     -9.2364        5602.0918      0.0000     -9.2524
          2       0.0000   5581.2292      0.0000           0.0000   5593.6330      0.0000
          3      -7.0493     -0.0000   5604.4600          -7.0523     -0.0000   5616.7879
          (    5591.7266     26.8063      0.6504 ) (    5604.1709     26.7821      0.6392 )
   13     1    9603.0844      0.0000   -271.7761        9615.6855      0.0000   -271.7920
          2      -0.0000   7283.8656     -0.0000          -0.0000   7296.2693     -0.0000
          3    -276.3412      0.0000   7311.4188        -276.3442      0.0000   7323.7467
          (    8066.1229   2356.3030      0.9960 ) (    8078.5672   2356.5732      0.9959 )
   14     1    8912.5910      0.0000    219.9803        8925.1922      0.0000    219.9643
          2      -0.0000   7032.5766      0.0000          -0.0000   7044.9803      0.0000
          3     228.7307      0.0000   7503.7682         228.7277      0.0000   7516.0961
          (    7816.3119   1914.8803      0.5443 ) (    7828.7562   1915.0683      0.5444 )
   15     1    9603.0844      0.0000   -271.7761        9615.6855      0.0000   -271.7920
          2      -0.0000   7283.8656     -0.0000          -0.0000   7296.2693     -0.0000
          3    -276.3412      0.0000   7311.4188        -276.3442      0.0000   7323.7467
          (    8066.1229   2356.3030      0.9960 ) (    8078.5672   2356.5732      0.9959 )
   16     1    8912.5910      0.0000    219.9803        8925.1922      0.0000    219.9643
          2      -0.0000   7032.5766      0.0000          -0.0000   7044.9803      0.0000
          3     228.7307      0.0000   7503.7682         228.7277      0.0000   7516.0961
          (    7816.3119   1914.8803      0.5443 ) (    7828.7562   1915.0683      0.5444 )
```

The susceptibility's mean is -327.4. For a cell of 464.9 Å³ that is -1.169×10⁻⁶ by volume, so the sample's own field adds −(8π/3) × (-1.169) = 9.80 ppm. Atom 1's tensor without that term has the diagonal 660.23, 702.18, 727.51, whose mean is 696.64. With the term, and averaged over like atoms, Cl1 has 706.44 ppm. Like atoms differ by at most 0.00 ppm before they are averaged.

| Site | σ₁₁ | σ₂₂ | σ₃₃ | Isotropic |
| --- | --- | --- | --- | --- |
| Cl1 | 668.8 | 712.0 | 738.5 | 706.4 |
| Cl2 | 666.3 | 688.5 | 909.3 | 754.7 |
| Cl3 | 651.6 | 681.6 | 940.9 | 758.0 |
| Cl4 | 645.8 | 677.4 | 949.0 | 757.4 |
| Cl5 | 534.2 | 707.9 | 802.2 | 681.4 |
| Cs1 | 5591.1 | 5595.7 | 5617.8 | 5601.5 |
| Hg1 | 7288.8 | 7293.7 | 9645.2 | 8075.9 |
| Hg2 | 7042.4 | 7478.6 | 8957.3 | 7826.1 |

The coarser mesh makes the crystal repeat after at least 24.2 Å, with 36 k-points. On it r²SCAN-L's least direct gap is 3.05 eV. VASP's susceptibility, in 10⁻⁶ cm³ per mole of cells, and its tensors, in ppm, are:

```
Approximate magnetic susceptibility, vGv (10^-6 cm^3/mole)
     1       -327.579061          0.000000          0.645713
     2          0.000000       -327.870959          0.000000
     3          0.720906          0.000000       -323.420486

CSA tensor (J. Mason, Solid State Nucl. Magn. Reson. 2, 285 (1993))
  for chemical shielding  (including the isotropic core contribution)
  BDIR labels direction of applied magnetic field (i.e. B0)
  For BDIR==1, B0 along x-axis, etc.
  Induced field listed along cartesian directions for each BDIR
 ------------------------------------------------------------------------------------------
                 EXCLUDING G=0 CONTRIBUTION              INCLUDING G=0 CONTRIBUTION
 ------------------------------------------------------------------------------------------
  ion  BDIR            X           Y           Z                X           Y           Z
          (   iso_shield        span        skew ) (   iso_shield        span        skew )
 ------------------------------------------------------------------------------------------
    1     1     660.3183      0.0000     -7.8561         672.9196      0.0000     -7.8619
          2       0.0000    706.1171     -0.0000           0.0000    718.4557     -0.0000
          3     -10.0736      0.0000    729.5316         -10.0830      0.0000    741.8071
          (     698.6556     71.4979     -0.3131 ) (     711.0608     71.1865     -0.3116 )
    2     1     660.3183      0.0000     -7.8561         672.9196      0.0000     -7.8619
          2       0.0000    706.1171     -0.0000           0.0000    718.4557     -0.0000
          3     -10.0736      0.0000    729.5316         -10.0830      0.0000    741.8071
          (     698.6556     71.4979     -0.3131 ) (     711.0608     71.1865     -0.3116 )
    3     1     874.6200      0.0000     83.5834         887.2213      0.0000     83.5776
          2       0.0000    683.9894     -0.0000           0.0000    696.3280     -0.0000
          3      63.2670      0.0000    685.4376          63.2575      0.0000    697.7131
          (     748.0157    239.4891      0.8020 ) (     760.4208    239.7372      0.8020 )
    4     1     928.8047     -0.0000    -19.8115         941.4059     -0.0000    -19.8174
          2       0.0000    674.7139      0.0000           0.0000    687.0525      0.0000
          3     -30.9072     -0.0000    645.9900         -30.9166     -0.0000    658.2655
          (     749.8362    287.3265      0.7844 ) (     762.2413    287.6499      0.7842 )
    5     1     874.6200      0.0000     83.5834         887.2213      0.0000     83.5776
          2       0.0000    683.9894     -0.0000           0.0000    696.3280     -0.0000
          3      63.2670      0.0000    685.4376          63.2575      0.0000    697.7131
          (     748.0157    239.4891      0.8020 ) (     760.4208    239.7372      0.8020 )
    6     1     931.2862      0.0000    -41.2393         943.8875      0.0000    -41.2451
          2       0.0000    638.8511     -0.0000           0.0000    651.1898     -0.0000
          3     -50.9822      0.0000    677.1709         -50.9916      0.0000    689.4465
          (     749.1028    300.5434      0.7990 ) (     761.5079    300.7989      0.7995 )
    7     1     928.8047     -0.0000    -19.8115         941.4059     -0.0000    -19.8174
          2       0.0000    674.7139      0.0000           0.0000    687.0525      0.0000
          3     -30.9072     -0.0000    645.9900         -30.9166     -0.0000    658.2655
          (     749.8362    287.3265      0.7844 ) (     762.2413    287.6499      0.7842 )
    8     1     786.1702     -0.0000    -58.0737         798.7714     -0.0000    -58.0795
          2      -0.0000    699.8276      0.0000          -0.0000    712.1662      0.0000
          3     -22.0322      0.0000    532.3643         -22.0417      0.0000    544.6398
          (     672.7873    266.1473     -0.3048 ) (     685.1925    266.4626     -0.3037 )
    9     1     931.2862      0.0000    -41.2393         943.8875      0.0000    -41.2451
          2       0.0000    638.8511     -0.0000           0.0000    651.1898     -0.0000
          3     -50.9822      0.0000    677.1709         -50.9916      0.0000    689.4465
          (     749.1028    300.5434      0.7990 ) (     761.5079    300.7989      0.7995 )
   10     1     786.1702     -0.0000    -58.0737         798.7714     -0.0000    -58.0795
          2      -0.0000    699.8276      0.0000          -0.0000    712.1662      0.0000
          3     -22.0322      0.0000    532.3643         -22.0417      0.0000    544.6398
          (     672.7873    266.1473     -0.3048 ) (     685.1925    266.4626     -0.3037 )
   11     1    5589.4568      0.0000     -9.3042        5602.0581      0.0000     -9.3100
          2      -0.0000   5583.6732      0.0000          -0.0000   5596.0118      0.0000
          3      -7.1278      0.0000   5605.6844          -7.1373      0.0000   5617.9599
          (    5592.9381     25.4445      0.8153 ) (    5605.3433     25.4359      0.7988 )
   12     1    5589.4568      0.0000     -9.3042        5602.0581      0.0000     -9.3100
          2      -0.0000   5583.6732      0.0000          -0.0000   5596.0118      0.0000
          3      -7.1278      0.0000   5605.6844          -7.1373      0.0000   5617.9599
          (    5592.9381     25.4445      0.8153 ) (    5605.3433     25.4359      0.7988 )
   13     1    9602.8741      0.0000   -271.4374        9615.4754      0.0000   -271.4432
          2       0.0000   7286.1445      0.0000           0.0000   7298.4831      0.0000
          3    -275.1826      0.0000   7316.0292        -275.1920      0.0000   7328.3047
          (    8068.3493   2351.2662      0.9980 ) (    8080.7544   2351.5866      0.9980 )
   14     1    8911.9925      0.0000    219.9412        8924.5938      0.0000    219.9354
          2       0.0000   7035.2873      0.0000           0.0000   7047.6259      0.0000
          3     228.2478     -0.0000   7507.6535         228.2383     -0.0000   7519.9290
          (    7818.3111   1911.5977      0.5423 ) (    7830.7162   1911.8503      0.5424 )
   15     1    9602.8741      0.0000   -271.4374        9615.4754      0.0000   -271.4432
          2       0.0000   7286.1445      0.0000           0.0000   7298.4831      0.0000
          3    -275.1826      0.0000   7316.0292        -275.1920      0.0000   7328.3047
          (    8068.3493   2351.2662      0.9980 ) (    8080.7544   2351.5866      0.9980 )
   16     1    8911.9925      0.0000    219.9412        8924.5938      0.0000    219.9354
          2       0.0000   7035.2873      0.0000           0.0000   7047.6259      0.0000
          3     228.2478     -0.0000   7507.6535         228.2383     -0.0000   7519.9290
          (    7818.3111   1911.5977      0.5423 ) (    7830.7162   1911.8503      0.5424 )
```

The susceptibility's mean is -326.3. For a cell of 464.9 Å³ that is -1.165×10⁻⁶ by volume, so the sample's own field adds −(8π/3) × (-1.165) = 9.76 ppm. Atom 1's tensor without that term has the diagonal 660.32, 706.12, 729.53, whose mean is 698.66. With the term, and averaged over like atoms, Cl1 has 708.42 ppm. Like atoms differ by at most 0.00 ppm before they are averaged.

| Site | σ₁₁ | σ₂₂ | σ₃₃ | Isotropic |
| --- | --- | --- | --- | --- |
| Cl1 | 669.0 | 715.9 | 740.4 | 708.4 |
| Cl2 | 670.0 | 693.8 | 909.6 | 757.8 |
| Cl3 | 653.4 | 684.5 | 940.9 | 759.6 |
| Cl4 | 648.7 | 678.7 | 949.2 | 758.9 |
| Cl5 | 535.9 | 709.6 | 802.1 | 682.6 |
| Cs1 | 5593.5 | 5595.8 | 5618.8 | 5602.7 |
| Hg1 | 7293.5 | 7296.0 | 9644.9 | 8078.1 |
| Hg2 | 7045.1 | 7482.4 | 8956.7 | 7828.1 |

| Site | Atoms | Isotropic shielding (ppm) | Span (ppm) | Skew |
| --- | --- | --- | --- | --- |
| Cl1 | 2 | 706.4 ± 2.0 | 69.7 ± 1.7 | -0.24 |
| Cl2 | 2 | 754.7 ± 3.1 | 243.0 ± 3.4 | +0.82 |
| Cl3 | 2 | 758.0 ± 1.6 | 289.3 ± 1.8 | +0.79 |
| Cl4 | 2 | 757.4 ± 1.5 | 303.1 ± 2.6 | +0.79 |
| Cl5 | 2 | 681.4 ± 1.1 | 268.0 ± 1.7 | -0.30 |
| Cs1 | 2 | 5601.5 ± 1.2 | 26.7 ± 1.4 | +0.66 |
| Hg1 | 2 | 8075.9 ± 2.2 | 2356.4 ± 5.0 | +1.00 |
| Hg2 | 2 | 7826.1 ± 2.0 | 1914.8 ± 3.2 | +0.54 |

### KHgCl3, a competing phase

Within 0.02 Å its space group is Pnma, and its cell of 20 atoms has these vectors in Å, which fix x, y and z: a₁ = (0.0000, -4.2698, 0.0000); a₂ = (-8.7513, 0.0000, 0.0000); a₃ = (0.0000, 0.0000, -13.9725). Each atom's number in VASP's tables for this cell (a supercell has its own), its site and its fractional coordinates are:

```
  1 Cl1   0.25000 0.46309 0.89401
  2 Cl1   0.75000 0.53691 0.10599
  3 Cl1   0.25000 0.96309 0.60599
  4 Cl1   0.75000 0.03691 0.39401
  5 Cl2   0.75000 0.15316 0.98383
  6 Cl2   0.25000 0.84684 0.01617
  7 Cl2   0.75000 0.65316 0.51617
  8 Cl2   0.25000 0.34684 0.48383
  9 Cl3   0.75000 0.28118 0.71102
 10 Cl3   0.25000 0.71882 0.28898
 11 Cl3   0.75000 0.78118 0.78898
 12 Cl3   0.25000 0.21882 0.21102
 13 K1    0.75000 0.93819 0.17412
 14 K1    0.25000 0.06181 0.82588
 15 K1    0.75000 0.43819 0.32588
 16 K1    0.25000 0.56181 0.67412
 17 Hg1   0.25000 0.32154 0.04826
 18 Hg1   0.75000 0.67846 0.95174
 19 Hg1   0.25000 0.82154 0.45174
 20 Hg1   0.75000 0.17846 0.54826
```

| Site | Atoms in the cell | Neighbours (within 1.2 times either atom's nearest, as they are or scaled by covalent radii, with no atom but hydrogen between; a cation among anions lists only those) |
| --- | --- | --- |
| Cl1 | 4 | 1 Hg at 2.49 Å; 2 Hg at 2.96 Å; 1 K at 3.19 Å; 1 K at 3.64 Å |
| Cl2 | 4 | 2 Hg at 2.75 Å; 3 K at 3.17–3.26 Å |
| Cl3 | 4 | 1 Hg at 2.45 Å; 4 K at 3.29–3.29 Å |
| K1 | 4 | 9 Cl at 3.17–3.64 Å |
| Hg1 | 4 | 6 Cl at 2.45–2.96 Å |

The main mesh makes the crystal repeat after at least 34.2 Å, with 96 k-points. On it r²SCAN-L's least direct gap is 2.88 eV. VASP's susceptibility, in 10⁻⁶ cm³ per mole of cells, and its tensors, in ppm, are:

```
Approximate magnetic susceptibility, vGv (10^-6 cm^3/mole)
     1       -355.630483          0.000000          0.000000
     2          0.000000       -357.692696          0.000000
     3          0.000000          0.000000       -359.730021

CSA tensor (J. Mason, Solid State Nucl. Magn. Reson. 2, 285 (1993))
  for chemical shielding  (including the isotropic core contribution)
  BDIR labels direction of applied magnetic field (i.e. B0)
  For BDIR==1, B0 along x-axis, etc.
  Induced field listed along cartesian directions for each BDIR
 ------------------------------------------------------------------------------------------
                 EXCLUDING G=0 CONTRIBUTION              INCLUDING G=0 CONTRIBUTION
 ------------------------------------------------------------------------------------------
  ion  BDIR            X           Y           Z                X           Y           Z
          (   iso_shield        span        skew ) (   iso_shield        span        skew )
 ------------------------------------------------------------------------------------------
    1     1     561.1071     -0.0000   -115.7130         572.5547     -0.0000   -115.7130
          2      -0.0000    566.7949     -0.0000          -0.0000    578.3041     -0.0000
          3    -127.5124      0.0000    665.9383        -127.5124      0.0000    677.5890
          (     597.9468    264.8550      0.3529 ) (     609.4826    264.9354      0.3531 )
    2     1     561.1071     -0.0000   -115.7130         572.5547     -0.0000   -115.7130
          2      -0.0000    566.7949     -0.0000          -0.0000    578.3041     -0.0000
          3    -127.5124      0.0000    665.9383        -127.5124      0.0000    677.5890
          (     597.9468    264.8550      0.3529 ) (     609.4826    264.9354      0.3531 )
    3     1     561.1071      0.0000    115.7130         572.5547      0.0000    115.7130
          2      -0.0000    566.7949     -0.0000          -0.0000    578.3041     -0.0000
          3     127.5124      0.0000    665.9383         127.5124      0.0000    677.5890
          (     597.9468    264.8550      0.3529 ) (     609.4826    264.9354      0.3531 )
    4     1     561.1071     -0.0000    115.7130         572.5547     -0.0000    115.7130
          2      -0.0000    566.7949     -0.0000          -0.0000    578.3041     -0.0000
          3     127.5124     -0.0000    665.9383         127.5124     -0.0000    677.5890
          (     597.9468    264.8550      0.3529 ) (     609.4826    264.9354      0.3531 )
    5     1     694.0615      0.0000      3.9555         705.5091      0.0000      3.9555
          2      -0.0000    765.0125      0.0000          -0.0000    776.5217      0.0000
          3       8.0600      0.0000    643.4432           8.0600      0.0000    655.0939
          (     700.8390    122.2726      0.1490 ) (     712.3749    122.1339      0.1513 )
    6     1     694.0615      0.0000      3.9555         705.5091      0.0000      3.9555
          2       0.0000    765.0125      0.0000           0.0000    776.5217      0.0000
          3       8.0600      0.0000    643.4432           8.0600      0.0000    655.0939
          (     700.8390    122.2726      0.1490 ) (     712.3749    122.1339      0.1513 )
    7     1     694.0615     -0.0000     -3.9555         705.5091     -0.0000     -3.9555
          2      -0.0000    765.0125     -0.0000          -0.0000    776.5217     -0.0000
          3      -8.0600     -0.0000    643.4432          -8.0600     -0.0000    655.0939
          (     700.8390    122.2726      0.1490 ) (     712.3749    122.1339      0.1513 )
    8     1     694.0615      0.0000     -3.9555         705.5091      0.0000     -3.9555
          2      -0.0000    765.0125     -0.0000          -0.0000    776.5217     -0.0000
          3      -8.0600     -0.0000    643.4432          -8.0600     -0.0000    655.0939
          (     700.8390    122.2726      0.1490 ) (     712.3749    122.1339      0.1513 )
    9     1     730.1658      0.0000     91.4748         741.6134      0.0000     91.4748
          2       0.0000    733.2926     -0.0000           0.0000    744.8018     -0.0000
          3      88.3115     -0.0000    929.6737          88.3115     -0.0000    941.3244
          (     797.7107    268.5638      0.7196 ) (     809.2466    268.7147      0.7195 )
   10     1     730.1658     -0.0000     91.4748         741.6134     -0.0000     91.4748
          2       0.0000    733.2926      0.0000           0.0000    744.8018      0.0000
          3      88.3115     -0.0000    929.6737          88.3115     -0.0000    941.3244
          (     797.7107    268.5638      0.7196 ) (     809.2466    268.7147      0.7195 )
   11     1     730.1658     -0.0000    -91.4748         741.6134     -0.0000    -91.4748
          2       0.0000    733.2926     -0.0000           0.0000    744.8018     -0.0000
          3     -88.3115      0.0000    929.6737         -88.3115      0.0000    941.3244
          (     797.7107    268.5638      0.7196 ) (     809.2466    268.7147      0.7195 )
   12     1     730.1658     -0.0000    -91.4748         741.6134     -0.0000    -91.4748
          2       0.0000    733.2926     -0.0000           0.0000    744.8018     -0.0000
          3     -88.3115      0.0000    929.6737         -88.3115      0.0000    941.3244
          (     797.7107    268.5638      0.7196 ) (     809.2466    268.7147      0.7195 )
   13     1    1196.1353      0.0000      1.2039        1207.5829      0.0000      1.2039
          2       0.0000   1203.0120      0.0000           0.0000   1214.5212      0.0000
          3      -0.9636      0.0000   1207.3942          -0.9636      0.0000   1219.0449
          (    1202.1805     11.2615     -0.2215 ) (    1213.7163     11.4646     -0.2106 )
   14     1    1196.1353      0.0000      1.2039        1207.5829      0.0000      1.2039
          2       0.0000   1203.0120      0.0000           0.0000   1214.5212      0.0000
          3      -0.9636      0.0000   1207.3942          -0.9636      0.0000   1219.0449
          (    1202.1805     11.2615     -0.2215 ) (    1213.7163     11.4646     -0.2106 )
   15     1    1196.1353     -0.0000     -1.2039        1207.5829     -0.0000     -1.2039
          2       0.0000   1203.0120      0.0000           0.0000   1214.5212      0.0000
          3       0.9636      0.0000   1207.3942           0.9636      0.0000   1219.0449
          (    1202.1805     11.2615     -0.2215 ) (    1213.7163     11.4646     -0.2106 )
   16     1    1196.1353     -0.0000     -1.2039        1207.5829     -0.0000     -1.2039
          2       0.0000   1203.0120     -0.0000           0.0000   1214.5212     -0.0000
          3       0.9636      0.0000   1207.3942           0.9636      0.0000   1219.0449
          (    1202.1805     11.2615     -0.2215 ) (    1213.7163     11.4646     -0.2106 )
   17     1    7606.6524     -0.0000   -404.0550        7618.1000     -0.0000   -404.0550
          2       0.0000   7536.4981     -0.0000           0.0000   7548.0073     -0.0000
          3    -407.3619      0.0000   8383.3973        -407.3619      0.0000   8395.0480
          (    7842.1826   1123.2676      0.8164 ) (    7853.7185   1123.4080      0.8164 )
   18     1    7606.6524      0.0000   -404.0550        7618.1000      0.0000   -404.0550
          2      -0.0000   7536.4981      0.0000          -0.0000   7548.0073      0.0000
          3    -407.3619      0.0000   8383.3973        -407.3619      0.0000   8395.0480
          (    7842.1826   1123.2676      0.8164 ) (    7853.7185   1123.4080      0.8164 )
   19     1    7606.6524     -0.0000    404.0550        7618.1000     -0.0000    404.0550
          2      -0.0000   7536.4981     -0.0000          -0.0000   7548.0073     -0.0000
          3     407.3619      0.0000   8383.3973         407.3619      0.0000   8395.0480
          (    7842.1826   1123.2676      0.8164 ) (    7853.7185   1123.4080      0.8164 )
   20     1    7606.6524     -0.0000    404.0550        7618.1000     -0.0000    404.0550
          2      -0.0000   7536.4981      0.0000          -0.0000   7548.0073      0.0000
          3     407.3619      0.0000   8383.3973         407.3619      0.0000   8395.0480
          (    7842.1826   1123.2676      0.8164 ) (    7853.7185   1123.4080      0.8164 )
```

The susceptibility's mean is -357.7. For a cell of 522.1 Å³ that is -1.138×10⁻⁶ by volume, so the sample's own field adds −(8π/3) × (-1.138) = 9.53 ppm. Atom 1's tensor without that term has the diagonal 561.11, 566.79, 665.94, whose mean is 597.95. With the term, and averaged over like atoms, Cl1 has 607.48 ppm. Like atoms differ by at most 0.00 ppm before they are averaged.

| Site | σ₁₁ | σ₂₂ | σ₃₃ | Isotropic |
| --- | --- | --- | --- | --- |
| Cl1 | 490.6 | 576.3 | 755.5 | 607.5 |
| Cl2 | 652.3 | 704.2 | 774.5 | 710.4 |
| Cl3 | 705.1 | 742.8 | 973.8 | 807.2 |
| K1 | 1205.6 | 1212.5 | 1217.0 | 1211.7 |
| Hg1 | 7442.9 | 7546.0 | 8566.2 | 7851.7 |

The coarser mesh makes the crystal repeat after at least 25.6 Å, with 36 k-points. On it r²SCAN-L's least direct gap is 2.97 eV. VASP's susceptibility, in 10⁻⁶ cm³ per mole of cells, and its tensors, in ppm, are:

```
Approximate magnetic susceptibility, vGv (10^-6 cm^3/mole)
     1       -354.756782          0.000000          0.000000
     2          0.000000       -357.257193          0.000000
     3          0.000000          0.000000       -359.609805

CSA tensor (J. Mason, Solid State Nucl. Magn. Reson. 2, 285 (1993))
  for chemical shielding  (including the isotropic core contribution)
  BDIR labels direction of applied magnetic field (i.e. B0)
  For BDIR==1, B0 along x-axis, etc.
  Induced field listed along cartesian directions for each BDIR
 ------------------------------------------------------------------------------------------
                 EXCLUDING G=0 CONTRIBUTION              INCLUDING G=0 CONTRIBUTION
 ------------------------------------------------------------------------------------------
  ion  BDIR            X           Y           Z                X           Y           Z
          (   iso_shield        span        skew ) (   iso_shield        span        skew )
 ------------------------------------------------------------------------------------------
    1     1     561.6080      0.0000   -115.6461         573.0312      0.0000   -115.6461
          2      -0.0000    567.2193      0.0000          -0.0000    578.7141      0.0000
          3    -127.2147      0.0000    666.3816        -127.2147      0.0000    678.0302
          (     598.4030    264.4974      0.3537 ) (     609.9251    264.5867      0.3539 )
    2     1     561.6080      0.0000   -115.6461         573.0312      0.0000   -115.6461
          2       0.0000    567.2193     -0.0000           0.0000    578.7141     -0.0000
          3    -127.2147      0.0000    666.3816        -127.2147      0.0000    678.0302
          (     598.4030    264.4974      0.3537 ) (     609.9251    264.5867      0.3539 )
    3     1     561.6080      0.0000    115.6461         573.0312      0.0000    115.6461
          2      -0.0000    567.2193      0.0000          -0.0000    578.7141      0.0000
          3     127.2147     -0.0000    666.3816         127.2147     -0.0000    678.0302
          (     598.4030    264.4974      0.3537 ) (     609.9251    264.5867      0.3539 )
    4     1     561.6080      0.0000    115.6461         573.0312      0.0000    115.6461
          2      -0.0000    567.2193     -0.0000          -0.0000    578.7141     -0.0000
          3     127.2147     -0.0000    666.3816         127.2147     -0.0000    678.0302
          (     598.4030    264.4974      0.3537 ) (     609.9251    264.5867      0.3539 )
    5     1     694.4775     -0.0000      4.0573         705.9007     -0.0000      4.0573
          2       0.0000    765.3990     -0.0000           0.0000    776.8937     -0.0000
          3       8.2420     -0.0000    643.8886           8.2420     -0.0000    655.5371
          (     701.2550    122.2473      0.1482 ) (     712.7772    122.0967      0.1508 )
    6     1     694.4775      0.0000      4.0573         705.9007      0.0000      4.0573
          2       0.0000    765.3990     -0.0000           0.0000    776.8937     -0.0000
          3       8.2420      0.0000    643.8886           8.2420      0.0000    655.5371
          (     701.2550    122.2473      0.1482 ) (     712.7772    122.0967      0.1508 )
    7     1     694.4775      0.0000     -4.0573         705.9007      0.0000     -4.0573
          2      -0.0000    765.3990      0.0000          -0.0000    776.8937      0.0000
          3      -8.2420      0.0000    643.8886          -8.2420      0.0000    655.5371
          (     701.2550    122.2473      0.1482 ) (     712.7772    122.0967      0.1508 )
    8     1     694.4775      0.0000     -4.0573         705.9007      0.0000     -4.0573
          2      -0.0000    765.3990      0.0000          -0.0000    776.8937      0.0000
          3      -8.2420      0.0000    643.8886          -8.2420      0.0000    655.5371
          (     701.2550    122.2473      0.1482 ) (     712.7772    122.0967      0.1508 )
    9     1     730.6452     -0.0000     91.3551         742.0684     -0.0000     91.3551
          2       0.0000    733.6476      0.0000           0.0000    745.1423      0.0000
          3      88.2746     -0.0000    930.0418          88.2746     -0.0000    941.6904
          (     798.1116    268.3763      0.7206 ) (     809.6337    268.5438      0.7205 )
   10     1     730.6452      0.0000     91.3551         742.0684      0.0000     91.3551
          2       0.0000    733.6476      0.0000           0.0000    745.1423      0.0000
          3      88.2746     -0.0000    930.0418          88.2746     -0.0000    941.6904
          (     798.1116    268.3763      0.7206 ) (     809.6337    268.5438      0.7205 )
   11     1     730.6452     -0.0000    -91.3551         742.0684     -0.0000    -91.3551
          2       0.0000    733.6476      0.0000           0.0000    745.1423      0.0000
          3     -88.2746      0.0000    930.0418         -88.2746      0.0000    941.6904
          (     798.1116    268.3763      0.7206 ) (     809.6337    268.5438      0.7205 )
   12     1     730.6452     -0.0000    -91.3551         742.0684     -0.0000    -91.3551
          2       0.0000    733.6476      0.0000           0.0000    745.1423      0.0000
          3     -88.2746      0.0000    930.0418         -88.2746      0.0000    941.6904
          (     798.1116    268.3763      0.7206 ) (     809.6337    268.5438      0.7205 )
   13     1    1196.2366     -0.0000      1.2072        1207.6598     -0.0000      1.2072
          2      -0.0000   1203.0594     -0.0000          -0.0000   1214.5541     -0.0000
          3      -0.9611      0.0000   1207.4356          -0.9611      0.0000   1219.0841
          (    1202.2439     11.2017     -0.2184 ) (    1213.7660     11.4270     -0.2069 )
   14     1    1196.2366     -0.0000      1.2072        1207.6598     -0.0000      1.2072
          2      -0.0000   1203.0594      0.0000          -0.0000   1214.5541      0.0000
          3      -0.9611      0.0000   1207.4356          -0.9611      0.0000   1219.0841
          (    1202.2439     11.2017     -0.2184 ) (    1213.7660     11.4270     -0.2069 )
   15     1    1196.2366     -0.0000     -1.2072        1207.6598     -0.0000     -1.2072
          2       0.0000   1203.0594      0.0000           0.0000   1214.5541      0.0000
          3       0.9611     -0.0000   1207.4356           0.9611     -0.0000   1219.0841
          (    1202.2439     11.2017     -0.2184 ) (    1213.7660     11.4270     -0.2069 )
   16     1    1196.2366     -0.0000     -1.2072        1207.6598     -0.0000     -1.2072
          2      -0.0000   1203.0594      0.0000          -0.0000   1214.5541      0.0000
          3       0.9611     -0.0000   1207.4356           0.9611     -0.0000   1219.0841
          (    1202.2439     11.2017     -0.2184 ) (    1213.7660     11.4270     -0.2069 )
   17     1    7606.9155      0.0000   -404.3112        7618.3387      0.0000   -404.3112
          2      -0.0000   7536.6950      0.0000          -0.0000   7548.1897      0.0000
          3    -407.4575     -0.0000   8383.7362        -407.4575     -0.0000   8395.3847
          (    7842.4489   1123.5741      0.8164 ) (    7853.9710   1123.7299      0.8163 )
   18     1    7606.9155      0.0000   -404.3112        7618.3387      0.0000   -404.3112
          2      -0.0000   7536.6950      0.0000          -0.0000   7548.1897      0.0000
          3    -407.4575     -0.0000   8383.7362        -407.4575     -0.0000   8395.3847
          (    7842.4489   1123.5741      0.8164 ) (    7853.9710   1123.7299      0.8163 )
   19     1    7606.9155      0.0000    404.3112        7618.3387      0.0000    404.3112
          2      -0.0000   7536.6950     -0.0000          -0.0000   7548.1897     -0.0000
          3     407.4575     -0.0000   8383.7362         407.4575     -0.0000   8395.3847
          (    7842.4489   1123.5741      0.8164 ) (    7853.9710   1123.7299      0.8163 )
   20     1    7606.9155      0.0000    404.3112        7618.3387      0.0000    404.3112
          2       0.0000   7536.6950      0.0000           0.0000   7548.1897      0.0000
          3     407.4575     -0.0000   8383.7362         407.4575     -0.0000   8395.3847
          (    7842.4489   1123.5741      0.8164 ) (    7853.9710   1123.7299      0.8163 )
```

The susceptibility's mean is -357.2. For a cell of 522.1 Å³ that is -1.136×10⁻⁶ by volume, so the sample's own field adds −(8π/3) × (-1.136) = 9.52 ppm. Atom 1's tensor without that term has the diagonal 561.61, 567.22, 666.38, whose mean is 598.40. With the term, and averaged over like atoms, Cl1 has 607.92 ppm. Like atoms differ by at most 0.00 ppm before they are averaged.

| Site | σ₁₁ | σ₂₂ | σ₃₃ | Isotropic |
| --- | --- | --- | --- | --- |
| Cl1 | 491.2 | 576.7 | 755.8 | 607.9 |
| Cl2 | 652.7 | 704.7 | 774.9 | 710.8 |
| Cl3 | 705.6 | 743.2 | 974.1 | 807.6 |
| K1 | 1205.7 | 1212.6 | 1217.0 | 1211.8 |
| Hg1 | 7443.0 | 7546.2 | 8566.7 | 7852.0 |

| Site | Atoms | Isotropic shielding (ppm) | Span (ppm) | Skew |
| --- | --- | --- | --- | --- |
| Cl1 | 4 | 607.5 ± 0.4 | 264.9 ± 0.3 | +0.35 |
| Cl2 | 4 | 710.4 ± 0.4 | 122.2 ± <0.1 | +0.15 |
| Cl3 | 4 | 807.2 ± 0.4 | 268.6 ± 0.2 | +0.72 |
| K1 | 4 | 1211.7 ± 0.1 | 11.4 ± <0.1 | -0.22 |
| Hg1 | 4 | 7851.7 ± 0.3 | 1123.3 ± 0.3 | +0.82 |

### CsAuCl4, a competing phase

Within 0.02 Å its space group is C2/c, and its cell of 12 atoms has these vectors in Å, which fix x, y and z: a₁ = (0.0000, -6.1589, 0.0000); a₂ = (-6.6429, 3.0795, 0.0000); a₃ = (3.0060, 0.0000, -8.8558). Each atom's number in VASP's tables for this cell (a supercell has its own), its site and its fractional coordinates are:

```
  1 Cl1   0.09064 0.85244 0.55867
  2 Cl1   0.23820 0.14756 0.94133
  3 Cl1   0.90936 0.14756 0.44133
  4 Cl1   0.76180 0.85244 0.05867
  5 Cl2   0.32568 0.55332 0.36733
  6 Cl2   0.77236 0.44668 0.13267
  7 Cl2   0.67432 0.44668 0.63267
  8 Cl2   0.22764 0.55332 0.86733
  9 Cs1   0.33221 0.00000 0.25000
 10 Cs1   0.66779 0.00000 0.75000
 11 Au1   0.00000 0.50000 0.50000
 12 Au1   0.50000 0.50000 0.00000
```

| Site | Atoms in the cell | Neighbours (within 1.2 times either atom's nearest, as they are or scaled by covalent radii, with no atom but hydrogen between; a cation among anions lists only those) |
| --- | --- | --- |
| Cl1 | 4 | 1 Au at 2.29 Å; 3 Cs at 3.49–3.56 Å |
| Cl2 | 4 | 1 Au at 2.31 Å; 3 Cs at 3.73–3.91 Å |
| Cs1 | 2 | 12 Cl at 3.49–3.91 Å |
| Au1 | 2 | 4 Cl at 2.29–2.31 Å |

The main mesh makes the crystal repeat after at least 37 Å, with 144 k-points. On it r²SCAN-L's least direct gap is 1.94 eV. VASP's susceptibility, in 10⁻⁶ cm³ per mole of cells, and its tensors, in ppm, are:

```
Approximate magnetic susceptibility, vGv (10^-6 cm^3/mole)
     1       -229.552416          0.000000          3.547457
     2          0.000000       -234.134268          0.000000
     3          3.484122          0.000000       -232.634312

CSA tensor (J. Mason, Solid State Nucl. Magn. Reson. 2, 285 (1993))
  for chemical shielding  (including the isotropic core contribution)
  BDIR labels direction of applied magnetic field (i.e. B0)
  For BDIR==1, B0 along x-axis, etc.
  Induced field listed along cartesian directions for each BDIR
 ------------------------------------------------------------------------------------------
                 EXCLUDING G=0 CONTRIBUTION              INCLUDING G=0 CONTRIBUTION
 ------------------------------------------------------------------------------------------
  ion  BDIR            X           Y           Z                X           Y           Z
          (   iso_shield        span        skew ) (   iso_shield        span        skew )
 ------------------------------------------------------------------------------------------
    1     1     828.5097   -121.5873     86.3501         840.2714   -121.5873     86.2344
          2    -144.6481    530.3935    166.5250        -144.6481    542.1651    166.5250
          3      78.2248    188.7140    680.3835          78.1106    188.7140    691.9696
          (     679.7623    520.7186     -0.6808 ) (     691.4687    520.6927     -0.6804 )
    2     1     828.5097    121.5873     86.3501         840.2714    121.5873     86.2344
          2     144.6481    530.3935   -166.5250         144.6481    542.1651   -166.5250
          3      78.2248   -188.7140    680.3835          78.1106   -188.7140    691.9696
          (     679.7623    520.7186     -0.6808 ) (     691.4687    520.6927     -0.6804 )
    3     1     828.5097   -121.5873     86.3501         840.2714   -121.5873     86.2344
          2    -144.6481    530.3935    166.5250        -144.6481    542.1651    166.5250
          3      78.2248    188.7140    680.3835          78.1106    188.7140    691.9696
          (     679.7623    520.7186     -0.6808 ) (     691.4687    520.6927     -0.6804 )
    4     1     828.5097    121.5873     86.3501         840.2714    121.5873     86.2344
          2     144.6481    530.3935   -166.5250         144.6481    542.1651   -166.5250
          3      78.2248   -188.7140    680.3835          78.1106   -188.7140    691.9696
          (     679.7623    520.7186     -0.6808 ) (     691.4687    520.6927     -0.6804 )
    5     1     351.8375    137.0164   -127.8310         363.5992    137.0164   -127.9468
          2     161.9902    854.5659    -22.6565         161.9902    866.3375    -22.6565
          3    -139.0434    -63.2907    770.1948        -139.1576    -63.2907    781.7808
          (     658.8661    654.5305     -0.4547 ) (     670.5725    654.5940     -0.4544 )
    6     1     351.8375   -137.0164   -127.8310         363.5992   -137.0164   -127.9468
          2    -161.9902    854.5659     22.6565        -161.9902    866.3375     22.6565
          3    -139.0434     63.2907    770.1948        -139.1576     63.2907    781.7808
          (     658.8661    654.5305     -0.4547 ) (     670.5725    654.5940     -0.4544 )
    7     1     351.8375    137.0164   -127.8310         363.5992    137.0164   -127.9468
          2     161.9902    854.5659    -22.6565         161.9902    866.3375    -22.6565
          3    -139.0434    -63.2907    770.1948        -139.1576    -63.2907    781.7808
          (     658.8661    654.5305     -0.4547 ) (     670.5725    654.5940     -0.4544 )
    8     1     351.8375   -137.0164   -127.8310         363.5992   -137.0164   -127.9468
          2    -161.9902    854.5659     22.6565        -161.9902    866.3375     22.6565
          3    -139.0434     63.2907    770.1948        -139.1576     63.2907    781.7808
          (     658.8661    654.5305     -0.4547 ) (     670.5725    654.5940     -0.4544 )
    9     1    5552.4459      0.0000    -40.3526        5564.2076      0.0000    -40.4684
          2       0.0000   5593.1067      0.0000           0.0000   5604.8783      0.0000
          3     -62.6948     -0.0000   5555.2469         -62.8090     -0.0000   5566.8330
          (    5566.9332    103.0855     -0.7617 ) (    5578.6396    103.3107     -0.7619 )
   10     1    5552.4459      0.0000    -40.3526        5564.2076      0.0000    -40.4684
          2       0.0000   5593.1067      0.0000           0.0000   5604.8783      0.0000
          3     -62.6948     -0.0000   5555.2469         -62.8090     -0.0000   5566.8330
          (    5566.9332    103.0855     -0.7617 ) (    5578.6396    103.3107     -0.7619 )
   11     1    6733.7053    110.1801    162.0780        6745.4670    110.1801    161.9623
          2     127.8792   5267.2732  -2036.2879         127.8792   5279.0448  -2036.2879
          3     224.1040  -2011.6470   3723.8293         223.9898  -2011.6470   3735.4153
          (    5241.6026   4429.0543     -0.9608 ) (    5253.3090   4429.1312     -0.9608 )
   12     1    6733.7053   -110.1801    162.0780        6745.4670   -110.1801    161.9623
          2    -127.8792   5267.2732   2036.2879        -127.8792   5279.0448   2036.2879
          3     224.1040   2011.6470   3723.8293         223.9898   2011.6470   3735.4153
          (    5241.6026   4429.0543     -0.9608 ) (    5253.3090   4429.1312     -0.9608 )
```

The susceptibility's mean is -232.1. For a cell of 362.3 Å³ that is -1.064×10⁻⁶ by volume, so the sample's own field adds −(8π/3) × (-1.064) = 8.91 ppm. Atom 1's tensor without that term has the diagonal 828.51, 530.39, 680.38, whose mean is 679.76. With the term, and averaged over like atoms, Cl1 has 688.67 ppm. Like atoms differ by at most 0.00 ppm before they are averaged.

| Site | σ₁₁ | σ₂₂ | σ₃₃ | Isotropic |
| --- | --- | --- | --- | --- |
| Cl1 | 369.3 | 806.9 | 889.8 | 688.7 |
| Cl2 | 290.8 | 767.0 | 945.5 | 667.8 |
| Cs1 | 5511.0 | 5602.1 | 5614.4 | 5575.8 |
| Au1 | 2326.8 | 6669.1 | 6755.7 | 5250.5 |

The coarser mesh makes the crystal repeat after at least 26.6 Å, with 60 k-points. On it r²SCAN-L's least direct gap is 1.97 eV. VASP's susceptibility, in 10⁻⁶ cm³ per mole of cells, and its tensors, in ppm, are:

```
Approximate magnetic susceptibility, vGv (10^-6 cm^3/mole)
     1       -229.795322          0.000000          3.352844
     2          0.000000       -234.668601          0.000000
     3          3.139877          0.000000       -233.900736

CSA tensor (J. Mason, Solid State Nucl. Magn. Reson. 2, 285 (1993))
  for chemical shielding  (including the isotropic core contribution)
  BDIR labels direction of applied magnetic field (i.e. B0)
  For BDIR==1, B0 along x-axis, etc.
  Induced field listed along cartesian directions for each BDIR
 ------------------------------------------------------------------------------------------
                 EXCLUDING G=0 CONTRIBUTION              INCLUDING G=0 CONTRIBUTION
 ------------------------------------------------------------------------------------------
  ion  BDIR            X           Y           Z                X           Y           Z
          (   iso_shield        span        skew ) (   iso_shield        span        skew )
 ------------------------------------------------------------------------------------------
    1     1     828.6077   -121.5028     86.3353         840.3822   -121.5028     86.2320
          2    -144.6500    530.4686    166.7449        -144.6500    542.2669    166.7449
          3      78.1099    188.6743    680.2730          78.0171    188.6743    691.9091
          (     679.7831    520.7712     -0.6807 ) (     691.5194    520.7380     -0.6804 )
    2     1     828.6077    121.5028     86.3353         840.3822    121.5028     86.2320
          2     144.6500    530.4686   -166.7449         144.6500    542.2669   -166.7449
          3      78.1099   -188.6743    680.2730          78.0171   -188.6743    691.9091
          (     679.7831    520.7712     -0.6807 ) (     691.5194    520.7380     -0.6804 )
    3     1     828.6077   -121.5028     86.3353         840.3822   -121.5028     86.2320
          2    -144.6500    530.4686    166.7449        -144.6500    542.2669    166.7449
          3      78.1099    188.6743    680.2730          78.0171    188.6743    691.9091
          (     679.7831    520.7712     -0.6807 ) (     691.5194    520.7380     -0.6804 )
    4     1     828.6077    121.5028     86.3353         840.3822    121.5028     86.2320
          2     144.6500    530.4686   -166.7449         144.6500    542.2669   -166.7449
          3      78.1099   -188.6743    680.2730          78.0171   -188.6743    691.9091
          (     679.7831    520.7712     -0.6807 ) (     691.5194    520.7380     -0.6804 )
    5     1     352.0815    136.9942   -127.8131         363.8560    136.9942   -127.9164
          2     161.9052    854.8195    -22.6160         161.9052    866.6178    -22.6160
          3    -139.1749    -63.0302    770.4904        -139.2677    -63.0302    782.1265
          (     659.1305    654.4362     -0.4555 ) (     670.8668    654.5020     -0.4553 )
    6     1     352.0815   -136.9942   -127.8131         363.8560   -136.9942   -127.9164
          2    -161.9052    854.8195     22.6160        -161.9052    866.6178     22.6160
          3    -139.1749     63.0302    770.4904        -139.2677     63.0302    782.1265
          (     659.1305    654.4362     -0.4555 ) (     670.8668    654.5020     -0.4553 )
    7     1     352.0815    136.9942   -127.8131         363.8560    136.9942   -127.9164
          2     161.9052    854.8195    -22.6160         161.9052    866.6178    -22.6160
          3    -139.1749    -63.0302    770.4904        -139.2677    -63.0302    782.1265
          (     659.1305    654.4362     -0.4555 ) (     670.8668    654.5020     -0.4553 )
    8     1     352.0815   -136.9942   -127.8131         363.8560   -136.9942   -127.9164
          2    -161.9052    854.8195     22.6160        -161.9052    866.6178     22.6160
          3    -139.1749     63.0302    770.4904        -139.2677     63.0302    782.1265
          (     659.1305    654.4362     -0.4555 ) (     670.8668    654.5020     -0.4553 )
    9     1    5552.7403      0.0000    -40.4040        5564.5148      0.0000    -40.5072
          2       0.0000   5593.4234      0.0000           0.0000   5605.2217      0.0000
          3     -62.6984      0.0000   5555.5365         -62.7912      0.0000   5567.1725
          (    5567.2334    103.1403     -0.7618 ) (    5578.9697    103.3326     -0.7622 )
   10     1    5552.7403      0.0000    -40.4040        5564.5148      0.0000    -40.5072
          2       0.0000   5593.4234      0.0000           0.0000   5605.2217      0.0000
          3     -62.6984      0.0000   5555.5365         -62.7912      0.0000   5567.1725
          (    5567.2334    103.1403     -0.7618 ) (    5578.9697    103.3326     -0.7622 )
   11     1    6730.2522    110.1795    162.2372        6742.0267    110.1795    162.1339
          2     128.1106   5264.8353  -2036.0526         128.1106   5276.6336  -2036.0526
          3     224.2053  -2011.3943   3721.6653         224.1125  -2011.3943   3733.3013
          (    5238.9176   4427.6786     -0.9612 ) (    5250.6539   4427.7317     -0.9612 )
   12     1    6730.2522   -110.1795    162.2372        6742.0267   -110.1795    162.1339
          2    -128.1106   5264.8353   2036.0526        -128.1106   5276.6336   2036.0526
          3     224.2053   2011.3943   3721.6653         224.1125   2011.3943   3733.3013
          (    5238.9176   4427.6786     -0.9612 ) (    5250.6539   4427.7317     -0.9612 )
```

The susceptibility's mean is -232.8. For a cell of 362.3 Å³ that is -1.067×10⁻⁶ by volume, so the sample's own field adds −(8π/3) × (-1.067) = 8.94 ppm. Atom 1's tensor without that term has the diagonal 828.61, 530.47, 680.27, whose mean is 679.78. With the term, and averaged over like atoms, Cl1 has 688.72 ppm. Like atoms differ by at most 0.00 ppm before they are averaged.

| Site | σ₁₁ | σ₂₂ | σ₃₃ | Isotropic |
| --- | --- | --- | --- | --- |
| Cl1 | 369.3 | 806.9 | 889.9 | 688.7 |
| Cl2 | 291.0 | 767.5 | 945.7 | 668.1 |
| Cs1 | 5511.3 | 5602.4 | 5614.7 | 5576.2 |
| Au1 | 2324.8 | 6666.5 | 6752.3 | 5247.9 |

| Site | Atoms | Isotropic shielding (ppm) | Span (ppm) | Skew |
| --- | --- | --- | --- | --- |
| Cl1 | 4 | 688.7 ± <0.1 | 520.5 ± <0.1 | -0.68 |
| Cl2 | 4 | 667.8 ± 0.3 | 654.8 ± 0.1 | -0.45 |
| Cs1 | 2 | 5575.8 ± 0.3 | 103.4 ± <0.1 | -0.76 |
| Au1 | 2 | 5250.5 ± 2.7 | 4428.9 ± 1.4 | -0.96 |

### KAuCl4, a competing phase

Within 0.02 Å its space group is P21/c, and its cell of 24 atoms has these vectors in Å, which fix x, y and z: a₁ = (0.0000, -6.2962, 0.0000); a₂ = (-8.5269, 0.0000, 0.0000); a₃ = (1.3011, 0.0000, -11.9984). Each atom's number in VASP's tables for this cell (a supercell has its own), its site and its fractional coordinates are:

```
  1 Cl1   0.73917 0.17074 0.07207
  2 Cl1   0.76083 0.17074 0.57207
  3 Cl1   0.26083 0.82926 0.92793
  4 Cl1   0.23917 0.82926 0.42793
  5 Cl2   0.15897 0.00795 0.17202
  6 Cl2   0.34103 0.00795 0.67202
  7 Cl2   0.84103 0.99205 0.82798
  8 Cl2   0.65897 0.99205 0.32798
  9 Cl3   0.79578 0.63407 0.45013
 10 Cl3   0.70422 0.63407 0.95013
 11 Cl3   0.20422 0.36593 0.54987
 12 Cl3   0.29578 0.36593 0.04987
 13 Cl4   0.44799 0.40046 0.31684
 14 Cl4   0.05201 0.40046 0.81684
 15 Cl4   0.55201 0.59954 0.68316
 16 Cl4   0.94799 0.59954 0.18316
 17 K1    0.55110 0.29135 0.81868
 18 K1    0.94891 0.29135 0.31868
 19 K1    0.05109 0.70865 0.68132
 20 K1    0.44891 0.70865 0.18132
 21 Au1   0.00000 0.00000 0.00000
 22 Au1   0.50000 0.00000 0.50000
 23 Au2   0.00000 0.50000 0.00000
 24 Au2   0.50000 0.50000 0.50000
```

| Site | Atoms in the cell | Neighbours (within 1.2 times either atom's nearest, as they are or scaled by covalent radii, with no atom but hydrogen between; a cation among anions lists only those) |
| --- | --- | --- |
| Cl1 | 4 | 1 Au at 2.30 Å; 2 K at 3.32–3.53 Å |
| Cl2 | 4 | 1 Au at 2.30 Å; 2 K at 3.13–3.15 Å |
| Cl3 | 4 | 1 Au at 2.30 Å; 2 K at 3.22–3.31 Å |
| Cl4 | 4 | 1 Au at 2.30 Å; 3 K at 3.24–3.29 Å |
| K1 | 4 | 9 Cl at 3.13–3.53 Å |
| Au1 | 2 | 4 Cl at 2.30 Å |
| Au2 | 2 | 4 Cl at 2.30–2.30 Å |

The main mesh makes the crystal repeat after at least 24.1 Å, with 24 k-points. On it r²SCAN-L's least direct gap is 1.60 eV. VASP's susceptibility, in 10⁻⁶ cm³ per mole of cells, and its tensors, in ppm, are:

```
Approximate magnetic susceptibility, vGv (10^-6 cm^3/mole)
     1       -412.614809          0.000000          2.028170
     2          0.000000       -410.525938          0.000000
     3          2.455227          0.000000       -405.668491

CSA tensor (J. Mason, Solid State Nucl. Magn. Reson. 2, 285 (1993))
  for chemical shielding  (including the isotropic core contribution)
  BDIR labels direction of applied magnetic field (i.e. B0)
  For BDIR==1, B0 along x-axis, etc.
  Induced field listed along cartesian directions for each BDIR
 ------------------------------------------------------------------------------------------
                 EXCLUDING G=0 CONTRIBUTION              INCLUDING G=0 CONTRIBUTION
 ------------------------------------------------------------------------------------------
  ion  BDIR            X           Y           Z                X           Y           Z
          (   iso_shield        span        skew ) (   iso_shield        span        skew )
 ------------------------------------------------------------------------------------------
    1     1     829.5256    -44.2259     51.4391         840.4187    -44.2259     51.3973
          2     -34.7796    778.3604   -211.5728         -34.7796    789.3429   -211.5728
          3      49.2048   -223.2148    407.4310          49.1561   -223.2148    418.4290
          (     671.7723    611.0354     -0.5966 ) (     682.7302    610.9744     -0.5965 )
    2     1     829.5256     44.2259     51.4391         840.4187     44.2259     51.3973
          2      34.7796    778.3604    211.5728          34.7796    789.3429    211.5728
          3      49.2048    223.2148    407.4310          49.1561    223.2148    418.4290
          (     671.7723    611.0354     -0.5966 ) (     682.7302    610.9744     -0.5965 )
    3     1     829.5256    -44.2259     51.4391         840.4187    -44.2259     51.3973
          2     -34.7796    778.3604   -211.5728         -34.7796    789.3429   -211.5728
          3      49.2048   -223.2148    407.4310          49.1561   -223.2148    418.4290
          (     671.7723    611.0354     -0.5966 ) (     682.7302    610.9744     -0.5965 )
    4     1     829.5256     44.2259     51.4391         840.4187     44.2259     51.3973
          2      34.7796    778.3604    211.5728          34.7796    789.3429    211.5728
          3      49.2048    223.2148    407.4310          49.1561    223.2148    418.4290
          (     671.7723    611.0354     -0.5966 ) (     682.7302    610.9744     -0.5965 )
    5     1     580.8917    198.2724   -145.8326         591.7848    198.2724   -145.8744
          2     201.4990    563.1545    202.6570         201.4990    574.1370    202.6570
          3    -142.5624    207.7101    816.9462        -142.6111    207.7101    827.9442
          (     653.6642    674.0211     -0.4969 ) (     664.6220    674.0952     -0.4967 )
    6     1     580.8917   -198.2724   -145.8326         591.7848   -198.2724   -145.8744
          2    -201.4990    563.1545   -202.6570        -201.4990    574.1370   -202.6570
          3    -142.5624   -207.7101    816.9462        -142.6111   -207.7101    827.9442
          (     653.6642    674.0211     -0.4969 ) (     664.6220    674.0952     -0.4967 )
    7     1     580.8917    198.2724   -145.8326         591.7848    198.2724   -145.8744
          2     201.4990    563.1545    202.6570         201.4990    574.1370    202.6570
          3    -142.5624    207.7101    816.9462        -142.6111    207.7101    827.9442
          (     653.6642    674.0211     -0.4969 ) (     664.6220    674.0952     -0.4967 )
    8     1     580.8917   -198.2724   -145.8326         591.7848   -198.2724   -145.8744
          2    -201.4990    563.1545   -202.6570        -201.4990    574.1370   -202.6570
          3    -142.5624   -207.7101    816.9462        -142.6111   -207.7101    827.9442
          (     653.6642    674.0211     -0.4969 ) (     664.6220    674.0952     -0.4967 )
    9     1     793.6119     34.1112   -124.9728         804.5051     34.1112   -125.0146
          2      33.6642    845.9715    -98.3623          33.6642    856.9540    -98.3623
          3    -134.0216    -86.8368    381.7109        -134.0702    -86.8368    392.7088
          (     673.7648    571.9072     -0.5866 ) (     684.7226    571.9080     -0.5865 )
   10     1     793.6119    -34.1112   -124.9728         804.5051    -34.1112   -125.0146
          2     -33.6642    845.9715     98.3623         -33.6642    856.9540     98.3623
          3    -134.0216     86.8368    381.7109        -134.0702     86.8368    392.7088
          (     673.7648    571.9072     -0.5866 ) (     684.7226    571.9080     -0.5865 )
   11     1     793.6119     34.1112   -124.9728         804.5051     34.1112   -125.0146
          2      33.6642    845.9715    -98.3623          33.6642    856.9540    -98.3623
          3    -134.0216    -86.8368    381.7109        -134.0702    -86.8368    392.7088
          (     673.7648    571.9072     -0.5866 ) (     684.7226    571.9080     -0.5865 )
   12     1     793.6119    -34.1112   -124.9728         804.5051    -34.1112   -125.0146
          2     -33.6642    845.9715     98.3623         -33.6642    856.9540     98.3623
          3    -134.0216     86.8368    381.7109        -134.0702     86.8368    392.7088
          (     673.7648    571.9072     -0.5866 ) (     684.7226    571.9080     -0.5865 )
   13     1     708.9378   -171.3043     75.8310         719.8310   -171.3043     75.7891
          2    -169.6638    506.9659    118.0416        -169.6638    517.9484    118.0416
          3     100.5016    103.6654    917.0006         100.4529    103.6654    927.9986
          (     710.9681    582.3369     -0.4752 ) (     721.9260    582.3343     -0.4751 )
   14     1     708.9378    171.3043     75.8310         719.8310    171.3043     75.7891
          2     169.6638    506.9659   -118.0416         169.6638    517.9484   -118.0416
          3     100.5016   -103.6654    917.0006         100.4529   -103.6654    927.9986
          (     710.9681    582.3369     -0.4752 ) (     721.9260    582.3343     -0.4751 )
   15     1     708.9378   -171.3043     75.8310         719.8310   -171.3043     75.7891
          2    -169.6638    506.9659    118.0416        -169.6638    517.9484    118.0416
          3     100.5016    103.6654    917.0006         100.4529    103.6654    927.9986
          (     710.9681    582.3369     -0.4752 ) (     721.9260    582.3343     -0.4751 )
   16     1     708.9378    171.3043     75.8310         719.8310    171.3043     75.7891
          2     169.6638    506.9659   -118.0416         169.6638    517.9484   -118.0416
          3     100.5016   -103.6654    917.0006         100.4529   -103.6654    927.9986
          (     710.9681    582.3369     -0.4752 ) (     721.9260    582.3343     -0.4751 )
   17     1    1203.5261      1.4652      9.3382        1214.4193      1.4652      9.2963
          2      -3.1022   1199.4065     -4.9633          -3.1022   1210.3890     -4.9633
          3       6.7163     -1.8000   1200.0401           6.6676     -1.8000   1211.0381
          (    1200.9909     17.8525      0.2592 ) (    1211.9488     17.7481      0.2583 )
   18     1    1203.5261     -1.4652      9.3382        1214.4193     -1.4652      9.2963
          2       3.1022   1199.4065      4.9633           3.1022   1210.3890      4.9633
          3       6.7163      1.8000   1200.0401           6.6676      1.8000   1211.0381
          (    1200.9909     17.8525      0.2592 ) (    1211.9488     17.7481      0.2583 )
   19     1    1203.5261     -1.4652      9.3382        1214.4193     -1.4652      9.2963
          2       3.1022   1199.4065      4.9633           3.1022   1210.3890      4.9633
          3       6.7163      1.8000   1200.0401           6.6676      1.8000   1211.0381
          (    1200.9909     17.8525      0.2592 ) (    1211.9488     17.7481      0.2583 )
   20     1    1203.5261      1.4652      9.3382        1214.4193      1.4652      9.2963
          2      -3.1022   1199.4065     -4.9633          -3.1022   1210.3890     -4.9633
          3       6.7163     -1.8000   1200.0401           6.6676     -1.8000   1211.0381
          (    1200.9909     17.8525      0.2592 ) (    1211.9488     17.7481      0.2583 )
   21     1    3976.1182  -2031.2747    741.1028        3987.0113  -2031.2747    741.0610
          2   -2094.1650   5366.4693    565.3402       -2094.1650   5377.4518    565.3402
          3     801.4593    554.5281   6620.1923         801.4106    554.5281   6631.1903
          (    5320.9266   4564.1180     -0.9910 ) (    5331.8845   4564.1453     -0.9910 )
   22     1    3976.1182   2031.2747    741.1028        3987.0113   2031.2747    741.0610
          2    2094.1650   5366.4693   -565.3402        2094.1650   5377.4518   -565.3402
          3     801.4593   -554.5281   6620.1923         801.4106   -554.5281   6631.1903
          (    5320.9266   4564.1180     -0.9910 ) (    5331.8845   4564.1453     -0.9910 )
   23     1    3745.2125  -2043.2123    506.2501        3756.1056  -2043.2123    506.2082
          2   -2004.3959   5316.8964    334.1365       -2004.3959   5327.8789    334.1365
          3     489.7443    318.5805   6663.5673         489.6956    318.5805   6674.5653
          (    5241.8921   4468.2777     -0.9783 ) (    5252.8499   4468.3142     -0.9783 )
   24     1    3745.2125   2043.2123    506.2501        3756.1056   2043.2123    506.2082
          2    2004.3959   5316.8964   -334.1365        2004.3959   5327.8789   -334.1365
          3     489.7443   -318.5805   6663.5673         489.6956   -318.5805   6674.5653
          (    5241.8921   4468.2777     -0.9783 ) (    5252.8499   4468.3142     -0.9783 )
```

The susceptibility's mean is -409.6. For a cell of 644.2 Å³ that is -1.056×10⁻⁶ by volume, so the sample's own field adds −(8π/3) × (-1.056) = 8.85 ppm. Atom 1's tensor without that term has the diagonal 829.53, 778.36, 407.43, whose mean is 671.77. With the term, and averaged over like atoms, Cl1 has 680.62 ppm. Like atoms differ by at most 0.00 ppm before they are averaged.

| Site | σ₁₁ | σ₂₂ | σ₃₃ | Isotropic |
| --- | --- | --- | --- | --- |
| Cl1 | 314.3 | 802.2 | 925.4 | 680.6 |
| Cl2 | 269.7 | 774.2 | 943.7 | 662.5 |
| Cl3 | 340.6 | 794.5 | 912.7 | 682.6 |
| Cl4 | 382.6 | 812.1 | 964.8 | 719.8 |
| K1 | 1201.7 | 1208.3 | 1219.5 | 1209.8 |
| Au1 | 2293.9 | 6837.3 | 6858.0 | 5329.8 |
| Au2 | 2288.1 | 6707.9 | 6756.2 | 5250.7 |

The coarser mesh makes the crystal repeat after at least 17.1 Å, with 12 k-points. On it r²SCAN-L's least direct gap is 1.62 eV. VASP's susceptibility, in 10⁻⁶ cm³ per mole of cells, and its tensors, in ppm, are:

```
Approximate magnetic susceptibility, vGv (10^-6 cm^3/mole)
     1       -412.527682          0.000000          2.091927
     2          0.000000       -410.427326          0.000000
     3          2.141440          0.000000       -414.629151

CSA tensor (J. Mason, Solid State Nucl. Magn. Reson. 2, 285 (1993))
  for chemical shielding  (including the isotropic core contribution)
  BDIR labels direction of applied magnetic field (i.e. B0)
  For BDIR==1, B0 along x-axis, etc.
  Induced field listed along cartesian directions for each BDIR
 ------------------------------------------------------------------------------------------
                 EXCLUDING G=0 CONTRIBUTION              INCLUDING G=0 CONTRIBUTION
 ------------------------------------------------------------------------------------------
  ion  BDIR            X           Y           Z                X           Y           Z
          (   iso_shield        span        skew ) (   iso_shield        span        skew )
 ------------------------------------------------------------------------------------------
    1     1     827.5409    -45.1211     50.3456         838.4284    -45.1211     50.2993
          2     -36.7213    776.3249   -212.6919         -36.7213    787.3017   -212.6919
          3      51.1292   -225.6184    408.9077          51.0729   -225.6184    420.1009
          (     670.9245    612.2724     -0.5853 ) (     681.9436    612.0716     -0.5851 )
    2     1     827.5409     45.1211     50.3456         838.4284     45.1211     50.2993
          2      36.7213    776.3249    212.6919          36.7213    787.3017    212.6919
          3      51.1292    225.6184    408.9077          51.0729    225.6184    420.1009
          (     670.9245    612.2724     -0.5853 ) (     681.9436    612.0716     -0.5851 )
    3     1     827.5409    -45.1211     50.3456         838.4284    -45.1211     50.2993
          2     -36.7213    776.3249   -212.6919         -36.7213    787.3017   -212.6919
          3      51.1292   -225.6184    408.9077          51.0729   -225.6184    420.1009
          (     670.9245    612.2724     -0.5853 ) (     681.9436    612.0716     -0.5851 )
    4     1     827.5409     45.1211     50.3456         838.4284     45.1211     50.2993
          2      36.7213    776.3249    212.6919          36.7213    787.3017    212.6919
          3      51.1292    225.6184    408.9077          51.0729    225.6184    420.1009
          (     670.9245    612.2724     -0.5853 ) (     681.9436    612.0716     -0.5851 )
    5     1     580.1472    200.7832   -148.7558         591.0347    200.7832   -148.8021
          2     200.8284    565.8782    200.9520         200.8284    576.8549    200.9520
          3    -144.9541    211.7705    817.3201        -145.0103    211.7705    828.5132
          (     654.4485    677.9134     -0.4988 ) (     665.4676    678.1193     -0.4983 )
    6     1     580.1472   -200.7832   -148.7558         591.0347   -200.7832   -148.8021
          2    -200.8284    565.8782   -200.9520        -200.8284    576.8549   -200.9520
          3    -144.9541   -211.7705    817.3201        -145.0103   -211.7705    828.5132
          (     654.4485    677.9134     -0.4988 ) (     665.4676    678.1193     -0.4983 )
    7     1     580.1472    200.7832   -148.7558         591.0347    200.7832   -148.8021
          2     200.8284    565.8782    200.9520         200.8284    576.8549    200.9520
          3    -144.9541    211.7705    817.3201        -145.0103    211.7705    828.5132
          (     654.4485    677.9134     -0.4988 ) (     665.4676    678.1193     -0.4983 )
    8     1     580.1472   -200.7832   -148.7558         591.0347   -200.7832   -148.8021
          2    -200.8284    565.8782   -200.9520        -200.8284    576.8549   -200.9520
          3    -144.9541   -211.7705    817.3201        -145.0103   -211.7705    828.5132
          (     654.4485    677.9134     -0.4988 ) (     665.4676    678.1193     -0.4983 )
    9     1     793.6451     34.9631   -123.6348         804.5326     34.9631   -123.6811
          2      34.0429    846.1975    -98.5580          34.0429    857.1743    -98.5580
          3    -134.1515    -87.8861    376.8409        -134.2078    -87.8861    388.0340
          (     672.2278    576.5732     -0.5861 ) (     683.2470    576.4103     -0.5858 )
   10     1     793.6451    -34.9631   -123.6348         804.5326    -34.9631   -123.6811
          2     -34.0429    846.1975     98.5580         -34.0429    857.1743     98.5580
          3    -134.1515     87.8861    376.8409        -134.2078     87.8861    388.0340
          (     672.2278    576.5732     -0.5861 ) (     683.2470    576.4103     -0.5858 )
   11     1     793.6451     34.9631   -123.6348         804.5326     34.9631   -123.6811
          2      34.0429    846.1975    -98.5580          34.0429    857.1743    -98.5580
          3    -134.1515    -87.8861    376.8409        -134.2078    -87.8861    388.0340
          (     672.2278    576.5732     -0.5861 ) (     683.2470    576.4103     -0.5858 )
   12     1     793.6451    -34.9631   -123.6348         804.5326    -34.9631   -123.6811
          2     -34.0429    846.1975     98.5580         -34.0429    857.1743     98.5580
          3    -134.1515     87.8861    376.8409        -134.2078     87.8861    388.0340
          (     672.2278    576.5732     -0.5861 ) (     683.2470    576.4103     -0.5858 )
   13     1     708.0813   -174.2314     76.3485         718.9689   -174.2314     76.3022
          2    -170.8512    508.9565    117.2814        -170.8512    519.9332    117.2814
          3     101.6877    102.6211    916.6699         101.6314    102.6211    927.8630
          (     711.2359    582.4005     -0.4814 ) (     722.2550    582.5656     -0.4808 )
   14     1     708.0813    174.2314     76.3485         718.9689    174.2314     76.3022
          2     170.8512    508.9565   -117.2814         170.8512    519.9332   -117.2814
          3     101.6877   -102.6211    916.6699         101.6314   -102.6211    927.8630
          (     711.2359    582.4005     -0.4814 ) (     722.2550    582.5656     -0.4808 )
   15     1     708.0813   -174.2314     76.3485         718.9689   -174.2314     76.3022
          2    -170.8512    508.9565    117.2814        -170.8512    519.9332    117.2814
          3     101.6877    102.6211    916.6699         101.6314    102.6211    927.8630
          (     711.2359    582.4005     -0.4814 ) (     722.2550    582.5656     -0.4808 )
   16     1     708.0813    174.2314     76.3485         718.9689    174.2314     76.3022
          2     170.8512    508.9565   -117.2814         170.8512    519.9332   -117.2814
          3     101.6877   -102.6211    916.6699         101.6314   -102.6211    927.8630
          (     711.2359    582.4005     -0.4814 ) (     722.2550    582.5656     -0.4808 )
   17     1    1203.7175      1.4734      9.3787        1214.6051      1.4734      9.3324
          2      -3.1034   1199.6449     -5.0334          -3.1034   1210.6216     -5.0334
          3       6.6627     -1.8023   1200.3064           6.6064     -1.8023   1211.4995
          (    1201.2229     17.8540      0.2576 ) (    1212.2421     17.7041      0.2682 )
   18     1    1203.7175     -1.4734      9.3787        1214.6051     -1.4734      9.3324
          2       3.1034   1199.6449      5.0334           3.1034   1210.6216      5.0334
          3       6.6627      1.8023   1200.3064           6.6064      1.8023   1211.4995
          (    1201.2229     17.8540      0.2576 ) (    1212.2421     17.7041      0.2682 )
   19     1    1203.7175     -1.4734      9.3787        1214.6051     -1.4734      9.3324
          2       3.1034   1199.6449      5.0334           3.1034   1210.6216      5.0334
          3       6.6627      1.8023   1200.3064           6.6064      1.8023   1211.4995
          (    1201.2229     17.8540      0.2576 ) (    1212.2421     17.7041      0.2682 )
   20     1    1203.7175      1.4734      9.3787        1214.6051      1.4734      9.3324
          2      -3.1034   1199.6449     -5.0334          -3.1034   1210.6216     -5.0334
          3       6.6627     -1.8023   1200.3064           6.6064     -1.8023   1211.4995
          (    1201.2229     17.8540      0.2576 ) (    1212.2421     17.7041      0.2682 )
   21     1    3972.5884  -2034.0028    740.8855        3983.4760  -2034.0028    740.8392
          2   -2094.8133   5366.5248    566.8852       -2094.8133   5377.5015    566.8852
          3     803.4007    548.7959   6630.1222         803.3444    548.7959   6641.3154
          (    5323.0785   4567.2245     -0.9951 ) (    5334.0976   4567.2580     -0.9952 )
   22     1    3972.5884   2034.0028    740.8855        3983.4760   2034.0028    740.8392
          2    2094.8133   5366.5248   -566.8852        2094.8133   5377.5015   -566.8852
          3     803.4007   -548.7959   6630.1222         803.3444   -548.7959   6641.3154
          (    5323.0785   4567.2245     -0.9951 ) (    5334.0976   4567.2580     -0.9952 )
   23     1    3745.3600  -2048.4394    503.4773        3756.2476  -2048.4394    503.4310
          2   -2006.1109   5319.2304    335.5445       -2006.1109   5330.2071    335.5445
          3     493.3773    315.4216   6670.3032         493.3210    315.4216   6681.4963
          (    5244.9645   4477.3816     -0.9773 ) (    5255.9837   4477.5935     -0.9772 )
   24     1    3745.3600   2048.4394    503.4773        3756.2476   2048.4394    503.4310
          2    2006.1109   5319.2304   -335.5445        2006.1109   5330.2071   -335.5445
          3     493.3773   -315.4216   6670.3032         493.3210   -315.4216   6681.4963
          (    5244.9645   4477.3816     -0.9773 ) (    5255.9837   4477.5935     -0.9772 )
```

The susceptibility's mean is -412.5. For a cell of 644.2 Å³ that is -1.063×10⁻⁶ by volume, so the sample's own field adds −(8π/3) × (-1.063) = 8.91 ppm. Atom 1's tensor without that term has the diagonal 827.54, 776.32, 408.91, whose mean is 670.92. With the term, and averaged over like atoms, Cl1 has 679.83 ppm. Like atoms differ by at most 0.00 ppm before they are averaged.

| Site | σ₁₁ | σ₂₂ | σ₃₃ | Isotropic |
| --- | --- | --- | --- | --- |
| Cl1 | 314.0 | 799.3 | 926.2 | 679.8 |
| Cl2 | 268.0 | 776.1 | 946.0 | 663.4 |
| Cl3 | 336.5 | 793.8 | 913.1 | 681.1 |
| Cl4 | 382.2 | 813.6 | 964.6 | 720.1 |
| K1 | 1202.0 | 1208.6 | 1219.8 | 1210.1 |
| Au1 | 2290.9 | 6847.0 | 6858.1 | 5332.0 |
| Au2 | 2285.9 | 6712.4 | 6763.3 | 5253.9 |

| Site | Atoms | Isotropic shielding (ppm) | Span (ppm) | Skew |
| --- | --- | --- | --- | --- |
| Cl1 | 4 | 680.6 ± 0.8 | 611.1 ± 1.1 | -0.60 |
| Cl2 | 4 | 662.5 ± 0.8 | 674.0 ± 4.0 | -0.50 |
| Cl3 | 4 | 682.6 ± 1.5 | 572.0 ± 4.5 | -0.59 |
| Cl4 | 4 | 719.8 ± 0.3 | 582.2 ± 0.2 | -0.48 |
| K1 | 4 | 1209.8 ± 0.3 | 17.8 ± <0.1 | +0.26 |
| Au1 | 2 | 5329.8 ± 2.2 | 4564.1 ± 3.1 | -0.99 |
| Au2 | 2 | 5250.7 ± 3.1 | 4468.1 ± 9.3 | -0.98 |

### Au, a competing phase

It has no shieldings, since it has next to no gap in r²SCAN.

### Shifts

Cl's mean shielding in CsHg2Cl5 is 731.6 ppm, so Cl1 has a shift of 731.6 − (664.6) = +67.0 ppm. The others follow in the same way.

| Element | Reference | Its mean shielding (ppm) |
| --- | --- | --- |
| Cl | CsHg2Cl5 | 731.6 |
| K | KHgCl3 | 1211.7 |
| Cs | CsHg2Cl5 | 5601.5 |
| Au | CsAuCl4 | 5250.5 |
| Hg | CsHg2Cl5 | 7951.0 |

| Phase | Site | Reference | Shift (ppm) |
| --- | --- | --- | --- |
| F1-1 | Cl1 | CsHg2Cl5 | +67.0 ± 39.5 |
| F1-1 | Cl2 | CsHg2Cl5 | +47.9 ± 37.7 |
| F1-1 | Cl3 | CsHg2Cl5 | -112.5 ± 42.0 |
| F1-1 | Cl4 | CsHg2Cl5 | +26.8 ± 31.1 |
| F1-1 | Cl5 | CsHg2Cl5 | +5.1 ± 77.2 |
| F1-1 | Cl6 | CsHg2Cl5 | -96.1 ± 41.2 |
| F1-1 | Cl7 | CsHg2Cl5 | +9.0 ± 21.2 |
| F1-1 | Cl8 | CsHg2Cl5 | -71.2 ± 68.8 |
| F1-1 | Cl9 | CsHg2Cl5 | -66.3 ± 84.2 |
| F1-1 | Cl10 | CsHg2Cl5 | -39.5 ± 61.3 |
| F1-1 | Cl11 | CsHg2Cl5 | -55.5 ± 59.4 |
| F1-1 | Cl12 | CsHg2Cl5 | +55.7 ± 21.3 |
| F1-1 | Cl13 | CsHg2Cl5 | +34.0 ± 69.4 |
| F1-1 | Cl14 | CsHg2Cl5 | -19.8 ± 25.9 |
| F1-1 | Cl15 | CsHg2Cl5 | -90.9 ± 9.0 |
| F1-1 | Cl16 | CsHg2Cl5 | -68.7 ± 6.5 |
| F1-1 | Cl17 | CsHg2Cl5 | -17.5 ± 48.2 |
| F1-1 | Cl18 | CsHg2Cl5 | +27.3 ± 41.0 |
| F1-1 | Cl19 | CsHg2Cl5 | +71.7 ± 18.1 |
| F1-1 | Cl20 | CsHg2Cl5 | -121.0 ± 10.1 |
| F1-1 | Cl21 | CsHg2Cl5 | +42.3 ± 17.3 |
| F1-1 | Cl22 | CsHg2Cl5 | -20.7 ± 23.0 |
| F1-1 | Cl23 | CsHg2Cl5 | +17.7 ± 18.3 |
| F1-1 | Cl24 | CsHg2Cl5 | -97.5 ± 70.1 |
| F1-1 | Cl25 | CsHg2Cl5 | -0.3 ± 50.1 |
| F1-1 | Cl26 | CsHg2Cl5 | +13.5 ± 46.6 |
| F1-1 | Cl27 | CsHg2Cl5 | -102.7 ± 28.1 |
| F1-2 | Cl1 | CsHg2Cl5 | +30.1 |
| F1-2 | Cl2 | CsHg2Cl5 | +3.0 |
| F1-2 | Cl3 | CsHg2Cl5 | -106.7 |
| F1-2 | Cl4 | CsHg2Cl5 | +58.6 |
| F1-2 | Cl5 | CsHg2Cl5 | -54.9 |
| F1-2 | Cl6 | CsHg2Cl5 | -53.8 |
| F1-2 | Cl7 | CsHg2Cl5 | +2.5 |
| F1-2 | Cl8 | CsHg2Cl5 | -113.6 |
| F1-2 | Cl9 | CsHg2Cl5 | -101.3 |
| F1-2 | Cl10 | CsHg2Cl5 | -157.3 |
| F1-2 | Cl11 | CsHg2Cl5 | -139.6 |
| F1-2 | Cl12 | CsHg2Cl5 | +26.3 |
| F1-2 | Cl13 | CsHg2Cl5 | -34.2 |
| F1-2 | Cl14 | CsHg2Cl5 | -59.8 |
| F1-2 | Cl15 | CsHg2Cl5 | -113.4 |
| F1-2 | Cl16 | CsHg2Cl5 | -3.7 |
| F1-2 | Cl17 | CsHg2Cl5 | -43.5 |
| F1-2 | Cl18 | CsHg2Cl5 | +63.1 |
| F1-2 | Cl19 | CsHg2Cl5 | +34.6 |
| F1-2 | Cl20 | CsHg2Cl5 | -73.5 |
| F1-2 | Cl21 | CsHg2Cl5 | +27.5 |
| F1-2 | Cl22 | CsHg2Cl5 | -50.7 |
| F1-2 | Cl23 | CsHg2Cl5 | -12.7 |
| F1-2 | Cl24 | CsHg2Cl5 | -51.6 |
| F1-2 | Cl25 | CsHg2Cl5 | -68.3 |
| F1-2 | Cl26 | CsHg2Cl5 | -33.2 |
| F1-2 | Cl27 | CsHg2Cl5 | -115.3 |
| CsHg2Cl5 | Cl1 | CsHg2Cl5 | +25.2 ± 0.1 |
| CsHg2Cl5 | Cl2 | CsHg2Cl5 | -23.1 ± 1.2 |
| CsHg2Cl5 | Cl3 | CsHg2Cl5 | -26.4 ± 0.3 |
| CsHg2Cl5 | Cl4 | CsHg2Cl5 | -25.8 ± 0.4 |
| CsHg2Cl5 | Cl5 | CsHg2Cl5 | +50.2 ± 0.7 |
| KHgCl3 | Cl1 | CsHg2Cl5 | +124.1 ± 1.4 |
| KHgCl3 | Cl2 | CsHg2Cl5 | +21.2 ± 1.4 |
| KHgCl3 | Cl3 | CsHg2Cl5 | -75.6 ± 1.5 |
| CsAuCl4 | Cl1 | CsHg2Cl5 | +42.9 ± 1.8 |
| CsAuCl4 | Cl2 | CsHg2Cl5 | +63.8 ± 1.6 |
| KAuCl4 | Cl1 | CsHg2Cl5 | +51.0 ± 2.6 |
| KAuCl4 | Cl2 | CsHg2Cl5 | +69.1 ± 1.0 |
| KAuCl4 | Cl3 | CsHg2Cl5 | +49.0 ± 3.3 |
| KAuCl4 | Cl4 | CsHg2Cl5 | +11.8 ± 1.5 |
| F1-1 | K1 | KHgCl3 | +8.1 ± 4.1 |
| F1-1 | K2 | KHgCl3 | +19.7 ± 3.2 |
| F1-1 | K3 | KHgCl3 | +3.9 ± 3.9 |
| F1-1 | K4 | KHgCl3 | -4.1 ± 13.0 |
| F1-2 | K1 | KHgCl3 | +2.3 |
| F1-2 | K2 | KHgCl3 | +17.3 |
| F1-2 | K3 | KHgCl3 | -0.4 |
| F1-2 | K4 | KHgCl3 | -17.2 |
| KAuCl4 | K1 | KHgCl3 | +1.9 ± 0.2 |
| F1-1 | Cs1 | CsHg2Cl5 | +30.7 ± 61.3 |
| F1-1 | Cs2 | CsHg2Cl5 | +45.6 ± 78.9 |
| F1-1 | Cs3 | CsHg2Cl5 | +152.1 ± 110.3 |
| F1-2 | Cs1 | CsHg2Cl5 | +46.9 |
| F1-2 | Cs2 | CsHg2Cl5 | -37.6 |
| F1-2 | Cs3 | CsHg2Cl5 | -30.9 |
| CsAuCl4 | Cs1 | CsHg2Cl5 | +25.7 ± 0.9 |
| F1-1 | Au1 | CsAuCl4 | -1533.5 ± 241.2 |
| F1-1 | Au2 | CsAuCl4 | -1524.3 ± 152.2 |
| F1-2 | Au1 | CsAuCl4 | -1691.9 |
| F1-2 | Au2 | CsAuCl4 | -1778.2 |
| KAuCl4 | Au1 | CsAuCl4 | -79.3 ± 4.9 |
| KAuCl4 | Au2 | CsAuCl4 | -0.2 ± 5.8 |
| F1-1 | Hg1 | CsHg2Cl5 | -121.0 ± 47.7 |
| F1-1 | Hg2 | CsHg2Cl5 | +134.9 ± 13.2 |
| F1-1 | Hg3 | CsHg2Cl5 | -37.7 ± 1.5 |
| F1-1 | Hg4 | CsHg2Cl5 | -72.6 ± 2.7 |
| F1-1 | Hg5 | CsHg2Cl5 | -116.1 ± 122.7 |
| F1-1 | Hg6 | CsHg2Cl5 | -144.2 ± 55.1 |
| F1-1 | Hg7 | CsHg2Cl5 | +154.7 ± 9.4 |
| F1-1 | Hg8 | CsHg2Cl5 | +128.3 ± 14.3 |
| F1-1 | Hg9 | CsHg2Cl5 | +109.8 ± 1.8 |
| F1-2 | Hg1 | CsHg2Cl5 | -64.6 |
| F1-2 | Hg2 | CsHg2Cl5 | +110.6 |
| F1-2 | Hg3 | CsHg2Cl5 | -56.0 |
| F1-2 | Hg4 | CsHg2Cl5 | -63.3 |
| F1-2 | Hg5 | CsHg2Cl5 | -233.9 |
| F1-2 | Hg6 | CsHg2Cl5 | -105.8 |
| F1-2 | Hg7 | CsHg2Cl5 | +116.3 |
| F1-2 | Hg8 | CsHg2Cl5 | +154.6 |
| F1-2 | Hg9 | CsHg2Cl5 | +146.8 |
| CsHg2Cl5 | Hg1 | CsHg2Cl5 | -124.9 ± 0.1 |
| CsHg2Cl5 | Hg2 | CsHg2Cl5 | +124.9 ± 0.1 |
| KHgCl3 | Hg1 | CsHg2Cl5 | +99.3 ± 1.8 |

### Pictures

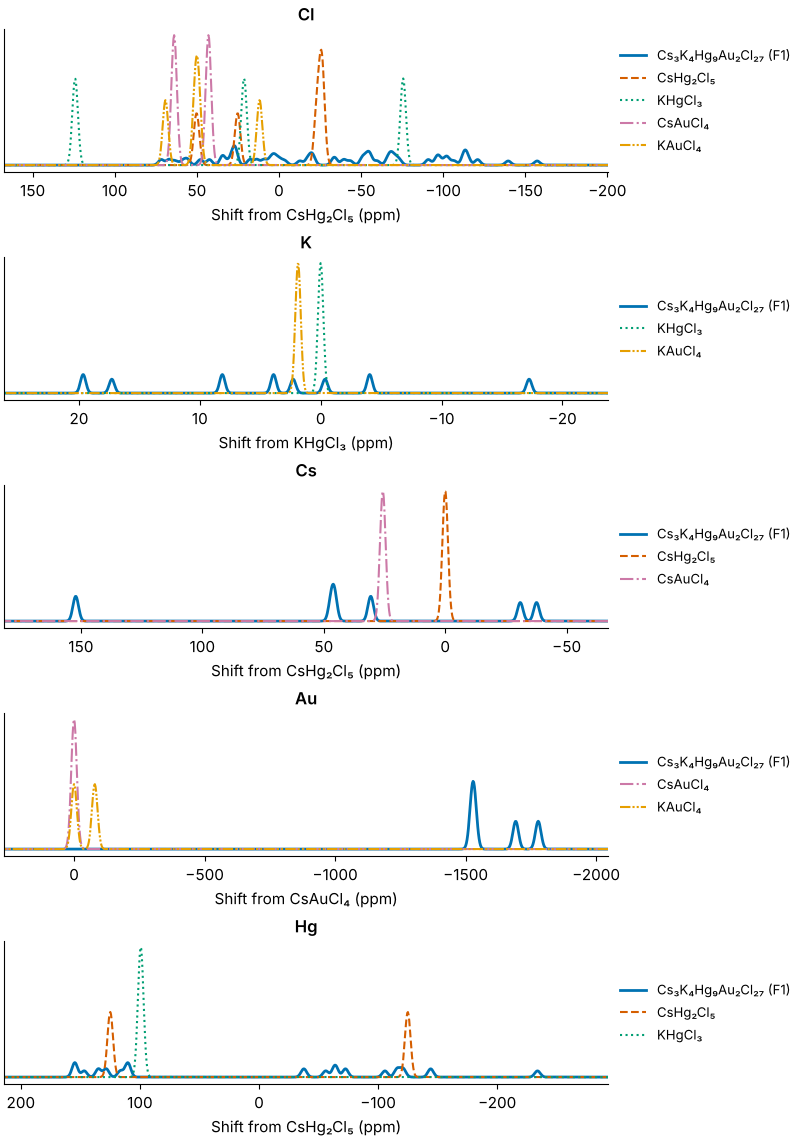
The isotropic NMR lines of Cs3K4Hg9Au2Cl27 (F1) and of its competing phases, as fast spinning would leave them, in r²SCAN-L. Areas follow the numbers of atoms. The widths are only for drawing, and quadrupolar shifts and broadening are left out.

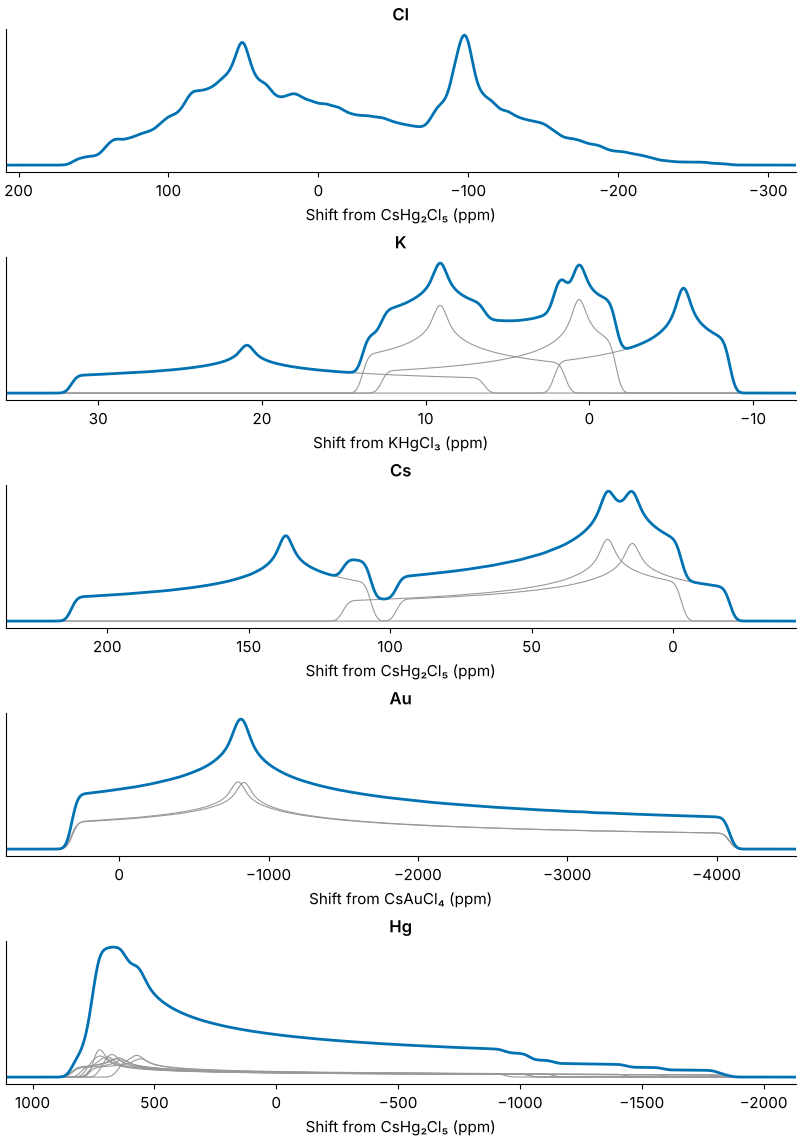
The lines of a powder of Cs3K4Hg9Au2Cl27 (F1-1) at rest, from the shieldings' anisotropy alone. Thick lines are the sums, and thin ones single sites. Quadrupolar and dipolar broadening are left out.

### Wall times

Each is the whole time from the start to the converged result. Like runs can differ several times over from one machine to another.

```
VASP, r²SCAN-L, NMR shieldings, Cs3K4Hg9Au2Cl27 (F1-1), 45 atoms, 600 eV, 4 k-points: 371.0 min on 60 virtual CPU cores (Intel(R) Xeon(R) Processor)
VASP, r²SCAN-L, NMR shieldings, Cs3K4Hg9Au2Cl27 (F1-1), 45 atoms, 600 eV, 1 k-points: 213.7 min on 60 virtual CPU cores (AMD EPYC)
VASP, r²SCAN-L, NMR shieldings, Cs3K4Hg9Au2Cl27 (F1-2), 45 atoms, 600 eV, 1 k-points: 66.3 min on 60 virtual CPU cores (Intel(R) Xeon(R) Processor)
VASP, r²SCAN-L, NMR shieldings, CsHg2Cl5, 16 atoms, 600 eV, 60 k-points: 19.8 min on 60 virtual CPU cores (AMD EPYC)
VASP, r²SCAN-L, NMR shieldings, CsHg2Cl5, 16 atoms, 600 eV, 36 k-points: 49.7 min on 16 virtual CPU cores (AMD EPYC)
VASP, r²SCAN-L, NMR shieldings, KHgCl3, 20 atoms, 600 eV, 96 k-points: 113.6 min on 60 virtual CPU cores (Intel(R) Xeon(R) Processor)
VASP, r²SCAN-L, NMR shieldings, KHgCl3, 20 atoms, 600 eV, 36 k-points: 38.3 min on 16 virtual CPU cores (Intel(R) Xeon(R) Processor)
VASP, r²SCAN-L, NMR shieldings, CsAuCl4, 12 atoms, 600 eV, 144 k-points: 121.9 min on 60 virtual CPU cores (AMD EPYC)
VASP, r²SCAN-L, NMR shieldings, CsAuCl4, 12 atoms, 600 eV, 60 k-points: 23.9 min on 16 virtual CPU cores (AMD EPYC)
VASP, r²SCAN-L, NMR shieldings, KAuCl4, 24 atoms, 600 eV, 24 k-points: 114.3 min on 60 virtual CPU cores (Intel(R) Xeon(R) Processor)
VASP, r²SCAN-L, NMR shieldings, KAuCl4, 24 atoms, 600 eV, 12 k-points: 53.5 min on 16 virtual CPU cores (Intel(R) Xeon(R) Processor)
```

## Core-level photoemission of Cs3K4Hg9Au2Cl27, polymorph F1

A core electron's binding energy is the cost of taking it out, and has two parts. The first is the depth of its level in the ground state, which follows the electrostatic potential at the atom. The second is the energy that the other electrons gain as they screen the hole. The second's change between crystals can outweigh the first's, so both are calculated. What the hole adds to the depth is E(hole) − E(ground) + the level in that supercell + the images' correction, or in a metal less the Fermi level in place of that correction. Softer PAW files move the zero of all levels, so a supercell's level differs from that in the crystal's own cell.

The depths come from the crystal's own cell, in r²SCAN at a cutoff of 500 eV, on the structure that r²SCAN+rVV10 relaxed. They are repeated in LAK, a meta-GGA of another design, for an error bar. A level includes exchange and correlation, and feels the potential over its own shell, so its shifts differ from shell to shell, and from those of the electrostatic potential at the core. The holes are made one at a time in supercells, in the same functional at 450 eV with the atoms held, and with softer PAW files for the atoms that only screen. They are made on sites that are picked to differ in depth and in neighbours, and each other site takes the screening of the one that is most like it in both.

Every energy with a hole holds a constant of that atom's PAW file, so the sums below aren't binding energies, and only their differences between crystals or sites have meaning. Each crystal's energies are counted from its own valence top, or from its Fermi level if it has no gap. A spectrometer counts from the Fermi level, whose place in a gap depends on the sample, so a measurement would shift all of one insulator's lines together, and their spacings are the safer test. Spin–orbit partners, multiplets and satellites aren't calculated.

Orderings of polymorph F1: F1-1, P1, 45 atoms, standing for orderings with 51% of the polymorph's weight at 300 K; F1-2, P1, 45 atoms, standing for orderings with 38% of the polymorph's weight at 300 K. Taken as metals: Au.

For reference, CsHg2Cl5, KHgCl3, CsAuCl4, KAuCl4 and Au are relaxed in the same way and put through the same calculation. They made up the lowest mixture of competing phases at 0 K in the learned potential of the structure search. DFT may favour another mixture, so a sample that split could hold other phases, with other spectra.

### Cs3K4Hg9Au2Cl27, polymorph F1, ordering F1-1

Within 0.02 Å its space group is P1, and its cell of 45 atoms has these vectors in Å, which fix x, y and z: a₁ = (9.2098, -0.0250, 0.0514); a₂ = (-0.3194, 9.3211, -0.0048); a₃ = (-2.0331, -3.1685, 15.0963). Each atom's number in VASP's tables for this cell (a supercell has its own), its site and its fractional coordinates are:

(This output is printed above, under “Field gradients at the nuclei of Cs3K4Hg9Au2Cl27, polymorph F1”.)

(This table is printed above, under “NMR shieldings of Cs3K4Hg9Au2Cl27, polymorph F1”.)

The ground state in r²SCAN, on a 3×3×2 mesh, where the highest filled level is at 0.2490 and the lowest empty one at 2.9954 eV. Its core levels, by atom, are:

```
       N       E                     dE             d eps       ncg     rms          rms(c)
DAV:   9    -0.874865632633E+03   -0.77394E-05   -0.52776E-05  6140   0.348E-02
   1 F= -.87486563E+03 E0= -.87486563E+03  d E =-.126026E-36

the core state eigenenergies are
   1-  1s  -2775.7929  2s   -253.8140  2p   -192.7047
   2-  1s  -2775.9313  2s   -253.9539  2p   -192.8446
   3-  1s  -2776.5360  2s   -254.4987  2p   -193.3944
   4-  1s  -2776.4802  2s   -254.4813  2p   -193.3737
   5-  1s  -2776.5138  2s   -254.5104  2p   -193.4032
   6-  1s  -2776.5326  2s   -254.5036  2p   -193.3985
   7-  1s  -2776.4861  2s   -254.5016  2p   -193.3927
   8-  1s  -2776.6634  2s   -254.6631  2p   -193.5556
   9-  1s  -2776.5832  2s   -254.5823  2p   -193.4749
  10-  1s  -2776.5523  2s   -254.5566  2p   -193.4487
  11-  1s  -2776.5151  2s   -254.5239  2p   -193.4156
  12-  1s  -2775.8059  2s   -253.8205  2p   -192.7119
  13-  1s  -2776.4366  2s   -254.4402  2p   -193.3324
  14-  1s  -2776.5100  2s   -254.5149  2p   -193.4070
  15-  1s  -2776.5285  2s   -254.5230  2p   -193.4160
  16-  1s  -2776.5958  2s   -254.5957  2p   -193.4882
  17-  1s  -2776.4531  2s   -254.4643  2p   -193.3558
  18-  1s  -2776.4602  2s   -254.4599  2p   -193.3524
  19-  1s  -2775.7528  2s   -253.7621  2p   -192.6539
  20-  1s  -2776.4672  2s   -254.4291  2p   -193.3249
  21-  1s  -2775.8331  2s   -253.8474  2p   -192.7387
  22-  1s  -2776.3672  2s   -254.3748  2p   -193.2666
  23-  1s  -2776.4416  2s   -254.4490  2p   -193.3408
  24-  1s  -2776.6184  2s   -254.5882  2p   -193.4833
  25-  1s  -2776.6092  2s   -254.6168  2p   -193.5086
  26-  1s  -2776.4522  2s   -254.4604  2p   -193.3522
  27-  1s  -2776.6264  2s   -254.6236  2p   -193.5163
  28-  1s  -3552.8159  2s   -357.3179  2p   -284.2721
  29-  1s  -3552.6889  2s   -357.1974  2p   -284.1509
  30-  1s  -3552.7154  2s   -357.2160  2p   -284.1703
  31-  1s  -3552.7901  2s   -357.2882  2p   -284.2428
  32-  1s -35915.9806  2s  -5656.0658  2p  -5079.7021  3s  -1181.9405  3p   -995.2914
       3d   -721.6579  4s   -222.3078  4p   -162.0363  4d    -73.7391
  33-  1s -35915.9468  2s  -5656.0325  2p  -5079.6687  3s  -1181.9080  3p   -995.2589
       3d   -721.6253  4s   -222.2767  4p   -162.0054  4d    -73.7085
  34-  1s -35915.8518  2s  -5655.9399  2p  -5079.5758  3s  -1181.8204  3p   -995.1713
       3d   -721.5372  4s   -222.1977  4p   -161.9273  4d    -73.6325
  35-  1s -80957.9339  2s -14323.9796  2p -12390.7958  3s  -3397.8809  3p  -2835.5830
       3d  -2236.8314  4s   -746.3350  4p   -560.9059  4d   -338.0153  4f    -90.2589
  36-  1s -80958.0036  2s -14324.0506  2p -12390.8668  3s  -3397.9520  3p  -2835.6541
       3d  -2236.9025  4s   -746.4062  4p   -560.9772  4d   -338.0867  4f    -90.3302
  37-  1s -83358.6854  2s -14813.8173  2p -12781.6710  3s  -3532.4590  3p  -2943.7353
       3d  -2326.3511  4s   -785.5920  4p   -591.5267  4d   -361.0485  4f   -105.3356
  38-  1s -83358.6352  2s -14813.7610  2p -12781.6147  3s  -3532.4048  3p  -2943.6812
       3d  -2326.2964  4s   -785.5400  4p   -591.4747  4d   -360.9964  4f   -105.2839
  39-  1s -83358.5257  2s -14813.6538  2p -12781.5076  3s  -3532.2967  3p  -2943.5731
       3d  -2326.1885  4s   -785.4313  4p   -591.3660  4d   -360.8878  4f   -105.1752
  40-  1s -83358.4459  2s -14813.5660  2p -12781.4198  3s  -3532.2096  3p  -2943.4860
       3d  -2326.1009  4s   -785.3451  4p   -591.2797  4d   -360.8010  4f   -105.0887
  41-  1s -83358.6198  2s -14813.7495  2p -12781.6032  3s  -3532.3916  3p  -2943.6680
       3d  -2326.2836  4s   -785.5252  4p   -591.4600  4d   -360.9817  4f   -105.2689
  42-  1s -83358.6341  2s -14813.7632  2p -12781.6170  3s  -3532.4050  3p  -2943.6813
       3d  -2326.2970  4s   -785.5380  4p   -591.4726  4d   -360.9943  4f   -105.2814
  43-  1s -83358.6049  2s -14813.7311  2p -12781.5848  3s  -3532.3747  3p  -2943.6510
       3d  -2326.2663  4s   -785.5096  4p   -591.4442  4d   -360.9659  4f   -105.2534
  44-  1s -83358.5847  2s -14813.7061  2p -12781.5598  3s  -3532.3506  3p  -2943.6270
       3d  -2326.2419  4s   -785.4868  4p   -591.4214  4d   -360.9429  4f   -105.2307
  45-  1s -83358.6118  2s -14813.7389  2p -12781.5926  3s  -3532.3815  3p  -2943.6579
       3d  -2326.2734  4s   -785.5153  4p   -591.4499  4d   -360.9714  4f   -105.2587
```

The ground state in LAK, on a 3×3×2 mesh, where the highest filled level is at 0.2387 and the lowest empty one at 3.1308 eV. Its core levels, by atom, are:

```
       N       E                     dE             d eps       ncg     rms          rms(c)
DAV:   9     0.701439537476E+03    0.88985E-05   -0.65903E-05  7220   0.298E-02
   1 F= 0.70143954E+03 E0= 0.70143954E+03  d E =-.287930E-39

the core state eigenenergies are
   1-  1s  -2780.5681  2s   -256.4437  2p   -195.1834
   2-  1s  -2780.7147  2s   -256.5926  2p   -195.3321
   3-  1s  -2781.3734  2s   -257.1876  2p   -195.9319
   4-  1s  -2781.3114  2s   -257.1577  2p   -195.8995
   5-  1s  -2781.3531  2s   -257.1935  2p   -195.9357
   6-  1s  -2781.3551  2s   -257.1772  2p   -195.9209
   7-  1s  -2781.3160  2s   -257.1754  2p   -195.9162
   8-  1s  -2781.4942  2s   -257.3387  2p   -196.0806
   9-  1s  -2781.4182  2s   -257.2617  2p   -196.0037
  10-  1s  -2781.3757  2s   -257.2267  2p   -195.9680
  11-  1s  -2781.3519  2s   -257.2044  2p   -195.9457
  12-  1s  -2780.5847  2s   -256.4533  2p   -195.1936
  13-  1s  -2781.2712  2s   -257.1195  2p   -195.8611
  14-  1s  -2781.3307  2s   -257.1824  2p   -195.9238
  15-  1s  -2781.3844  2s   -257.2201  2p   -195.9627
  16-  1s  -2781.4253  2s   -257.2701  2p   -196.0119
  17-  1s  -2781.2757  2s   -257.1305  2p   -195.8716
  18-  1s  -2781.2925  2s   -257.1368  2p   -195.8787
  19-  1s  -2780.5282  2s   -256.3924  2p   -195.1330
  20-  1s  -2781.3072  2s   -257.1190  2p   -195.8635
  21-  1s  -2780.6256  2s   -256.4910  2p   -195.2315
  22-  1s  -2781.1937  2s   -257.0454  2p   -195.7868
  23-  1s  -2781.2714  2s   -257.1219  2p   -195.8634
  24-  1s  -2781.4403  2s   -257.2626  2p   -196.0063
  25-  1s  -2781.4482  2s   -257.2987  2p   -196.0402
  26-  1s  -2781.2873  2s   -257.1398  2p   -195.8811
  27-  1s  -2781.4738  2s   -257.3130  2p   -196.0554
  28-  1s  -3558.8164  2s   -360.2722  2p   -287.2689
  29-  1s  -3558.6793  2s   -360.1418  2p   -287.1379
  30-  1s  -3558.7186  2s   -360.1728  2p   -287.1697
  31-  1s  -3558.7921  2s   -360.2438  2p   -287.2409
  32-  1s -35941.6839  2s  -5670.7021  2p  -5095.5553  3s  -1187.8203  3p  -1001.3859
       3d   -728.5897  4s   -225.3766  4p   -164.9886  4d    -76.2115
  33-  1s -35941.6507  2s  -5670.6694  2p  -5095.5226  3s  -1187.7885  3p  -1001.3542
       3d   -728.5579  4s   -225.3465  4p   -164.9587  4d    -76.1819
  34-  1s -35941.5432  2s  -5670.5652  2p  -5095.4179  3s  -1187.6902  3p  -1001.2558
       3d   -728.4589  4s   -225.2583  4p   -164.8715  4d    -76.0971
  35-  1s -80992.0313  2s -14345.5388  2p -12414.4378  3s  -3407.5442  3p  -2845.7934
       3d  -2248.3659  4s   -750.9395  4p   -565.4511  4d   -342.6030  4f    -94.2038
  36-  1s -80992.1060  2s -14345.6148  2p -12414.5139  3s  -3407.6201  3p  -2845.8693
       3d  -2248.4419  4s   -751.0152  4p   -565.5268  4d   -342.6789  4f    -94.2796
  37-  1s -83393.4084  2s -14835.8068  2p -12805.8494  3s  -3542.3554  3p  -2954.2187
       3d  -2338.1975  4s   -790.2859  4p   -596.1584  4d   -365.7431  4f   -109.4361
  38-  1s -83393.3605  2s -14835.7523  2p -12805.7947  3s  -3542.3051  3p  -2954.1685
       3d  -2338.1463  4s   -790.2411  4p   -596.1136  4d   -365.6981  4f   -109.3923
  39-  1s -83393.2486  2s -14835.6429  2p -12805.6854  3s  -3542.1933  3p  -2954.0566
       3d  -2338.0349  4s   -790.1263  4p   -595.9986  4d   -365.5833  4f   -109.2768
  40-  1s -83393.1660  2s -14835.5517  2p -12805.5943  3s  -3542.1035  3p  -2953.9668
       3d  -2337.9445  4s   -790.0379  4p   -595.9099  4d   -365.4939  4f   -109.1880
  41-  1s -83393.3427  2s -14835.7386  2p -12805.7813  3s  -3542.2879  3p  -2954.1512
       3d  -2338.1297  4s   -790.2193  4p   -596.0916  4d   -365.6763  4f   -109.3695
  42-  1s -83393.3589  2s -14835.7543  2p -12805.7970  3s  -3542.3031  3p  -2954.1664
       3d  -2338.1450  4s   -790.2337  4p   -596.1060  4d   -365.6905  4f   -109.3837
  43-  1s -83393.3355  2s -14835.7279  2p -12805.7703  3s  -3542.2805  3p  -2954.1438
       3d  -2338.1217  4s   -790.2162  4p   -596.0886  4d   -365.6733  4f   -109.3673
  44-  1s -83393.3090  2s -14835.6961  2p -12805.7386  3s  -3542.2500  3p  -2954.1134
       3d  -2338.0909  4s   -790.1874  4p   -596.0596  4d   -365.6440  4f   -109.3385
  45-  1s -83393.3444  2s -14835.7377  2p -12805.7802  3s  -3542.2893  3p  -2954.1526
       3d  -2338.1307  4s   -790.2236  4p   -596.0960  4d   -365.6806  4f   -109.3744
```

A level's depth is the highest filled level less its own energy:

| Site | Shell | Depth in r²SCAN (eV) | Depth in LAK (eV) |
| --- | --- | --- | --- |
| Cl1 | 2p | 192.954 | 195.422 |
| Cl2 | 2p | 193.094 | 195.571 |
| Cl3 | 2p | 193.643 | 196.171 |
| Cl4 | 2p | 193.623 | 196.138 |
| Cl5 | 2p | 193.652 | 196.174 |
| Cl6 | 2p | 193.648 | 196.160 |
| Cl7 | 2p | 193.642 | 196.155 |
| Cl8 | 2p | 193.805 | 196.319 |
| Cl9 | 2p | 193.724 | 196.242 |
| Cl10 | 2p | 193.698 | 196.207 |
| Cl11 | 2p | 193.665 | 196.184 |
| Cl12 | 2p | 192.961 | 195.432 |
| Cl13 | 2p | 193.581 | 196.100 |
| Cl14 | 2p | 193.656 | 196.162 |
| Cl15 | 2p | 193.665 | 196.201 |
| Cl16 | 2p | 193.737 | 196.251 |
| Cl17 | 2p | 193.605 | 196.110 |
| Cl18 | 2p | 193.601 | 196.117 |
| Cl19 | 2p | 192.903 | 195.372 |
| Cl20 | 2p | 193.574 | 196.102 |
| Cl21 | 2p | 192.988 | 195.470 |
| Cl22 | 2p | 193.516 | 196.025 |
| Cl23 | 2p | 193.590 | 196.102 |
| Cl24 | 2p | 193.732 | 196.245 |
| Cl25 | 2p | 193.758 | 196.279 |
| Cl26 | 2p | 193.601 | 196.120 |
| Cl27 | 2p | 193.765 | 196.294 |
| K1 | 2p | 284.521 | 287.508 |
| K2 | 2p | 284.400 | 287.377 |
| K3 | 2p | 284.419 | 287.408 |
| K4 | 2p | 284.492 | 287.480 |
| Cs1 | 3d | 721.907 | 728.828 |
| Cs2 | 3d | 721.874 | 728.797 |
| Cs3 | 3d | 721.786 | 728.698 |
| Au1 | 4f | 90.508 | 94.442 |
| Au2 | 4f | 90.579 | 94.518 |
| Hg1 | 4f | 105.585 | 109.675 |
| Hg2 | 4f | 105.533 | 109.631 |
| Hg3 | 4f | 105.424 | 109.515 |
| Hg4 | 4f | 105.338 | 109.427 |
| Hg5 | 4f | 105.518 | 109.608 |
| Hg6 | 4f | 105.530 | 109.622 |
| Hg7 | 4f | 105.502 | 109.606 |
| Hg8 | 4f | 105.480 | 109.577 |
| Hg9 | 4f | 105.508 | 109.613 |

Its holes are made in a supercell of 90 atoms, in which a hole's images lie at least 12.9 Å away. The electron leaves the cell, whose charge a uniform background cancels.

The charge's images are screened by the electrons' permittivity, which r²SCAN gives, for independent particles and at zero frequency, as:

```
  frequency dependent      REAL DIELECTRIC FUNCTION (independent particle, no local field effects) density-density
     E(ev)        X           Y           Z
  ------------------------------------------------
    0.000000    3.911942    3.461047    3.551711
```

Only the diagonal is shown and used.

With it, Ewald's sum for a point charge in this supercell gives 0.406 eV, which the images have taken off the hole's energy and is added back.

A hole in Cl2's 2p shell, on a 2×2×1 mesh. The settings with the hole are below, and then the last cycles without it and with it.

```
ENCUT = 450
LREAL = Auto
NBANDS = 388
ISMEAR = 0
SIGMA = 0.03
METAGGA = R2SCAN
ICORELEVEL = 2
CLNT = 1
CLN = 2
CLL = 1
CLZ = 1
NELECT = 748.0

       N       E                     dE             d eps       ncg     rms          rms(c)
DAV:   5    -0.172281536740E+04   -0.88241E-03   -0.62756E-03  3405   0.174E-01    0.169E-01
DAV:   6    -0.172281537695E+04   -0.95495E-05   -0.73065E-04  3135   0.578E-02
   1 F= -.17228154E+04 E0= -.17228154E+04  d E =-.106589E-13
the core state eigenenergies are
   1-  1s  -2776.9291  2s   -254.9546  2p   -193.8450

       N       E                     dE             d eps       ncg     rms          rms(c)
DAV:  16    -0.180979414719E+04    0.10290E-03   -0.17223E-04  2190   0.340E-02    0.168E-01
DAV:  17    -0.180979410111E+04    0.46075E-04   -0.12344E-04  2100   0.207E-02
   1 F= -.18097941E+04 E0= -.18097941E+04  d E =-.153222E-23
```

VASP's list of core levels for the supercell without the hole has it at -193.8450 eV. So the hole adds (-1809.794) − (-1722.815) + (-193.845) + 0.406 = -280.417 eV to the level's depth.

A hole in Cl3's 2p shell, on a 2×2×1 mesh. The settings with the hole are below, and then the last cycles without it and with it.

```
ENCUT = 450
LREAL = Auto
NBANDS = 388
ISMEAR = 0
SIGMA = 0.03
METAGGA = R2SCAN
ICORELEVEL = 2
CLNT = 1
CLN = 2
CLL = 1
CLZ = 1
NELECT = 748.0

       N       E                     dE             d eps       ncg     rms          rms(c)
DAV:   5    -0.172280743058E+04   -0.87378E-03   -0.62995E-03  3405   0.175E-01    0.170E-01
DAV:   6    -0.172280743840E+04   -0.78166E-05   -0.73355E-04  3120   0.577E-02
   1 F= -.17228074E+04 E0= -.17228074E+04  d E =-.375051E-12
the core state eigenenergies are
   1-  1s  -2777.5456  2s   -255.5096  2p   -194.4052

       N       E                     dE             d eps       ncg     rms          rms(c)
DAV:  16    -0.180910144162E+04    0.14461E-03   -0.59249E-04  3165   0.805E-02    0.112E-01
DAV:  17    -0.180910136359E+04    0.78025E-04   -0.35516E-04  2550   0.482E-02
   1 F= -.18091014E+04 E0= -.18091014E+04  d E =-.768634E-21
```

VASP's list of core levels for the supercell without the hole has it at -194.4052 eV. So the hole adds (-1809.101) − (-1722.807) + (-194.405) + 0.406 = -280.293 eV to the level's depth.

A hole in Cl7's 2p shell, on a 2×2×1 mesh. The settings with the hole are below, and then the last cycles without it and with it.

```
ENCUT = 450
LREAL = Auto
NBANDS = 388
ISMEAR = 0
SIGMA = 0.03
METAGGA = R2SCAN
ICORELEVEL = 2
CLNT = 1
CLN = 2
CLL = 1
CLZ = 1
NELECT = 748.0

       N       E                     dE             d eps       ncg     rms          rms(c)
DAV:   5    -0.172281009176E+04   -0.88527E-03   -0.63179E-03  3420   0.175E-01    0.169E-01
DAV:   6    -0.172281009983E+04   -0.80715E-05   -0.73613E-04  3165   0.580E-02
   1 F= -.17228101E+04 E0= -.17228101E+04  d E =-.314837E-12
the core state eigenenergies are
   1-  1s  -2777.4825  2s   -255.5017  2p   -194.3925

       N       E                     dE             d eps       ncg     rms          rms(c)
DAV:  17    -0.180911299692E+04    0.14729E-03   -0.40713E-04  2760   0.686E-02    0.655E-02
DAV:  18    -0.180911298101E+04    0.15913E-04   -0.36639E-04  2730   0.382E-02
   1 F= -.18091130E+04 E0= -.18091130E+04  d E =-.930673E-16
```

VASP's list of core levels for the supercell without the hole has it at -194.3925 eV. So the hole adds (-1809.113) − (-1722.810) + (-194.393) + 0.406 = -280.289 eV to the level's depth.

A hole in Cl8's 2p shell, on a 2×2×1 mesh. The settings with the hole are below, and then the last cycles without it and with it.

```
ENCUT = 450
LREAL = Auto
NBANDS = 388
ISMEAR = 0
SIGMA = 0.03
METAGGA = R2SCAN
ICORELEVEL = 2
CLNT = 1
CLN = 2
CLL = 1
CLZ = 1
NELECT = 748.0

       N       E                     dE             d eps       ncg     rms          rms(c)
DAV:   5    -0.172280702106E+04   -0.87427E-03   -0.62606E-03  3435   0.174E-01    0.170E-01
DAV:   6    -0.172280702813E+04   -0.70732E-05   -0.73118E-04  3135   0.576E-02
   1 F= -.17228070E+04 E0= -.17228070E+04  d E =-.204318E-13
the core state eigenenergies are
   1-  1s  -2777.6613  2s   -255.6663  2p   -194.5584

       N       E                     dE             d eps       ncg     rms          rms(c)
DAV:  13    -0.180885377403E+04   -0.39608E-04   -0.18091E-03  3420   0.771E-02    0.384E-01
DAV:  14    -0.180885374179E+04    0.32241E-04   -0.48899E-05  1920   0.128E-02
   1 F= -.18088537E+04 E0= -.18088537E+04  d E =-.746480E-23
```

VASP's list of core levels for the supercell without the hole has it at -194.5584 eV. So the hole adds (-1808.854) − (-1722.807) + (-194.558) + 0.406 = -280.199 eV to the level's depth.

A hole in Cl19's 2p shell, on a 2×2×1 mesh. The settings with the hole are below, and then the last cycles without it and with it.

```
ENCUT = 450
LREAL = Auto
NBANDS = 388
ISMEAR = 0
SIGMA = 0.03
METAGGA = R2SCAN
ICORELEVEL = 2
CLNT = 1
CLN = 2
CLL = 1
CLZ = 1
NELECT = 748.0

       N       E                     dE             d eps       ncg     rms          rms(c)
DAV:   5    -0.172281576609E+04   -0.88129E-03   -0.62810E-03  3420   0.174E-01    0.169E-01
DAV:   6    -0.172281577495E+04   -0.88588E-05   -0.73164E-04  3120   0.578E-02
   1 F= -.17228158E+04 E0= -.17228158E+04  d E =-.126651E-13
the core state eigenenergies are
   1-  1s  -2776.7539  2s   -254.7656  2p   -193.6572

       N       E                     dE             d eps       ncg     rms          rms(c)
DAV:  15    -0.181002944523E+04   -0.11404E-03   -0.19515E-03  3345   0.820E-02    0.121E-01
DAV:  16    -0.181002939915E+04    0.46084E-04   -0.19440E-04  2250   0.376E-02
   1 F= -.18100294E+04 E0= -.18100294E+04  d E =-.272037E-13
```

VASP's list of core levels for the supercell without the hole has it at -193.6572 eV. So the hole adds (-1810.029) − (-1722.816) + (-193.657) + 0.406 = -280.464 eV to the level's depth.

A hole in Cl20's 2p shell, on a 2×2×1 mesh. The settings with the hole are below, and then the last cycles without it and with it.

```
ENCUT = 450
LREAL = Auto
NBANDS = 388
ISMEAR = 0
SIGMA = 0.03
METAGGA = R2SCAN
ICORELEVEL = 2
CLNT = 1
CLN = 2
CLL = 1
CLZ = 1
NELECT = 748.0

       N       E                     dE             d eps       ncg     rms          rms(c)
DAV:   5    -0.172280821648E+04   -0.87360E-03   -0.62783E-03  3450   0.174E-01    0.169E-01
DAV:   6    -0.172280822488E+04   -0.83920E-05   -0.72803E-04  3120   0.576E-02
   1 F= -.17228082E+04 E0= -.17228082E+04  d E =-.113710E-13
the core state eigenenergies are
   1-  1s  -2777.4737  2s   -255.4385  2p   -194.3341

       N       E                     dE             d eps       ncg     rms          rms(c)
DAV:  15    -0.180915512512E+04    0.70099E-04   -0.50157E-03  3330   0.134E-01    0.177E-01
DAV:  16    -0.180915505614E+04    0.68977E-04   -0.43466E-04  2835   0.546E-02
   1 F= -.18091551E+04 E0= -.18091551E+04  d E =-.573989E-20
```

VASP's list of core levels for the supercell without the hole has it at -194.3341 eV. So the hole adds (-1809.155) − (-1722.808) + (-194.334) + 0.406 = -280.275 eV to the level's depth.

A hole in Cl22's 2p shell, on a 2×2×1 mesh. The settings with the hole are below, and then the last cycles without it and with it.

```
ENCUT = 450
LREAL = Auto
NBANDS = 388
ISMEAR = 0
SIGMA = 0.03
METAGGA = R2SCAN
ICORELEVEL = 2
CLNT = 1
CLN = 2
CLL = 1
CLZ = 1
NELECT = 748.0

       N       E                     dE             d eps       ncg     rms          rms(c)
DAV:   5    -0.172280766086E+04   -0.88413E-03   -0.62976E-03  3405   0.174E-01    0.169E-01
DAV:   6    -0.172280766893E+04   -0.80769E-05   -0.73214E-04  3120   0.577E-02
   1 F= -.17228077E+04 E0= -.17228077E+04  d E =-.182093E-13
the core state eigenenergies are
   1-  1s  -2777.3651  2s   -255.3774  2p   -194.2688

       N       E                     dE             d eps       ncg     rms          rms(c)
DAV:  16    -0.180917914879E+04    0.31200E-03   -0.14844E-03  3240   0.140E-01    0.921E-02
DAV:  17    -0.180917910207E+04    0.46722E-04   -0.65028E-04  3135   0.477E-02
   1 F= -.18091791E+04 E0= -.18091791E+04  d E =-.337494E-18
```

VASP's list of core levels for the supercell without the hole has it at -194.2688 eV. So the hole adds (-1809.179) − (-1722.808) + (-194.269) + 0.406 = -280.234 eV to the level's depth.

A hole in Cl25's 2p shell, on a 2×2×1 mesh. The settings with the hole are below, and then the last cycles without it and with it.

```
ENCUT = 450
LREAL = Auto
NBANDS = 388
ISMEAR = 0
SIGMA = 0.03
METAGGA = R2SCAN
ICORELEVEL = 2
CLNT = 1
CLN = 2
CLL = 1
CLZ = 1
NELECT = 748.0

       N       E                     dE             d eps       ncg     rms          rms(c)
DAV:   5    -0.172281101863E+04   -0.89903E-03   -0.67046E-03  3412   0.180E-01    0.184E-01
DAV:   6    -0.172281101496E+04    0.36710E-05   -0.87572E-04  3096   0.635E-02
   1 F= -.17228110E+04 E0= -.17228110E+04  d E =-.682654E-16
the core state eigenenergies are
   1-  1s  -2777.6020  2s   -255.6151  2p   -194.5064

       N       E                     dE             d eps       ncg     rms          rms(c)
DAV:  15    -0.180903154796E+04    0.13695E-03   -0.86405E-04  3000   0.927E-02    0.169E-01
DAV:  16    -0.180903146163E+04    0.86333E-04   -0.36300E-04  2504   0.445E-02
   1 F= -.18090315E+04 E0= -.18090315E+04  d E =-.272222E-17
```

VASP's list of core levels for the supercell without the hole has it at -194.5064 eV. So the hole adds (-1809.031) − (-1722.811) + (-194.506) + 0.406 = -280.320 eV to the level's depth.

A hole in K1's 2p shell, on a 2×2×1 mesh. The settings with the hole are below, and then the last cycles without it and with it.

```
ENCUT = 450
LREAL = Auto
NBANDS = 389
ISMEAR = 0
SIGMA = 0.03
NELECT = 750.0
METAGGA = R2SCAN
ICORELEVEL = 2
CLNT = 2
CLN = 2
CLL = 1
CLZ = 1

       N       E                     dE             d eps       ncg     rms          rms(c)
DAV:   6    -0.172532593105E+04    0.16982E-03   -0.15158E-03  4110   0.916E-02    0.159E-01
DAV:   7    -0.172532590553E+04    0.25519E-04   -0.66367E-04  3105   0.476E-02
   1 F= -.17253259E+04 E0= -.17253259E+04  d E =-.592562E-11
the core state eigenenergies are
  55-  1s  -3553.7393  2s   -358.2464  2p   -285.2001

       N       E                     dE             d eps       ncg     rms          rms(c)
DAV:  15    -0.186305548201E+04    0.42409E-04   -0.10489E-03  3225   0.672E-02    0.803E-02
DAV:  16    -0.186305547701E+04    0.50036E-05   -0.11382E-04  1905   0.252E-02
   1 F= -.18630555E+04 E0= -.18630555E+04  d E =-.183669E-28
```

VASP's list of core levels for the supercell without the hole has it at -285.2001 eV. So the hole adds (-1863.055) − (-1725.326) + (-285.200) + 0.406 = -422.523 eV to the level's depth.

A hole in K2's 2p shell, on a 2×2×1 mesh. The settings with the hole are below, and then the last cycles without it and with it.

```
ENCUT = 450
LREAL = Auto
NBANDS = 389
ISMEAR = 0
SIGMA = 0.03
NELECT = 750.0
METAGGA = R2SCAN
ICORELEVEL = 2
CLNT = 2
CLN = 2
CLL = 1
CLZ = 1

       N       E                     dE             d eps       ncg     rms          rms(c)
DAV:   6    -0.172533407966E+04    0.20904E-03   -0.18357E-03  4168   0.104E-01    0.167E-01
DAV:   7    -0.172533402750E+04    0.52164E-04   -0.70230E-04  2974   0.508E-02
   1 F= -.17253340E+04 E0= -.17253340E+04  d E =-.251371E-29
the core state eigenenergies are
  55-  1s  -3553.6141  2s   -358.1266  2p   -285.0798

       N       E                     dE             d eps       ncg     rms          rms(c)
DAV:  17    -0.186318347099E+04    0.77209E-04   -0.15513E-03  3544   0.824E-02    0.155E-01
DAV:  18    -0.186318344893E+04    0.22061E-04   -0.27075E-04  2240   0.333E-02
   1 F= -.18631834E+04 E0= -.18631834E+04  d E =-.346927E-33
```

VASP's list of core levels for the supercell without the hole has it at -285.0798 eV. So the hole adds (-1863.183) − (-1725.334) + (-285.080) + 0.406 = -422.523 eV to the level's depth.

A hole in Cs1's 3d shell, on a 2×2×1 mesh. The settings with the hole are below, and then the last cycles without it and with it.

```
ENCUT = 450
LREAL = Auto
NBANDS = 388
ISMEAR = 0
SIGMA = 0.03
METAGGA = R2SCAN
ICORELEVEL = 2
CLNT = 3
CLN = 3
CLL = 2
CLZ = 1
NELECT = 748.0

       N       E                     dE             d eps       ncg     rms          rms(c)
DAV:   6    -0.172450223486E+04    0.61424E-06   -0.14778E-03  3656   0.827E-02    0.109E-01
DAV:   7    -0.172450227951E+04   -0.44646E-04   -0.22014E-04  1936   0.292E-02
   1 F= -.17245023E+04 E0= -.17245023E+04  d E =-.156494E-17
the core state eigenenergies are
  63-  1s -35916.9814  2s  -5657.0644  2p  -5080.7010  3s  -1182.9360  3p   -996.2870
       3d   -722.6538  4s   -223.2982  4p   -163.0262  4d    -74.7278

       N       E                     dE             d eps       ncg     rms          rms(c)
DAV:  21    -0.173621368639E+04   -0.60493E-04   -0.12582E-03  3408   0.855E-02    0.595E-01
DAV:  22    -0.173621362470E+04    0.61692E-04   -0.10387E-04  1720   0.196E-02
   1 F= -.17362136E+04 E0= -.17362136E+04  d E =-.469998E-12
```

VASP's list of core levels for the supercell without the hole has it at -722.6538 eV. So the hole adds (-1736.214) − (-1724.502) + (-722.654) + 0.406 = -733.959 eV to the level's depth.

A hole in Cs3's 3d shell, on a 2×2×1 mesh. The settings with the hole are below, and then the last cycles without it and with it.

```
ENCUT = 450
LREAL = Auto
NBANDS = 388
ISMEAR = 0
SIGMA = 0.03
METAGGA = R2SCAN
ICORELEVEL = 2
CLNT = 3
CLN = 3
CLL = 2
CLZ = 1
NELECT = 748.0

       N       E                     dE             d eps       ncg     rms          rms(c)
DAV:   6    -0.172450427842E+04    0.14216E-04   -0.15065E-03  3632   0.847E-02    0.113E-01
DAV:   7    -0.172450431768E+04   -0.39257E-04   -0.21668E-04  1944   0.277E-02
   1 F= -.17245043E+04 E0= -.17245043E+04  d E =-.257357E-12
the core state eigenenergies are
  63-  1s -35916.8515  2s  -5656.9373  2p  -5080.5735  3s  -1182.8146  3p   -996.1655
       3d   -722.5316  4s   -223.1865  4p   -162.9156  4d    -74.6196

       N       E                     dE             d eps       ncg     rms          rms(c)
DAV:  30    -0.173641975892E+04    0.15036E-03   -0.15160E-04  1920   0.209E-02    0.509E-01
DAV:  31    -0.173641970956E+04    0.49358E-04   -0.96190E-05  1688   0.154E-02
   1 F= -.17364197E+04 E0= -.17364197E+04  d E =-.308755E-17
```

VASP's list of core levels for the supercell without the hole has it at -722.5316 eV. So the hole adds (-1736.420) − (-1724.504) + (-722.532) + 0.406 = -734.041 eV to the level's depth.

A hole in Au1's 4f shell, on a 2×2×1 mesh. The settings with the hole are below, and then the last cycles without it and with it.

```
ENCUT = 450
LREAL = Auto
NBANDS = 392
ISMEAR = 0
SIGMA = 0.03
NELECT = 756.0
METAGGA = R2SCAN
ICORELEVEL = 2
CLNT = 4
CLN = 4
CLL = 3
CLZ = 1

       N       E                     dE             d eps       ncg     rms          rms(c)
DAV:   7    -0.172210341919E+04   -0.12235E-03   -0.32002E-04  2320   0.606E-02    0.621E-02
DAV:   8    -0.172210347299E+04   -0.53805E-04   -0.11860E-04  1904   0.596E-02
   1 F= -.17221035E+04 E0= -.17221035E+04  d E =-.329251E-58
the core state eigenenergies are
  69-  1s -80958.9668  2s -14325.0128  2p -12391.8292  3s  -3398.9102  3p  -2836.6122
       3d  -2237.8613  4s   -747.3579  4p   -561.9282  4d   -339.0369  4f    -91.2791

       N       E                     dE             d eps       ncg     rms          rms(c)
DAV:  16    -0.208755273383E+04   -0.24871E-04   -0.12497E-03  3816   0.843E-02    0.204E-01
DAV:  17    -0.208755270991E+04    0.23923E-04   -0.65848E-05  1824   0.302E-02
   1 F= -.20875527E+04 E0= -.20875527E+04  d E =-.158551E-58
```

VASP's list of core levels for the supercell without the hole has it at -91.2791 eV. So the hole adds (-2087.553) − (-1722.103) + (-91.279) + 0.406 = -456.322 eV to the level's depth.

A hole in Au2's 4f shell, on a 2×2×1 mesh. The settings with the hole are below, and then the last cycles without it and with it.

```
ENCUT = 450
LREAL = Auto
NBANDS = 392
ISMEAR = 0
SIGMA = 0.03
NELECT = 756.0
METAGGA = R2SCAN
ICORELEVEL = 2
CLNT = 4
CLN = 4
CLL = 3
CLZ = 1

       N       E                     dE             d eps       ncg     rms          rms(c)
DAV:   7    -0.172210306767E+04   -0.12257E-03   -0.36539E-04  2408   0.562E-02    0.712E-02
DAV:   8    -0.172210311420E+04   -0.46526E-04   -0.84319E-05  1760   0.621E-02
   1 F= -.17221031E+04 E0= -.17221031E+04  d E =-.789281E-60
the core state eigenenergies are
  69-  1s -80959.0385  2s -14325.0857  2p -12391.9021  3s  -3398.9829  3p  -2836.6850
       3d  -2237.9341  4s   -747.4304  4p   -562.0008  4d   -339.1096  4f    -91.3517

       N       E                     dE             d eps       ncg     rms          rms(c)
DAV:  16    -0.208748021387E+04    0.31577E-03   -0.18311E-03  4456   0.131E-01    0.185E-01
DAV:  17    -0.208748028597E+04   -0.72102E-04   -0.89596E-04  2896   0.556E-02
   1 F= -.20874803E+04 E0= -.20874803E+04  d E =-.111286E-40
```

VASP's list of core levels for the supercell without the hole has it at -91.3517 eV. So the hole adds (-2087.480) − (-1722.103) + (-91.352) + 0.406 = -456.322 eV to the level's depth.

A hole in Hg1's 4f shell, on a 2×2×1 mesh. The settings with the hole are below, and then the last cycles without it and with it.

```
ENCUT = 450
LREAL = Auto
NBANDS = 392
ISMEAR = 0
SIGMA = 0.03
NELECT = 756.0
METAGGA = R2SCAN
ICORELEVEL = 2
CLNT = 5
CLN = 4
CLL = 3
CLZ = 1

       N       E                     dE             d eps       ncg     rms          rms(c)
DAV:   6    -0.172279953131E+04    0.49896E-05   -0.11730E-03  3352   0.712E-02    0.940E-02
DAV:   7    -0.172279961051E+04   -0.79202E-04   -0.14558E-04  1832   0.276E-02
   1 F= -.17227996E+04 E0= -.17227996E+04  d E =-.275873E-19
the core state eigenenergies are
  73-  1s -83359.5630  2s -14814.7082  2p -12782.5607  3s  -3533.3675  3p  -2944.6441
       3d  -2327.2579  4s   -786.5259  4p   -592.4633  4d   -361.9875  4f   -106.2772

       N       E                     dE             d eps       ncg     rms          rms(c)
DAV:  18    -0.211863253492E+04   -0.12706E-03   -0.13306E-03  3232   0.697E-02    0.247E-01
DAV:  19    -0.211863251213E+04    0.22788E-04   -0.28994E-05  1760   0.142E-02
   1 F= -.21186325E+04 E0= -.21186325E+04  d E =-.238596E-16
```

VASP's list of core levels for the supercell without the hole has it at -106.2772 eV. So the hole adds (-2118.633) − (-1722.800) + (-106.277) + 0.406 = -501.704 eV to the level's depth.

A hole in Hg3's 4f shell, on a 2×2×1 mesh. The settings with the hole are below, and then the last cycles without it and with it.

```
ENCUT = 450
LREAL = Auto
NBANDS = 392
ISMEAR = 0
SIGMA = 0.03
NELECT = 756.0
METAGGA = R2SCAN
ICORELEVEL = 2
CLNT = 5
CLN = 4
CLL = 3
CLZ = 1

       N       E                     dE             d eps       ncg     rms          rms(c)
DAV:   6    -0.172279733285E+04   -0.10536E-04   -0.12321E-03  3520   0.759E-02    0.923E-02
DAV:   7    -0.172279741097E+04   -0.78123E-04   -0.14051E-04  1824   0.268E-02
   1 F= -.17227974E+04 E0= -.17227974E+04  d E =-.397319E-21
the core state eigenenergies are
  73-  1s -83359.4007  2s -14814.5422  2p -12782.3948  3s  -3533.2029  3p  -2944.4795
       3d  -2327.0930  4s   -786.3632  4p   -592.3006  4d   -361.8247  4f   -106.1147

       N       E                     dE             d eps       ncg     rms          rms(c)
DAV:  17    -0.211880390454E+04    0.29476E-03   -0.20162E-03  3232   0.121E-01    0.247E-01
DAV:  18    -0.211880389889E+04    0.56498E-05   -0.19543E-04  2016   0.289E-02
   1 F= -.21188039E+04 E0= -.21188039E+04  d E =-.127316-103
```

VASP's list of core levels for the supercell without the hole has it at -106.1147 eV. So the hole adds (-2118.804) − (-1722.797) + (-106.115) + 0.406 = -501.715 eV to the level's depth.

A hole in Hg4's 4f shell, on a 2×2×1 mesh. The settings with the hole are below, and then the last cycles without it and with it.

```
ENCUT = 450
LREAL = Auto
NBANDS = 392
ISMEAR = 0
SIGMA = 0.03
NELECT = 756.0
METAGGA = R2SCAN
ICORELEVEL = 2
CLNT = 5
CLN = 4
CLL = 3
CLZ = 1

       N       E                     dE             d eps       ncg     rms          rms(c)
DAV:   6    -0.172279095146E+04    0.84122E-05   -0.11292E-03  3328   0.714E-02    0.891E-02
DAV:   7    -0.172279102965E+04   -0.78195E-04   -0.15258E-04  1856   0.268E-02
   1 F= -.17227910E+04 E0= -.17227910E+04  d E =-.163738-103
the core state eigenenergies are
  73-  1s -83359.3223  2s -14814.4558  2p -12782.3084  3s  -3533.1172  3p  -2944.3938
       3d  -2327.0067  4s   -786.2782  4p   -592.2154  4d   -361.7391  4f   -106.0294

       N       E                     dE             d eps       ncg     rms          rms(c)
DAV:  17    -0.211890394145E+04    0.62542E-03   -0.15861E-03  3288   0.149E-01    0.210E-01
DAV:  18    -0.211890393272E+04    0.87259E-05   -0.65409E-04  3072   0.429E-02
   1 F= -.21189039E+04 E0= -.21189039E+04  d E =-.816235-112
```

VASP's list of core levels for the supercell without the hole has it at -106.0294 eV. So the hole adds (-2118.904) − (-1722.791) + (-106.029) + 0.406 = -501.736 eV to the level's depth.

A hole in Hg8's 4f shell, on a 2×2×1 mesh. The settings with the hole are below, and then the last cycles without it and with it.

```
ENCUT = 450
LREAL = Auto
NBANDS = 392
ISMEAR = 0
SIGMA = 0.03
NELECT = 756.0
METAGGA = R2SCAN
ICORELEVEL = 2
CLNT = 5
CLN = 4
CLL = 3
CLZ = 1

       N       E                     dE             d eps       ncg     rms          rms(c)
DAV:   6    -0.172278954027E+04    0.28311E-05   -0.11200E-03  3376   0.698E-02    0.940E-02
DAV:   7    -0.172278962166E+04   -0.81392E-04   -0.14401E-04  1856   0.275E-02
   1 F= -.17227896E+04 E0= -.17227896E+04  d E =-.593057E-13
the core state eigenenergies are
  73-  1s -83359.4572  2s -14814.5920  2p -12782.4446  3s  -3533.2543  3p  -2944.5310
       3d  -2327.1439  4s   -786.4163  4p   -592.3536  4d   -361.8774  4f   -106.1678

       N       E                     dE             d eps       ncg     rms          rms(c)
DAV:  20    -0.211887690265E+04    0.25941E-03   -0.61307E-04  3120   0.619E-02    0.229E-01
DAV:  21    -0.211887684432E+04    0.58335E-04   -0.64123E-04  2992   0.547E-02
   1 F= -.21188768E+04 E0= -.21188768E+04  d E =-.510430E-13
```

VASP's list of core levels for the supercell without the hole has it at -106.1678 eV. So the hole adds (-2118.877) − (-1722.790) + (-106.168) + 0.406 = -501.849 eV to the level's depth.

A hole in Hg9's 4f shell, on a 2×2×1 mesh. The settings with the hole are below, and then the last cycles without it and with it.

```
ENCUT = 450
LREAL = Auto
NBANDS = 392
ISMEAR = 0
SIGMA = 0.03
NELECT = 756.0
METAGGA = R2SCAN
ICORELEVEL = 2
CLNT = 5
CLN = 4
CLL = 3
CLZ = 1

       N       E                     dE             d eps       ncg     rms          rms(c)
DAV:   6    -0.172279396917E+04   -0.25947E-05   -0.11421E-03  3408   0.692E-02    0.951E-02
DAV:   7    -0.172279404842E+04   -0.79249E-04   -0.14158E-04  1840   0.276E-02
   1 F= -.17227940E+04 E0= -.17227940E+04  d E =-.525079E-12
the core state eigenenergies are
  73-  1s -83359.4836  2s -14814.6241  2p -12782.4766  3s  -3533.2845  3p  -2944.5611
       3d  -2327.1746  4s   -786.4439  4p   -592.3812  4d   -361.9052  4f   -106.1951

       N       E                     dE             d eps       ncg     rms          rms(c)
DAV:  20    -0.211885089276E+04    0.54419E-05   -0.14220E-03  3416   0.943E-02    0.131E-01
DAV:  21    -0.211885093361E+04   -0.40848E-04   -0.44274E-04  2432   0.399E-02
   1 F= -.21188509E+04 E0= -.21188509E+04  d E =-.225343E-13
```

VASP's list of core levels for the supercell without the hole has it at -106.1951 eV. So the hole adds (-2118.851) − (-1722.794) + (-106.195) + 0.406 = -501.846 eV to the level's depth.

| Site | Depth (eV) | Hole taken from | What it adds (eV) | Sum (eV) |
| --- | --- | --- | --- | --- |
| Cl1 | 192.954 | Cl19 | -280.464 | -87.511 |
| Cl2 | 193.094 | Cl2 | -280.417 | -87.324 |
| Cl3 | 193.643 | Cl3 | -280.293 | -86.649 |
| Cl4 | 193.623 | Cl7 | -280.289 | -86.666 |
| Cl5 | 193.652 | Cl25 | -280.320 | -86.668 |
| Cl6 | 193.648 | Cl3 | -280.293 | -86.645 |
| Cl7 | 193.642 | Cl7 | -280.289 | -86.647 |
| Cl8 | 193.805 | Cl8 | -280.199 | -86.394 |
| Cl9 | 193.724 | Cl8 | -280.199 | -86.475 |
| Cl10 | 193.698 | Cl7 | -280.289 | -86.591 |
| Cl11 | 193.665 | Cl8 | -280.199 | -86.534 |
| Cl12 | 192.961 | Cl19 | -280.464 | -87.504 |
| Cl13 | 193.581 | Cl7 | -280.289 | -86.708 |
| Cl14 | 193.656 | Cl7 | -280.289 | -86.633 |
| Cl15 | 193.665 | Cl8 | -280.199 | -86.534 |
| Cl16 | 193.737 | Cl7 | -280.289 | -86.552 |
| Cl17 | 193.605 | Cl22 | -280.234 | -86.629 |
| Cl18 | 193.601 | Cl22 | -280.234 | -86.632 |
| Cl19 | 192.903 | Cl19 | -280.464 | -87.562 |
| Cl20 | 193.574 | Cl20 | -280.275 | -86.701 |
| Cl21 | 192.988 | Cl22 | -280.234 | -87.246 |
| Cl22 | 193.516 | Cl22 | -280.234 | -86.718 |
| Cl23 | 193.590 | Cl22 | -280.234 | -86.644 |
| Cl24 | 193.732 | Cl3 | -280.293 | -86.560 |
| Cl25 | 193.758 | Cl25 | -280.320 | -86.563 |
| Cl26 | 193.601 | Cl7 | -280.289 | -86.688 |
| Cl27 | 193.765 | Cl8 | -280.199 | -86.433 |
| K1 | 284.521 | K1 | -422.523 | -138.002 |
| K2 | 284.400 | K2 | -422.523 | -138.123 |
| K3 | 284.419 | K1 | -422.523 | -138.104 |
| K4 | 284.492 | K1 | -422.523 | -138.031 |
| Cs1 | 721.907 | Cs1 | -733.959 | -12.052 |
| Cs2 | 721.874 | Cs1 | -733.959 | -12.084 |
| Cs3 | 721.786 | Cs3 | -734.041 | -12.254 |
| Au1 | 90.508 | Au1 | -456.322 | -365.814 |
| Au2 | 90.579 | Au2 | -456.322 | -365.743 |
| Hg1 | 105.585 | Hg1 | -501.704 | -396.119 |
| Hg2 | 105.533 | Hg8 | -501.849 | -396.316 |
| Hg3 | 105.424 | Hg3 | -501.715 | -396.291 |
| Hg4 | 105.338 | Hg4 | -501.736 | -396.398 |
| Hg5 | 105.518 | Hg1 | -501.704 | -396.186 |
| Hg6 | 105.530 | Hg1 | -501.704 | -396.173 |
| Hg7 | 105.502 | Hg8 | -501.849 | -396.346 |
| Hg8 | 105.480 | Hg8 | -501.849 | -396.369 |
| Hg9 | 105.508 | Hg9 | -501.846 | -396.338 |

### Cs3K4Hg9Au2Cl27, polymorph F1, ordering F1-2

Within 0.02 Å its space group is P1, and its cell of 45 atoms has these vectors in Å, which fix x, y and z: a₁ = (9.2127, -0.0263, 0.0526); a₂ = (-0.3444, 9.3067, -0.0083); a₃ = (-2.0838, -3.1568, 15.1302). Each atom's number in VASP's tables for this cell (a supercell has its own), its site and its fractional coordinates are:

(This output is printed above, under “Field gradients at the nuclei of Cs3K4Hg9Au2Cl27, polymorph F1”.)

(This table is printed above, under “NMR shieldings of Cs3K4Hg9Au2Cl27, polymorph F1”.)

The ground state in r²SCAN, on a 3×3×2 mesh, where the highest filled level is at 0.2470 and the lowest empty one at 2.9885 eV. Its core levels, by atom, are:

```
       N       E                     dE             d eps       ncg     rms          rms(c)
DAV:   9    -0.874866034269E+03    0.38420E-05   -0.36493E-05  5390   0.436E-02
   1 F= -.87486603E+03 E0= -.87486603E+03  d E =-.210938E-18

the core state eigenenergies are
   1-  1s  -2775.7573  2s   -253.7711  2p   -192.6625
   2-  1s  -2775.9419  2s   -253.9643  2p   -192.8549
   3-  1s  -2776.5270  2s   -254.4899  2p   -193.3856
   4-  1s  -2776.4561  2s   -254.4581  2p   -193.3504
   5-  1s  -2776.4718  2s   -254.4670  2p   -193.3599
   6-  1s  -2776.5971  2s   -254.5645  2p   -193.4598
   7-  1s  -2776.4725  2s   -254.4805  2p   -193.3723
   8-  1s  -2776.5738  2s   -254.5787  2p   -193.4708
   9-  1s  -2776.5460  2s   -254.5496  2p   -193.4418
  10-  1s  -2776.6043  2s   -254.6031  2p   -193.4957
  11-  1s  -2776.6573  2s   -254.6635  2p   -193.5554
  12-  1s  -2775.8212  2s   -253.8430  2p   -192.7337
  13-  1s  -2776.4669  2s   -254.4744  2p   -193.3662
  14-  1s  -2776.6022  2s   -254.6010  2p   -193.4936
  15-  1s  -2776.5627  2s   -254.5565  2p   -193.4495
  16-  1s  -2776.4871  2s   -254.4937  2p   -193.3856
  17-  1s  -2776.4935  2s   -254.5058  2p   -193.3972
  18-  1s  -2776.4647  2s   -254.4644  2p   -193.3570
  19-  1s  -2775.7794  2s   -253.7898  2p   -192.6815
  20-  1s  -2776.4977  2s   -254.4602  2p   -193.3560
  21-  1s  -2775.8344  2s   -253.8475  2p   -192.7389
  22-  1s  -2776.3609  2s   -254.3675  2p   -193.2594
  23-  1s  -2776.4793  2s   -254.4915  2p   -193.3829
  24-  1s  -2776.5213  2s   -254.4932  2p   -193.3881
  25-  1s  -2776.6822  2s   -254.6888  2p   -193.5807
  26-  1s  -2776.4165  2s   -254.4198  2p   -193.3120
  27-  1s  -2776.6417  2s   -254.6388  2p   -193.5315
  28-  1s  -3552.8008  2s   -357.3019  2p   -284.2562
  29-  1s  -3552.6812  2s   -357.1903  2p   -284.1438
  30-  1s  -3552.7600  2s   -357.2606  2p   -284.2149
  31-  1s  -3552.8181  2s   -357.3161  2p   -284.2707
  32-  1s -35915.8267  2s  -5655.9149  2p  -5079.5508  3s  -1181.7956  3p   -995.1465
       3d   -721.5123  4s   -222.1733  4p   -161.9029  4d    -73.6082
  33-  1s -35915.9546  2s  -5656.0401  2p  -5079.6764  3s  -1181.9155  3p   -995.2664
       3d   -721.6328  4s   -222.2838  4p   -162.0124  4d    -73.7154
  34-  1s -35915.9960  2s  -5656.0812  2p  -5079.7175  3s  -1181.9558  3p   -995.3067
       3d   -721.6732  4s   -222.3229  4p   -162.0514  4d    -73.7542
  35-  1s -80957.9779  2s -14324.0249  2p -12390.8411  3s  -3397.9260  3p  -2835.6281
       3d  -2236.8766  4s   -746.3799  4p   -560.9509  4d   -338.0603  4f    -90.3038
  36-  1s -80957.9629  2s -14324.0086  2p -12390.8249  3s  -3397.9099  3p  -2835.6119
       3d  -2236.8603  4s   -746.3637  4p   -560.9346  4d   -338.0440  4f    -90.2875
  37-  1s -83358.6507  2s -14813.7802  2p -12781.6340  3s  -3532.4221  3p  -2943.6985
       3d  -2326.3141  4s   -785.5553  4p   -591.4900  4d   -361.0117  4f   -105.2989
  38-  1s -83358.6033  2s -14813.7285  2p -12781.5822  3s  -3532.3717  3p  -2943.6481
       3d  -2326.2634  4s   -785.5061  4p   -591.4407  4d   -360.9622  4f   -105.2497
  39-  1s -83358.5126  2s -14813.6388  2p -12781.4925  3s  -3532.2818  3p  -2943.5582
       3d  -2326.1735  4s   -785.4165  4p   -591.3512  4d   -360.8728  4f   -105.1603
  40-  1s -83358.5093  2s -14813.6318  2p -12781.4856  3s  -3532.2751  3p  -2943.5515
       3d  -2326.1666  4s   -785.4101  4p   -591.3447  4d   -360.8662  4f   -105.1537
  41-  1s -83358.6092  2s -14813.7387  2p -12781.5924  3s  -3532.3808  3p  -2943.6572
       3d  -2326.2728  4s   -785.5144  4p   -591.4491  4d   -360.9709  4f   -105.2581
  42-  1s -83358.6728  2s -14813.8038  2p -12781.6576  3s  -3532.4455  3p  -2943.7219
       3d  -2326.3376  4s   -785.5785  4p   -591.5132  4d   -361.0350  4f   -105.3221
  43-  1s -83358.5952  2s -14813.7214  2p -12781.5751  3s  -3532.3643  3p  -2943.6407
       3d  -2326.2560  4s   -785.4984  4p   -591.4329  4d   -360.9545  4f   -105.2419
  44-  1s -83358.6409  2s -14813.7632  2p -12781.6169  3s  -3532.4078  3p  -2943.6842
       3d  -2326.2991  4s   -785.5441  4p   -591.4788  4d   -361.0003  4f   -105.2880
  45-  1s -83358.6100  2s -14813.7368  2p -12781.5904  3s  -3532.3799  3p  -2943.6563
       3d  -2326.2717  4s   -785.5143  4p   -591.4490  4d   -360.9706  4f   -105.2580
```

The ground state in LAK, on a 3×3×2 mesh, where the highest filled level is at 0.2375 and the lowest empty one at 3.1228 eV. Its core levels, by atom, are:

```
       N       E                     dE             d eps       ncg     rms          rms(c)
DAV:   9     0.701440975483E+03    0.84621E-05   -0.46921E-05  6180   0.334E-02
   1 F= 0.70144098E+03 E0= 0.70144098E+03  d E =-.216421E-17

the core state eigenenergies are
   1-  1s  -2780.5373  2s   -256.4046  2p   -195.1450
   2-  1s  -2780.7255  2s   -256.6035  2p   -195.3430
   3-  1s  -2781.3638  2s   -257.1777  2p   -195.9220
   4-  1s  -2781.2870  2s   -257.1335  2p   -195.8753
   5-  1s  -2781.3100  2s   -257.1494  2p   -195.8917
   6-  1s  -2781.4214  2s   -257.2412  2p   -195.9851
   7-  1s  -2781.3001  2s   -257.1517  2p   -195.8931
   8-  1s  -2781.4019  2s   -257.2515  2p   -195.9930
   9-  1s  -2781.3696  2s   -257.2198  2p   -195.9612
  10-  1s  -2781.4400  2s   -257.2829  2p   -196.0250
  11-  1s  -2781.4969  2s   -257.3474  2p   -196.0888
  12-  1s  -2780.5934  2s   -256.4706  2p   -195.2102
  13-  1s  -2781.3038  2s   -257.1558  2p   -195.8971
  14-  1s  -2781.4337  2s   -257.2772  2p   -196.0192
  15-  1s  -2781.4192  2s   -257.2544  2p   -195.9971
  16-  1s  -2781.3055  2s   -257.1588  2p   -195.9000
  17-  1s  -2781.3164  2s   -257.1726  2p   -195.9136
  18-  1s  -2781.2957  2s   -257.1410  2p   -195.8829
  19-  1s  -2780.5562  2s   -256.4217  2p   -195.1622
  20-  1s  -2781.3345  2s   -257.1484  2p   -195.8927
  21-  1s  -2780.6265  2s   -256.4909  2p   -195.2315
  22-  1s  -2781.1872  2s   -257.0378  2p   -195.7792
  23-  1s  -2781.3114  2s   -257.1677  2p   -195.9087
  24-  1s  -2781.3441  2s   -257.1673  2p   -195.9109
  25-  1s  -2781.5239  2s   -257.3736  2p   -196.1152
  26-  1s  -2781.2491  2s   -257.0973  2p   -195.8389
  27-  1s  -2781.4917  2s   -257.3306  2p   -196.0730
  28-  1s  -3558.8045  2s   -360.2593  2p   -287.2561
  29-  1s  -3558.6730  2s   -360.1361  2p   -287.1321
  30-  1s  -3558.7623  2s   -360.2165  2p   -287.2133
  31-  1s  -3558.8207  2s   -360.2721  2p   -287.2692
  32-  1s -35941.5161  2s  -5670.5382  2p  -5095.3909  3s  -1187.6635  3p  -1001.2291
       3d   -728.4322  4s   -225.2322  4p   -164.8453  4d    -76.0711
  33-  1s -35941.6555  2s  -5670.6741  2p  -5095.5272  3s  -1187.7929  3p  -1001.3586
       3d   -728.5623  4s   -225.3504  4p   -164.9625  4d    -76.1857
  34-  1s -35941.7020  2s  -5670.7202  2p  -5095.5734  3s  -1187.8383  3p  -1001.4039
       3d   -728.6078  4s   -225.3945  4p   -165.0065  4d    -76.2293
  35-  1s -80992.0830  2s -14345.5917  2p -12414.4907  3s  -3407.5964  3p  -2845.8456
       3d  -2248.4183  4s   -750.9907  4p   -565.5023  4d   -342.6543  4f    -94.2548
  36-  1s -80992.0628  2s -14345.5700  2p -12414.4691  3s  -3407.5752  3p  -2845.8244
       3d  -2248.3969  4s   -750.9701  4p   -565.4816  4d   -342.6335  4f    -94.2343
  37-  1s -83393.3733  2s -14835.7692  2p -12805.8118  3s  -3542.3183  3p  -2954.1816
       3d  -2338.1601  4s   -790.2493  4p   -596.1216  4d   -365.7062  4f   -109.3994
  38-  1s -83393.3258  2s -14835.7169  2p -12805.7594  3s  -3542.2690  3p  -2954.1324
       3d  -2338.1103  4s   -790.2041  4p   -596.0764  4d   -365.6609  4f   -109.3549
  39-  1s -83393.2339  2s -14835.6260  2p -12805.6686  3s  -3542.1768  3p  -2954.0401
       3d  -2338.0183  4s   -790.1101  4p   -595.9824  4d   -365.5669  4f   -109.2605
  40-  1s -83393.2322  2s -14835.6205  2p -12805.6631  3s  -3542.1719  3p  -2954.0352
       3d  -2338.0131  4s   -790.1058  4p   -595.9779  4d   -365.5621  4f   -109.2560
  41-  1s -83393.3305  2s -14835.7263  2p -12805.7689  3s  -3542.2757  3p  -2954.1390
       3d  -2338.1175  4s   -790.2072  4p   -596.0796  4d   -365.6642  4f   -109.3575
  42-  1s -83393.3971  2s -14835.7946  2p -12805.8372  3s  -3542.3432  3p  -2954.2065
       3d  -2338.1852  4s   -790.2738  4p   -596.1461  4d   -365.7308  4f   -109.4239
  43-  1s -83393.3257  2s -14835.7180  2p -12805.7605  3s  -3542.2700  3p  -2954.1333
       3d  -2338.1113  4s   -790.2047  4p   -596.0771  4d   -365.6616  4f   -109.3555
  44-  1s -83393.3700  2s -14835.7581  2p -12805.8005  3s  -3542.3120  3p  -2954.1754
       3d  -2338.1529  4s   -790.2493  4p   -596.1216  4d   -365.7059  4f   -109.4004
  45-  1s -83393.3435  2s -14835.7365  2p -12805.7790  3s  -3542.2886  3p  -2954.1520
       3d  -2338.1300  4s   -790.2236  4p   -596.0960  4d   -365.6806  4f   -109.3746
```

A level's depth is the highest filled level less its own energy:

| Site | Shell | Depth in r²SCAN (eV) | Depth in LAK (eV) |
| --- | --- | --- | --- |
| Cl1 | 2p | 192.910 | 195.383 |
| Cl2 | 2p | 193.102 | 195.581 |
| Cl3 | 2p | 193.633 | 196.160 |
| Cl4 | 2p | 193.597 | 196.113 |
| Cl5 | 2p | 193.607 | 196.129 |
| Cl6 | 2p | 193.707 | 196.223 |
| Cl7 | 2p | 193.619 | 196.131 |
| Cl8 | 2p | 193.718 | 196.231 |
| Cl9 | 2p | 193.689 | 196.199 |
| Cl10 | 2p | 193.743 | 196.263 |
| Cl11 | 2p | 193.802 | 196.326 |
| Cl12 | 2p | 192.981 | 195.448 |
| Cl13 | 2p | 193.613 | 196.135 |
| Cl14 | 2p | 193.741 | 196.257 |
| Cl15 | 2p | 193.697 | 196.235 |
| Cl16 | 2p | 193.633 | 196.138 |
| Cl17 | 2p | 193.644 | 196.151 |
| Cl18 | 2p | 193.604 | 196.120 |
| Cl19 | 2p | 192.929 | 195.400 |
| Cl20 | 2p | 193.603 | 196.130 |
| Cl21 | 2p | 192.986 | 195.469 |
| Cl22 | 2p | 193.506 | 196.017 |
| Cl23 | 2p | 193.630 | 196.146 |
| Cl24 | 2p | 193.635 | 196.148 |
| Cl25 | 2p | 193.828 | 196.353 |
| Cl26 | 2p | 193.559 | 196.076 |
| Cl27 | 2p | 193.779 | 196.311 |
| K1 | 2p | 284.503 | 287.494 |
| K2 | 2p | 284.391 | 287.370 |
| K3 | 2p | 284.462 | 287.451 |
| K4 | 2p | 284.518 | 287.507 |
| Cs1 | 3d | 721.759 | 728.670 |
| Cs2 | 3d | 721.880 | 728.800 |
| Cs3 | 3d | 721.920 | 728.845 |
| Au1 | 4f | 90.551 | 94.492 |
| Au2 | 4f | 90.534 | 94.472 |
| Hg1 | 4f | 105.546 | 109.637 |
| Hg2 | 4f | 105.497 | 109.592 |
| Hg3 | 4f | 105.407 | 109.498 |
| Hg4 | 4f | 105.401 | 109.493 |
| Hg5 | 4f | 105.505 | 109.595 |
| Hg6 | 4f | 105.569 | 109.661 |
| Hg7 | 4f | 105.489 | 109.593 |
| Hg8 | 4f | 105.535 | 109.638 |
| Hg9 | 4f | 105.505 | 109.612 |

Its holes are made in a supercell of 90 atoms, in which a hole's images lie at least 12.8 Å away. The electron leaves the cell, whose charge a uniform background cancels.

The charge's images are screened by the electrons' permittivity, which r²SCAN gives, for independent particles and at zero frequency, as:

```
  frequency dependent      REAL DIELECTRIC FUNCTION (independent particle, no local field effects) density-density
     E(ev)        X           Y           Z
  ------------------------------------------------
    0.000000    3.910311    3.460207    3.543625
```

Only the diagonal is shown and used.

With it, Ewald's sum for a point charge in this supercell gives 0.406 eV, which the images have taken off the hole's energy and is added back.

A hole in Cl1's 2p shell, on a 2×2×1 mesh. The settings with the hole are below, and then the last cycles without it and with it.

```
ENCUT = 450
LREAL = Auto
NBANDS = 388
ISMEAR = 0
SIGMA = 0.03
METAGGA = R2SCAN
ICORELEVEL = 2
CLNT = 1
CLN = 2
CLL = 1
CLZ = 1
NELECT = 748.0

       N       E                     dE             d eps       ncg     rms          rms(c)
DAV:   5    -0.172281638390E+04   -0.85471E-03   -0.63495E-03  3435   0.175E-01    0.175E-01
DAV:   6    -0.172281638721E+04   -0.33049E-05   -0.74106E-04  3150   0.582E-02
   1 F= -.17228164E+04 E0= -.17228164E+04  d E =-.115304E-13
the core state eigenenergies are
   1-  1s  -2776.7570  2s   -254.7724  2p   -193.6637

       N       E                     dE             d eps       ncg     rms          rms(c)
DAV:  15    -0.180999144834E+04   -0.14050E-03   -0.24980E-03  3345   0.828E-02    0.140E-01
DAV:  16    -0.180999137922E+04    0.69114E-04   -0.16910E-04  2040   0.342E-02
   1 F= -.18099914E+04 E0= -.18099914E+04  d E =-.132740E-13
```

VASP's list of core levels for the supercell without the hole has it at -193.6637 eV. So the hole adds (-1809.991) − (-1722.816) + (-193.664) + 0.406 = -280.432 eV to the level's depth.

A hole in Cl2's 2p shell, on a 2×2×1 mesh. The settings with the hole are below, and then the last cycles without it and with it.

```
ENCUT = 450
LREAL = Auto
NBANDS = 388
ISMEAR = 0
SIGMA = 0.03
METAGGA = R2SCAN
ICORELEVEL = 2
CLNT = 1
CLN = 2
CLL = 1
CLZ = 1
NELECT = 748.0

       N       E                     dE             d eps       ncg     rms          rms(c)
DAV:   5    -0.172281608232E+04   -0.85339E-03   -0.63543E-03  3435   0.175E-01    0.175E-01
DAV:   6    -0.172281608641E+04   -0.40849E-05   -0.74599E-04  3165   0.583E-02
   1 F= -.17228161E+04 E0= -.17228161E+04  d E =-.153498E-13
the core state eigenenergies are
   1-  1s  -2776.9394  2s   -254.9646  2p   -193.8550

       N       E                     dE             d eps       ncg     rms          rms(c)
DAV:  16    -0.180978422072E+04    0.12735E-03   -0.21461E-04  2325   0.367E-02    0.183E-01
DAV:  17    -0.180978417424E+04    0.46477E-04   -0.13246E-04  2115   0.189E-02
   1 F= -.18097842E+04 E0= -.18097842E+04  d E =-.152184E-22
```

VASP's list of core levels for the supercell without the hole has it at -193.8550 eV. So the hole adds (-1809.784) − (-1722.816) + (-193.855) + 0.406 = -280.417 eV to the level's depth.

A hole in Cl3's 2p shell, on a 2×2×1 mesh. The settings with the hole are below, and then the last cycles without it and with it.

```
ENCUT = 450
LREAL = Auto
NBANDS = 388
ISMEAR = 0
SIGMA = 0.03
METAGGA = R2SCAN
ICORELEVEL = 2
CLNT = 1
CLN = 2
CLL = 1
CLZ = 1
NELECT = 748.0

       N       E                     dE             d eps       ncg     rms          rms(c)
DAV:   5    -0.172280853922E+04   -0.84175E-03   -0.63534E-03  3435   0.175E-01    0.175E-01
DAV:   6    -0.172280854295E+04   -0.37275E-05   -0.75064E-04  3195   0.582E-02
   1 F= -.17228085E+04 E0= -.17228085E+04  d E =-.817328E-14
the core state eigenenergies are
   1-  1s  -2777.5322  2s   -255.4983  2p   -194.3937

       N       E                     dE             d eps       ncg     rms          rms(c)
DAV:  17    -0.180910465738E+04    0.13175E-03   -0.39949E-04  2775   0.688E-02    0.714E-02
DAV:  18    -0.180910461375E+04    0.43630E-04   -0.28116E-04  2235   0.462E-02
   1 F= -.18091046E+04 E0= -.18091046E+04  d E =-.739435E-18
```

VASP's list of core levels for the supercell without the hole has it at -194.3937 eV. So the hole adds (-1809.105) − (-1722.809) + (-194.394) + 0.406 = -280.283 eV to the level's depth.

A hole in Cl12's 2p shell, on a 2×2×1 mesh. The settings with the hole are below, and then the last cycles without it and with it.

```
ENCUT = 450
LREAL = Auto
NBANDS = 388
ISMEAR = 0
SIGMA = 0.03
METAGGA = R2SCAN
ICORELEVEL = 2
CLNT = 1
CLN = 2
CLL = 1
CLZ = 1
NELECT = 748.0

       N       E                     dE             d eps       ncg     rms          rms(c)
DAV:   5    -0.172281635908E+04   -0.85544E-03   -0.63496E-03  3450   0.175E-01    0.175E-01
DAV:   6    -0.172281636242E+04   -0.33427E-05   -0.73702E-04  3165   0.581E-02
   1 F= -.17228164E+04 E0= -.17228164E+04  d E =-.399423E-14
the core state eigenenergies are
   1-  1s  -2776.8191  2s   -254.8432  2p   -193.7337

       N       E                     dE             d eps       ncg     rms          rms(c)
DAV:  15    -0.180991474831E+04   -0.16017E-03   -0.27924E-03  3345   0.838E-02    0.136E-01
DAV:  16    -0.180991467535E+04    0.72955E-04   -0.16810E-04  2010   0.325E-02
   1 F= -.18099147E+04 E0= -.18099147E+04  d E =-.245853E-12
```

VASP's list of core levels for the supercell without the hole has it at -193.7337 eV. So the hole adds (-1809.915) − (-1722.816) + (-193.734) + 0.406 = -280.426 eV to the level's depth.

A hole in Cl20's 2p shell, on a 2×2×1 mesh. The settings with the hole are below, and then the last cycles without it and with it.

```
ENCUT = 450
LREAL = Auto
NBANDS = 388
ISMEAR = 0
SIGMA = 0.03
METAGGA = R2SCAN
ICORELEVEL = 2
CLNT = 1
CLN = 2
CLL = 1
CLZ = 1
NELECT = 748.0

       N       E                     dE             d eps       ncg     rms          rms(c)
DAV:   5    -0.172280785495E+04   -0.84353E-03   -0.63671E-03  3435   0.175E-01    0.175E-01
DAV:   6    -0.172280785834E+04   -0.33889E-05   -0.74697E-04  3180   0.581E-02
   1 F= -.17228079E+04 E0= -.17228079E+04  d E =-.113404E-13
the core state eigenenergies are
   1-  1s  -2777.5071  2s   -255.4708  2p   -194.3664

       N       E                     dE             d eps       ncg     rms          rms(c)
DAV:  16    -0.180913236612E+04    0.23512E-03   -0.67317E-04  3030   0.971E-02    0.862E-02
DAV:  17    -0.180913229243E+04    0.73692E-04   -0.50106E-04  2865   0.527E-02
   1 F= -.18091323E+04 E0= -.18091323E+04  d E =-.273041E-18
```

VASP's list of core levels for the supercell without the hole has it at -194.3664 eV. So the hole adds (-1809.132) − (-1722.808) + (-194.366) + 0.406 = -280.284 eV to the level's depth.

A hole in Cl22's 2p shell, on a 2×2×1 mesh. The settings with the hole are below, and then the last cycles without it and with it.

```
ENCUT = 450
LREAL = Auto
NBANDS = 388
ISMEAR = 0
SIGMA = 0.03
METAGGA = R2SCAN
ICORELEVEL = 2
CLNT = 1
CLN = 2
CLL = 1
CLZ = 1
NELECT = 748.0

       N       E                     dE             d eps       ncg     rms          rms(c)
DAV:   5    -0.172280857889E+04   -0.83914E-03   -0.64087E-03  3450   0.176E-01    0.177E-01
DAV:   6    -0.172280858195E+04   -0.30600E-05   -0.76058E-04  3195   0.587E-02
   1 F= -.17228086E+04 E0= -.17228086E+04  d E =-.202050E-13
the core state eigenenergies are
   1-  1s  -2777.3568  2s   -255.3680  2p   -194.2595

       N       E                     dE             d eps       ncg     rms          rms(c)
DAV:  14    -0.180919915654E+04    0.14178E-03   -0.12548E-03  3345   0.624E-02    0.234E-01
DAV:  15    -0.180919907235E+04    0.84186E-04   -0.11543E-04  2040   0.431E-02
   1 F= -.18091991E+04 E0= -.18091991E+04  d E =-.794352E-15
```

VASP's list of core levels for the supercell without the hole has it at -194.2595 eV. So the hole adds (-1809.199) − (-1722.809) + (-194.260) + 0.406 = -280.244 eV to the level's depth.

A hole in Cl23's 2p shell, on a 2×2×1 mesh. The settings with the hole are below, and then the last cycles without it and with it.

```
ENCUT = 450
LREAL = Auto
NBANDS = 388
ISMEAR = 0
SIGMA = 0.03
METAGGA = R2SCAN
ICORELEVEL = 2
CLNT = 1
CLN = 2
CLL = 1
CLZ = 1
NELECT = 748.0

       N       E                     dE             d eps       ncg     rms          rms(c)
DAV:   5    -0.172281006904E+04   -0.83823E-03   -0.63966E-03  3435   0.176E-01    0.176E-01
DAV:   6    -0.172281007259E+04   -0.35523E-05   -0.76234E-04  3180   0.587E-02
   1 F= -.17228101E+04 E0= -.17228101E+04  d E =-.826748E-14
the core state eigenenergies are
   1-  1s  -2777.4740  2s   -255.4894  2p   -194.3806

       N       E                     dE             d eps       ncg     rms          rms(c)
DAV:  17    -0.180914112438E+04    0.12402E-03   -0.48066E-04  2895   0.625E-02    0.674E-02
DAV:  18    -0.180914111104E+04    0.13343E-04   -0.23593E-04  2145   0.313E-02
   1 F= -.18091411E+04 E0= -.18091411E+04  d E =-.489455E-15
```

VASP's list of core levels for the supercell without the hole has it at -194.3806 eV. So the hole adds (-1809.141) − (-1722.810) + (-194.381) + 0.406 = -280.305 eV to the level's depth.

A hole in Cl25's 2p shell, on a 2×2×1 mesh. The settings with the hole are below, and then the last cycles without it and with it.

```
ENCUT = 450
LREAL = Auto
NBANDS = 388
ISMEAR = 0
SIGMA = 0.03
METAGGA = R2SCAN
ICORELEVEL = 2
CLNT = 1
CLN = 2
CLL = 1
CLZ = 1
NELECT = 748.0

       N       E                     dE             d eps       ncg     rms          rms(c)
DAV:   5    -0.172281159562E+04   -0.83903E-03   -0.64383E-03  3435   0.177E-01    0.177E-01
DAV:   6    -0.172281159841E+04   -0.27927E-05   -0.76663E-04  3195   0.590E-02
   1 F= -.17228116E+04 E0= -.17228116E+04  d E =-.134028E-13
the core state eigenenergies are
   1-  1s  -2777.6749  2s   -255.6865  2p   -194.5780

       N       E                     dE             d eps       ncg     rms          rms(c)
DAV:  16    -0.180895218756E+04    0.21022E-03   -0.61648E-04  3150   0.928E-02    0.639E-02
DAV:  17    -0.180895214149E+04    0.46074E-04   -0.42449E-04  2685   0.533E-02
   1 F= -.18089521E+04 E0= -.18089521E+04  d E =-.100179E-12
```

VASP's list of core levels for the supercell without the hole has it at -194.5780 eV. So the hole adds (-1808.952) − (-1722.812) + (-194.578) + 0.406 = -280.312 eV to the level's depth.

A hole in K2's 2p shell, on a 2×2×1 mesh. The settings with the hole are below, and then the last cycles without it and with it.

```
ENCUT = 450
LREAL = Auto
NBANDS = 389
ISMEAR = 0
SIGMA = 0.03
NELECT = 750.0
METAGGA = R2SCAN
ICORELEVEL = 2
CLNT = 2
CLN = 2
CLL = 1
CLZ = 1

       N       E                     dE             d eps       ncg     rms          rms(c)
DAV:   6    -0.172533582724E+04    0.22065E-03   -0.16294E-03  4080   0.951E-02    0.158E-01
DAV:   7    -0.172533578381E+04    0.43426E-04   -0.65686E-04  3000   0.495E-02
   1 F= -.17253358E+04 E0= -.17253358E+04  d E =-.242756E-29
the core state eigenenergies are
  55-  1s  -3553.6049  2s   -358.1184  2p   -285.0714

       N       E                     dE             d eps       ncg     rms          rms(c)
DAV:  15    -0.186318864155E+04    0.20452E-03   -0.10300E-03  3675   0.966E-02    0.105E-01
DAV:  16    -0.186318862341E+04    0.18137E-04   -0.58041E-04  3000   0.470E-02
   1 F= -.18631886E+04 E0= -.18631886E+04  d E =-.217324E-19
```

VASP's list of core levels for the supercell without the hole has it at -285.0714 eV. So the hole adds (-1863.189) − (-1725.336) + (-285.071) + 0.406 = -422.518 eV to the level's depth.

A hole in K4's 2p shell, on a 2×2×1 mesh. The settings with the hole are below, and then the last cycles without it and with it.

```
ENCUT = 450
LREAL = Auto
NBANDS = 389
ISMEAR = 0
SIGMA = 0.03
NELECT = 750.0
METAGGA = R2SCAN
ICORELEVEL = 2
CLNT = 2
CLN = 2
CLL = 1
CLZ = 1

       N       E                     dE             d eps       ncg     rms          rms(c)
DAV:   6    -0.172531983124E+04    0.19349E-03   -0.14107E-03  3975   0.899E-02    0.160E-01
DAV:   7    -0.172531979888E+04    0.32354E-04   -0.69955E-04  3045   0.479E-02
   1 F= -.17253198E+04 E0= -.17253198E+04  d E =-.340833E-28
the core state eigenenergies are
  55-  1s  -3553.7411  2s   -358.2438  2p   -285.1979

       N       E                     dE             d eps       ncg     rms          rms(c)
DAV:  18    -0.186299960244E+04    0.14684E-03   -0.35350E-04  2760   0.381E-02    0.570E-01
DAV:  19    -0.186299956317E+04    0.39267E-04   -0.80112E-05  1740   0.173E-02
   1 F= -.18629996E+04 E0= -.18629996E+04  d E =-.172636E-17
```

VASP's list of core levels for the supercell without the hole has it at -285.1979 eV. So the hole adds (-1863.000) − (-1725.320) + (-285.198) + 0.406 = -422.471 eV to the level's depth.

A hole in Cs1's 3d shell, on a 2×2×1 mesh. The settings with the hole are below, and then the last cycles without it and with it.

```
ENCUT = 450
LREAL = Auto
NBANDS = 388
ISMEAR = 0
SIGMA = 0.03
METAGGA = R2SCAN
ICORELEVEL = 2
CLNT = 3
CLN = 3
CLL = 2
CLZ = 1
NELECT = 748.0

       N       E                     dE             d eps       ncg     rms          rms(c)
DAV:   6    -0.172450489374E+04    0.31852E-04   -0.10013E-03  3330   0.724E-02    0.107E-01
DAV:   7    -0.172450493914E+04   -0.45401E-04   -0.21408E-04  2205   0.273E-02
   1 F= -.17245049E+04 E0= -.17245049E+04  d E =-.170576E-13
the core state eigenenergies are
  63-  1s -35916.8210  2s  -5656.9074  2p  -5080.5435  3s  -1182.7853  3p   -996.1362
       3d   -722.5023  4s   -223.1585  4p   -162.8877  4d    -74.5919

       N       E                     dE             d eps       ncg     rms          rms(c)
DAV:  23    -0.173644717409E+04    0.98624E-04   -0.83545E-04  3090   0.484E-02    0.155E-01
DAV:  24    -0.173644718733E+04   -0.13235E-04   -0.20586E-04  2235   0.234E-02
   1 F= -.17364472E+04 E0= -.17364472E+04  d E =-.185802E-17
```

VASP's list of core levels for the supercell without the hole has it at -722.5023 eV. So the hole adds (-1736.447) − (-1724.505) + (-722.502) + 0.406 = -734.038 eV to the level's depth.

A hole in Cs3's 3d shell, on a 2×2×1 mesh. The settings with the hole are below, and then the last cycles without it and with it.

```
ENCUT = 450
LREAL = Auto
NBANDS = 388
ISMEAR = 0
SIGMA = 0.03
METAGGA = R2SCAN
ICORELEVEL = 2
CLNT = 3
CLN = 3
CLL = 2
CLZ = 1
NELECT = 748.0

       N       E                     dE             d eps       ncg     rms          rms(c)
DAV:   6    -0.172450271085E+04    0.13718E-04   -0.94756E-04  3390   0.697E-02    0.911E-02
DAV:   7    -0.172450276706E+04   -0.56214E-04   -0.16448E-04  2040   0.241E-02
   1 F= -.17245028E+04 E0= -.17245028E+04  d E =-.470288E-12
the core state eigenenergies are
  63-  1s -35916.9934  2s  -5657.0767  2p  -5080.7133  3s  -1182.9487  3p   -996.2997
       3d   -722.6664  4s   -223.3115  4p   -163.0396  4d    -74.7414

       N       E                     dE             d eps       ncg     rms          rms(c)
DAV:  21    -0.173619748643E+04   -0.20435E-03   -0.12537E-03  3480   0.662E-02    0.384E-01
DAV:  22    -0.173619748010E+04    0.63285E-05   -0.74241E-05  1725   0.166E-02
   1 F= -.17361975E+04 E0= -.17361975E+04  d E =-.185252E-13
```

VASP's list of core levels for the supercell without the hole has it at -722.6664 eV. So the hole adds (-1736.197) − (-1724.503) + (-722.666) + 0.406 = -733.955 eV to the level's depth.

A hole in Au1's 4f shell, on a 2×2×1 mesh. The settings with the hole are below, and then the last cycles without it and with it.

```
ENCUT = 450
LREAL = Auto
NBANDS = 392
ISMEAR = 0
SIGMA = 0.03
NELECT = 756.0
METAGGA = R2SCAN
ICORELEVEL = 2
CLNT = 4
CLN = 4
CLL = 3
CLZ = 1

       N       E                     dE             d eps       ncg     rms          rms(c)
DAV:   7    -0.172210354405E+04   -0.11081E-03   -0.15340E-04  2190   0.665E-02    0.374E-02
DAV:   8    -0.172210360885E+04   -0.64804E-04   -0.11126E-04  2070   0.303E-02
   1 F= -.17221036E+04 E0= -.17221036E+04  d E =-.691678E-22
the core state eigenenergies are
  69-  1s -80959.0142  2s -14325.0619  2p -12391.8782  3s  -3398.9597  3p  -2836.6617
       3d  -2237.9108  4s   -747.4079  4p   -561.9784  4d   -339.0873  4f    -91.3295

       N       E                     dE             d eps       ncg     rms          rms(c)
DAV:  12    -0.208750337580E+04   -0.81795E-04   -0.84042E-03  3810   0.145E-01    0.192E-01
DAV:  13    -0.208750337895E+04   -0.31551E-05   -0.79785E-04  3570   0.614E-02
   1 F= -.20875034E+04 E0= -.20875034E+04  d E =-.135084E-63
```

VASP's list of core levels for the supercell without the hole has it at -91.3295 eV. So the hole adds (-2087.503) − (-1722.104) + (-91.329) + 0.406 = -456.323 eV to the level's depth.

A hole in Au2's 4f shell, on a 2×2×1 mesh. The settings with the hole are below, and then the last cycles without it and with it.

```
ENCUT = 450
LREAL = Auto
NBANDS = 392
ISMEAR = 0
SIGMA = 0.03
NELECT = 756.0
METAGGA = R2SCAN
ICORELEVEL = 2
CLNT = 4
CLN = 4
CLL = 3
CLZ = 1

       N       E                     dE             d eps       ncg     rms          rms(c)
DAV:   7    -0.172210387228E+04   -0.11404E-03   -0.15137E-04  2145   0.608E-02    0.371E-02
DAV:   8    -0.172210393007E+04   -0.57797E-04   -0.80467E-05  1890   0.334E-02
   1 F= -.17221039E+04 E0= -.17221039E+04  d E =-.450127E-24
the core state eigenenergies are
  69-  1s -80958.9991  2s -14325.0455  2p -12391.8618  3s  -3398.9434  3p  -2836.6454
       3d  -2237.8944  4s   -747.3918  4p   -561.9622  4d   -339.0710  4f    -91.3133

       N       E                     dE             d eps       ncg     rms          rms(c)
DAV:  17    -0.208752536592E+04    0.10903E-03   -0.29325E-04  2910   0.637E-02    0.234E-01
DAV:  18    -0.208752535312E+04    0.12800E-04   -0.36411E-04  2925   0.573E-02
   1 F= -.20875254E+04 E0= -.20875254E+04  d E =-.123292E-70
```

VASP's list of core levels for the supercell without the hole has it at -91.3133 eV. So the hole adds (-2087.525) − (-1722.104) + (-91.313) + 0.406 = -456.328 eV to the level's depth.

A hole in Hg3's 4f shell, on a 2×2×1 mesh. The settings with the hole are below, and then the last cycles without it and with it.

```
ENCUT = 450
LREAL = Auto
NBANDS = 392
ISMEAR = 0
SIGMA = 0.03
NELECT = 756.0
METAGGA = R2SCAN
ICORELEVEL = 2
CLNT = 5
CLN = 4
CLL = 3
CLZ = 1

       N       E                     dE             d eps       ncg     rms          rms(c)
DAV:   5    -0.172279639057E+04   -0.40960E-03   -0.56333E-03  3435   0.174E-01    0.171E-01
DAV:   6    -0.172279643267E+04   -0.42105E-04   -0.78982E-04  3525   0.562E-02
   1 F= -.17227964E+04 E0= -.17227964E+04  d E =-.555717E-30
the core state eigenenergies are
  73-  1s -83359.3858  2s -14814.5254  2p -12782.3780  3s  -3533.1866  3p  -2944.4632
       3d  -2327.0765  4s   -786.3475  4p   -592.2849  4d   -361.8090  4f   -106.0992

       N       E                     dE             d eps       ncg     rms          rms(c)
DAV:  17    -0.211882659874E+04   -0.52097E-04   -0.11300E-03  3510   0.583E-02    0.247E-01
DAV:  18    -0.211882655758E+04    0.41157E-04   -0.32371E-05  1800   0.247E-02
   1 F= -.21188266E+04 E0= -.21188266E+04  d E =-.195997E-93
```

VASP's list of core levels for the supercell without the hole has it at -106.0992 eV. So the hole adds (-2118.827) − (-1722.796) + (-106.099) + 0.406 = -501.723 eV to the level's depth.

A hole in Hg4's 4f shell, on a 2×2×1 mesh. The settings with the hole are below, and then the last cycles without it and with it.

```
ENCUT = 450
LREAL = Auto
NBANDS = 392
ISMEAR = 0
SIGMA = 0.03
NELECT = 756.0
METAGGA = R2SCAN
ICORELEVEL = 2
CLNT = 5
CLN = 4
CLL = 3
CLZ = 1

       N       E                     dE             d eps       ncg     rms          rms(c)
DAV:   5    -0.172279328010E+04   -0.38451E-03   -0.54709E-03  3465   0.171E-01    0.173E-01
DAV:   6    -0.172279332370E+04   -0.43605E-04   -0.82116E-04  3555   0.569E-02
   1 F= -.17227933E+04 E0= -.17227933E+04  d E =-.102541E-31
the core state eigenenergies are
  73-  1s -83359.3817  2s -14814.5177  2p -12782.3703  3s  -3533.1793  3p  -2944.4559
       3d  -2327.0689  4s   -786.3406  4p   -592.2780  4d   -361.8019  4f   -106.0921

       N       E                     dE             d eps       ncg     rms          rms(c)
DAV:  16    -0.211883257090E+04   -0.16144E-03   -0.31227E-03  3480   0.995E-02    0.161E-01
DAV:  17    -0.211883253596E+04    0.34944E-04   -0.11554E-04  2040   0.316E-02
   1 F= -.21188325E+04 E0= -.21188325E+04  d E =-.264083-115
```

VASP's list of core levels for the supercell without the hole has it at -106.0921 eV. So the hole adds (-2118.833) − (-1722.793) + (-106.092) + 0.406 = -501.725 eV to the level's depth.

A hole in Hg6's 4f shell, on a 2×2×1 mesh. The settings with the hole are below, and then the last cycles without it and with it.

```
ENCUT = 450
LREAL = Auto
NBANDS = 392
ISMEAR = 0
SIGMA = 0.03
NELECT = 756.0
METAGGA = R2SCAN
ICORELEVEL = 2
CLNT = 5
CLN = 4
CLL = 3
CLZ = 1

       N       E                     dE             d eps       ncg     rms          rms(c)
DAV:   5    -0.172280082371E+04   -0.38235E-03   -0.55602E-03  3420   0.171E-01    0.173E-01
DAV:   6    -0.172280086734E+04   -0.43628E-04   -0.77658E-04  3465   0.544E-02
   1 F= -.17228009E+04 E0= -.17228009E+04  d E =-.765445E-31
the core state eigenenergies are
  73-  1s -83359.5447  2s -14814.6892  2p -12782.5417  3s  -3533.3491  3p  -2944.6257
       3d  -2327.2394  4s   -786.5083  4p   -592.4457  4d   -361.9699  4f   -106.2598

       N       E                     dE             d eps       ncg     rms          rms(c)
DAV:  23    -0.211864262093E+04    0.49641E-03   -0.20116E-03  4095   0.960E-02    0.272E-01
DAV:  24    -0.211864266306E+04   -0.42130E-04   -0.50443E-04  3015   0.447E-02
   1 F= -.21186427E+04 E0= -.21186427E+04  d E =-.585509E-61
```

VASP's list of core levels for the supercell without the hole has it at -106.2598 eV. So the hole adds (-2118.643) − (-1722.801) + (-106.260) + 0.406 = -501.695 eV to the level's depth.

A hole in Hg8's 4f shell, on a 2×2×1 mesh. The settings with the hole are below, and then the last cycles without it and with it.

```
ENCUT = 450
LREAL = Auto
NBANDS = 392
ISMEAR = 0
SIGMA = 0.03
NELECT = 756.0
METAGGA = R2SCAN
ICORELEVEL = 2
CLNT = 5
CLN = 4
CLL = 3
CLZ = 1

       N       E                     dE             d eps       ncg     rms          rms(c)
DAV:   5    -0.172279122742E+04   -0.42278E-03   -0.54864E-03  3420   0.173E-01    0.177E-01
DAV:   6    -0.172279126691E+04   -0.39490E-04   -0.78529E-04  3465   0.563E-02
   1 F= -.17227913E+04 E0= -.17227913E+04  d E =-.257045E-29
the core state eigenenergies are
  73-  1s -83359.5065  2s -14814.6426  2p -12782.4950  3s  -3533.3056  3p  -2944.5823
       3d  -2327.1951  4s   -786.4687  4p   -592.4061  4d   -361.9301  4f   -106.2207

       N       E                     dE             d eps       ncg     rms          rms(c)
DAV:  16    -0.211881381556E+04   -0.13429E-03   -0.28420E-03  3540   0.905E-02    0.153E-01
DAV:  17    -0.211881376048E+04    0.55076E-04   -0.19365E-04  2175   0.503E-02
   1 F= -.21188138E+04 E0= -.21188138E+04  d E =-.260898E-82
```

VASP's list of core levels for the supercell without the hole has it at -106.2207 eV. So the hole adds (-2118.814) − (-1722.791) + (-106.221) + 0.406 = -501.837 eV to the level's depth.

| Site | Depth (eV) | Hole taken from | What it adds (eV) | Sum (eV) |
| --- | --- | --- | --- | --- |
| Cl1 | 192.910 | Cl1 | -280.432 | -87.523 |
| Cl2 | 193.102 | Cl2 | -280.417 | -87.315 |
| Cl3 | 193.633 | Cl3 | -280.283 | -86.651 |
| Cl4 | 193.597 | Cl22 | -280.244 | -86.646 |
| Cl5 | 193.607 | Cl25 | -280.312 | -86.705 |
| Cl6 | 193.707 | Cl3 | -280.283 | -86.577 |
| Cl7 | 193.619 | Cl22 | -280.244 | -86.624 |
| Cl8 | 193.718 | Cl22 | -280.244 | -86.526 |
| Cl9 | 193.689 | Cl23 | -280.305 | -86.616 |
| Cl10 | 193.743 | Cl23 | -280.305 | -86.562 |
| Cl11 | 193.802 | Cl22 | -280.244 | -86.441 |
| Cl12 | 192.981 | Cl12 | -280.426 | -87.445 |
| Cl13 | 193.613 | Cl23 | -280.305 | -86.692 |
| Cl14 | 193.741 | Cl23 | -280.305 | -86.565 |
| Cl15 | 193.697 | Cl22 | -280.244 | -86.547 |
| Cl16 | 193.633 | Cl23 | -280.305 | -86.673 |
| Cl17 | 193.644 | Cl22 | -280.244 | -86.599 |
| Cl18 | 193.604 | Cl23 | -280.305 | -86.701 |
| Cl19 | 192.929 | Cl1 | -280.432 | -87.504 |
| Cl20 | 193.603 | Cl20 | -280.284 | -86.681 |
| Cl21 | 192.986 | Cl12 | -280.426 | -87.440 |
| Cl22 | 193.506 | Cl22 | -280.244 | -86.737 |
| Cl23 | 193.630 | Cl23 | -280.305 | -86.675 |
| Cl24 | 193.635 | Cl3 | -280.283 | -86.648 |
| Cl25 | 193.828 | Cl25 | -280.312 | -86.484 |
| Cl26 | 193.559 | Cl23 | -280.305 | -86.746 |
| Cl27 | 193.779 | Cl22 | -280.244 | -86.465 |
| K1 | 284.503 | K4 | -422.471 | -137.968 |
| K2 | 284.391 | K2 | -422.518 | -138.127 |
| K3 | 284.462 | K4 | -422.471 | -138.009 |
| K4 | 284.518 | K4 | -422.471 | -137.954 |
| Cs1 | 721.759 | Cs1 | -734.038 | -12.279 |
| Cs2 | 721.880 | Cs3 | -733.955 | -12.075 |
| Cs3 | 721.920 | Cs3 | -733.955 | -12.034 |
| Au1 | 90.551 | Au1 | -456.323 | -365.772 |
| Au2 | 90.534 | Au2 | -456.328 | -365.794 |
| Hg1 | 105.546 | Hg6 | -501.695 | -396.149 |
| Hg2 | 105.497 | Hg8 | -501.837 | -396.340 |
| Hg3 | 105.407 | Hg3 | -501.723 | -396.316 |
| Hg4 | 105.401 | Hg4 | -501.725 | -396.324 |
| Hg5 | 105.505 | Hg6 | -501.695 | -396.190 |
| Hg6 | 105.569 | Hg6 | -501.695 | -396.126 |
| Hg7 | 105.489 | Hg8 | -501.837 | -396.348 |
| Hg8 | 105.535 | Hg8 | -501.837 | -396.302 |
| Hg9 | 105.505 | Hg8 | -501.837 | -396.332 |

### CsHg2Cl5, a competing phase

Within 0.02 Å its space group is P21/m, and its cell of 16 atoms has these vectors in Å, which fix x, y and z: a₁ = (0.0000, -6.0465, 0.0000); a₂ = (-8.2185, 0.0000, 0.0134); a₃ = (2.0736, 0.0000, -9.3585). Each atom's number in VASP's tables for this cell (a supercell has its own), its site and its fractional coordinates are:

(This output is printed above, under “NMR shieldings of Cs3K4Hg9Au2Cl27, polymorph F1”.)

(This table is printed above, under “NMR shieldings of Cs3K4Hg9Au2Cl27, polymorph F1”.)

The ground state in r²SCAN, on a 4×3×3 mesh, where the highest filled level is at 0.1589 and the lowest empty one at 3.0836 eV. Its core levels, by atom, are:

```
       N       E                     dE             d eps       ncg     rms          rms(c)
DAV:  10    -0.329848719053E+03    0.19954E-05   -0.24145E-06  1980   0.139E-02
   1 F= -.32984872E+03 E0= -.32984872E+03  d E =-.113996E-11

the core state eigenenergies are
   1-  1s  -2775.7657  2s   -253.7694  2p   -192.6617
   2-  1s  -2775.7657  2s   -253.7694  2p   -192.6617
   3-  1s  -2776.0732  2s   -254.0765  2p   -192.9688
   4-  1s  -2776.3480  2s   -254.3505  2p   -193.2427
   5-  1s  -2776.0732  2s   -254.0765  2p   -192.9688
   6-  1s  -2776.4654  2s   -254.4559  2p   -193.3493
   7-  1s  -2776.3480  2s   -254.3505  2p   -193.2427
   8-  1s  -2776.7689  2s   -254.7633  2p   -193.6565
   9-  1s  -2776.4654  2s   -254.4559  2p   -193.3493
  10-  1s  -2776.7689  2s   -254.7633  2p   -193.6565
  11-  1s -35915.9482  2s  -5656.0319  2p  -5079.6684  3s  -1181.9039  3p   -995.2549
       3d   -721.6216  4s   -222.2665  4p   -161.9946  4d    -73.6963
  12-  1s -35915.9482  2s  -5656.0319  2p  -5079.6684  3s  -1181.9039  3p   -995.2549
       3d   -721.6216  4s   -222.2665  4p   -161.9946  4d    -73.6963
  13-  1s -83358.4775  2s -14813.6048  2p -12781.4586  3s  -3532.2464  3p  -2943.5227
       3d  -2326.1383  4s   -785.3790  4p   -591.3136  4d   -360.8351  4f   -105.1222
  14-  1s -83358.2689  2s -14813.3887  2p -12781.2422  3s  -3532.0372  3p  -2943.3136
       3d  -2325.9278  4s   -785.1795  4p   -591.1147  4d   -360.6365  4f   -104.9253
  15-  1s -83358.4775  2s -14813.6048  2p -12781.4586  3s  -3532.2464  3p  -2943.5227
       3d  -2326.1383  4s   -785.3790  4p   -591.3136  4d   -360.8351  4f   -105.1222
  16-  1s -83358.2689  2s -14813.3887  2p -12781.2422  3s  -3532.0372  3p  -2943.3136
       3d  -2325.9278  4s   -785.1795  4p   -591.1147  4d   -360.6365  4f   -104.9253
```

The ground state in LAK, on a 4×3×3 mesh, where the highest filled level is at 0.1400 and the lowest empty one at 3.2465 eV. Its core levels, by atom, are:

```
       N       E                     dE             d eps       ncg     rms          rms(c)
DAV:  10     0.289610475301E+03    0.74564E-06   -0.45411E-06  2100   0.167E-02
   1 F= 0.28961048E+03 E0= 0.28961048E+03  d E =-.203265E-22

the core state eigenenergies are
   1-  1s  -2780.5529  2s   -256.4109  2p   -195.1519
   2-  1s  -2780.5529  2s   -256.4109  2p   -195.1519
   3-  1s  -2780.8616  2s   -256.7116  2p   -195.4530
   4-  1s  -2781.1671  2s   -257.0140  2p   -195.7558
   5-  1s  -2780.8616  2s   -256.7116  2p   -195.4530
   6-  1s  -2781.2923  2s   -257.1297  2p   -195.8722
   7-  1s  -2781.1671  2s   -257.0140  2p   -195.7558
   8-  1s  -2781.5530  2s   -257.4048  2p   -196.1462
   9-  1s  -2781.2923  2s   -257.1297  2p   -195.8722
  10-  1s  -2781.5530  2s   -257.4048  2p   -196.1462
  11-  1s -35941.6402  2s  -5670.6566  2p  -5095.5101  3s  -1187.7716  3p  -1001.3373
       3d   -728.5415  4s   -225.3226  4p   -164.9340  4d    -76.1557
  12-  1s -35941.6402  2s  -5670.6566  2p  -5095.5101  3s  -1187.7716  3p  -1001.3373
       3d   -728.5415  4s   -225.3226  4p   -164.9340  4d    -76.1557
  13-  1s -83393.2002  2s -14835.5937  2p -12805.6363  3s  -3542.1425  3p  -2954.0058
       3d  -2337.9843  4s   -790.0731  4p   -595.9453  4d   -365.5296  4f   -109.2228
  14-  1s -83392.9715  2s -14835.3565  2p -12805.3988  3s  -3541.9141  3p  -2953.7776
       3d  -2337.7544  4s   -789.8569  4p   -595.7294  4d   -365.3139  4f   -109.0095
  15-  1s -83393.2002  2s -14835.5937  2p -12805.6363  3s  -3542.1425  3p  -2954.0058
       3d  -2337.9843  4s   -790.0731  4p   -595.9453  4d   -365.5296  4f   -109.2228
  16-  1s -83392.9715  2s -14835.3565  2p -12805.3988  3s  -3541.9141  3p  -2953.7776
       3d  -2337.7544  4s   -789.8569  4p   -595.7294  4d   -365.3139  4f   -109.0095
```

A level's depth is the highest filled level less its own energy:

| Site | Shell | Depth in r²SCAN (eV) | Depth in LAK (eV) |
| --- | --- | --- | --- |
| Cl1 | 2p | 192.821 | 195.292 |
| Cl2 | 2p | 193.128 | 195.593 |
| Cl3 | 2p | 193.402 | 195.896 |
| Cl4 | 2p | 193.508 | 196.012 |
| Cl5 | 2p | 193.815 | 196.286 |
| Cs1 | 3d | 721.780 | 728.682 |
| Hg1 | 4f | 105.281 | 109.363 |
| Hg2 | 4f | 105.084 | 109.150 |

Its holes are made in a supercell of 32 atoms, in which a hole's images lie at least 10.2 Å away. The electron leaves the cell, whose charge a uniform background cancels.

The charge's images are screened by the electrons' permittivity, which r²SCAN gives, for independent particles and at zero frequency, as:

```
  frequency dependent      REAL DIELECTRIC FUNCTION (independent particle, no local field effects) density-density
     E(ev)        X           Y           Z          XY          YZ          ZX
  --------------------------------------------------------------------------------------------------------------
    0.000000    4.236864    3.344130    3.534497    0.000000    0.000000   -0.014165
```

With it, Ewald's sum for a point charge in this supercell gives 0.575 eV, which the images have taken off the hole's energy and is added back.

A hole in Cl1's 2p shell, on a 2×2×2 mesh. The settings with the hole are below, and then the last cycles without it and with it.

```
ENCUT = 450
LREAL = Auto
NBANDS = 144
ISMEAR = 0
SIGMA = 0.03
METAGGA = R2SCAN
ICORELEVEL = 2
CLNT = 1
CLN = 2
CLL = 1
CLZ = 1
NELECT = 272.0

       N       E                     dE             d eps       ncg     rms          rms(c)
DAV:   5    -0.653176914022E+03   -0.17709E-03   -0.14373E-03  1768   0.142E-01    0.955E-02
DAV:   6    -0.653176919080E+03   -0.50575E-05   -0.11794E-04  1312   0.436E-02
   1 F= -.65317692E+03 E0= -.65317692E+03  d E =-.111206E-21
the core state eigenenergies are
   1-  1s  -2776.5403  2s   -254.5460  2p   -193.4381

       N       E                     dE             d eps       ncg     rms          rms(c)
DAV:  13    -0.740778730713E+03   -0.10165E-03   -0.25909E-04  1784   0.577E-02    0.713E-02
DAV:  14    -0.740778721957E+03    0.87556E-05   -0.83985E-05  1224   0.292E-02
   1 F= -.74077872E+03 E0= -.74077872E+03  d E =-.705865E-11
```

VASP's list of core levels for the supercell without the hole has it at -193.4381 eV. So the hole adds (-740.779) − (-653.177) + (-193.438) + 0.575 = -280.465 eV to the level's depth.

A hole in Cl2's 2p shell, on a 2×2×2 mesh. The settings with the hole are below, and then the last cycles without it and with it.

```
ENCUT = 450
LREAL = Auto
NBANDS = 144
ISMEAR = 0
SIGMA = 0.03
METAGGA = R2SCAN
ICORELEVEL = 2
CLNT = 1
CLN = 2
CLL = 1
CLZ = 1
NELECT = 272.0

       N       E                     dE             d eps       ncg     rms          rms(c)
DAV:   5    -0.653169925373E+03   -0.17695E-03   -0.14769E-03  1768   0.146E-01    0.955E-02
DAV:   6    -0.653169930406E+03   -0.50335E-05   -0.12200E-04  1376   0.445E-02
   1 F= -.65316993E+03 E0= -.65316993E+03  d E =-.121704E-21
the core state eigenenergies are
   1-  1s  -2776.8466  2s   -254.8534  2p   -193.7454

       N       E                     dE             d eps       ncg     rms          rms(c)
DAV:  14    -0.740316163027E+03   -0.13004E-03   -0.11629E-04  1384   0.436E-02    0.286E-02
DAV:  15    -0.740316174580E+03   -0.11553E-04   -0.36474E-05   864   0.185E-02
   1 F= -.74031617E+03 E0= -.74031617E+03  d E =-.811881E-13
```

VASP's list of core levels for the supercell without the hole has it at -193.7454 eV. So the hole adds (-740.316) − (-653.170) + (-193.745) + 0.575 = -280.317 eV to the level's depth.

A hole in Cl3's 2p shell, on a 2×2×2 mesh. The settings with the hole are below, and then the last cycles without it and with it.

```
ENCUT = 450
LREAL = Auto
NBANDS = 144
ISMEAR = 0
SIGMA = 0.03
METAGGA = R2SCAN
ICORELEVEL = 2
CLNT = 1
CLN = 2
CLL = 1
CLZ = 1
NELECT = 272.0

       N       E                     dE             d eps       ncg     rms          rms(c)
DAV:   5    -0.653169883031E+03   -0.17351E-03   -0.14245E-03  1768   0.142E-01    0.954E-02
DAV:   6    -0.653169887248E+03   -0.42165E-05   -0.11710E-04  1304   0.431E-02
   1 F= -.65316989E+03 E0= -.65316989E+03  d E =-.122576E-21
the core state eigenenergies are
   1-  1s  -2777.1245  2s   -255.1295  2p   -194.0216

       N       E                     dE             d eps       ncg     rms          rms(c)
DAV:  14    -0.739972361647E+03   -0.54388E-04   -0.42258E-05  1048   0.264E-02    0.233E-02
DAV:  15    -0.739972381725E+03   -0.20079E-04   -0.42964E-05   920   0.192E-02
   1 F= -.73997238E+03 E0= -.73997238E+03  d E =-.171534E-20
```

VASP's list of core levels for the supercell without the hole has it at -194.0216 eV. So the hole adds (-739.972) − (-653.170) + (-194.022) + 0.575 = -280.249 eV to the level's depth.

A hole in Cl5's 2p shell, on a 2×2×2 mesh. The settings with the hole are below, and then the last cycles without it and with it.

```
ENCUT = 450
LREAL = Auto
NBANDS = 144
ISMEAR = 0
SIGMA = 0.03
METAGGA = R2SCAN
ICORELEVEL = 2
CLNT = 1
CLN = 2
CLL = 1
CLZ = 1
NELECT = 272.0

       N       E                     dE             d eps       ncg     rms          rms(c)
DAV:   5    -0.653172390950E+03   -0.17103E-03   -0.14657E-03  1768   0.144E-01    0.955E-02
DAV:   6    -0.653172395861E+03   -0.49114E-05   -0.12295E-04  1344   0.442E-02
   1 F= -.65317240E+03 E0= -.65317240E+03  d E =-.118943E-21
the core state eigenenergies are
   1-  1s  -2777.5436  2s   -255.5417  2p   -194.4345

       N       E                     dE             d eps       ncg     rms          rms(c)
DAV:  14    -0.739821420553E+03   -0.80988E-04   -0.14540E-04  1424   0.415E-02    0.497E-02
DAV:  15    -0.739821424757E+03   -0.42040E-05   -0.48443E-05   968   0.299E-02
   1 F= -.73982142E+03 E0= -.73982142E+03  d E =-.155627E-12
```

VASP's list of core levels for the supercell without the hole has it at -194.4345 eV. So the hole adds (-739.821) − (-653.172) + (-194.435) + 0.575 = -280.509 eV to the level's depth.

A hole in Cs1's 3d shell, on a 2×2×2 mesh. The settings with the hole are below, and then the last cycles without it and with it.

```
ENCUT = 450
LREAL = Auto
NBANDS = 144
ISMEAR = 0
SIGMA = 0.03
METAGGA = R2SCAN
ICORELEVEL = 2
CLNT = 2
CLN = 3
CLL = 2
CLZ = 1
NELECT = 272.0

       N       E                     dE             d eps       ncg     rms          rms(c)
DAV:   6    -0.654862848964E+03    0.87341E-05   -0.33260E-04  1872   0.800E-02    0.552E-02
DAV:   7    -0.654862863099E+03   -0.14135E-04   -0.56682E-05  1024   0.256E-02
   1 F= -.65486286E+03 E0= -.65486286E+03  d E =-.986897E-22
the core state eigenenergies are
  21-  1s -35916.6690  2s  -5656.7514  2p  -5080.3881  3s  -1182.6215  3p   -995.9725
       3d   -722.3394  4s   -222.9810  4p   -162.7088  4d    -74.4097

       N       E                     dE             d eps       ncg     rms          rms(c)
DAV:  21    -0.667079023289E+03    0.76066E-03   -0.15583E-03  1944   0.735E-02    0.383E-01
DAV:  22    -0.667078999056E+03    0.24233E-04   -0.24466E-04  1584   0.358E-02
   1 F= -.66707900E+03 E0= -.66707900E+03  d E =-.124528E-17
```

VASP's list of core levels for the supercell without the hole has it at -722.3394 eV. So the hole adds (-667.079) − (-654.863) + (-722.339) + 0.575 = -733.981 eV to the level's depth.

A hole in Hg1's 4f shell, on a 2×2×2 mesh. The settings with the hole are below, and then the last cycles without it and with it.

```
ENCUT = 450
LREAL = Auto
NBANDS = 148
ISMEAR = 0
SIGMA = 0.03
NELECT = 280.0
METAGGA = R2SCAN
ICORELEVEL = 2
CLNT = 3
CLN = 4
CLL = 3
CLZ = 1

       N       E                     dE             d eps       ncg     rms          rms(c)
DAV:   5    -0.653158089651E+03   -0.24201E-04   -0.14965E-03  2160   0.164E-01    0.101E-01
DAV:   6    -0.653158119795E+03   -0.30143E-04   -0.23502E-04  1720   0.562E-02
   1 F= -.65315812E+03 E0= -.65315812E+03  d E =-.401372E-45
the core state eigenenergies are
  25-  1s -83359.0624  2s -14814.2032  2p -12782.0558  3s  -3532.8630  3p  -2944.1397
       3d  -2326.7532  4s   -786.0221  4p   -591.9594  4d   -361.4833  4f   -105.7732

       N       E                     dE             d eps       ncg     rms          rms(c)
DAV:  13    -0.104969621205E+04   -0.16530E-03   -0.18434E-03  1816   0.104E-01    0.123E-01
DAV:  14    -0.104969620985E+04    0.22041E-05   -0.96699E-05  1424   0.392E-02
   1 F= -.10496962E+04 E0= -.10496962E+04  d E =-.118533E-30
```

VASP's list of core levels for the supercell without the hole has it at -105.7732 eV. So the hole adds (-1049.696) − (-653.158) + (-105.773) + 0.575 = -501.737 eV to the level's depth.

A hole in Hg2's 4f shell, on a 2×2×2 mesh. The settings with the hole are below, and then the last cycles without it and with it.

```
ENCUT = 450
LREAL = Auto
NBANDS = 148
ISMEAR = 0
SIGMA = 0.03
NELECT = 280.0
METAGGA = R2SCAN
ICORELEVEL = 2
CLNT = 3
CLN = 4
CLL = 3
CLZ = 1

       N       E                     dE             d eps       ncg     rms          rms(c)
DAV:   6    -0.653148929600E+03   -0.34975E-04   -0.23637E-04  1800   0.466E-02    0.373E-02
DAV:   7    -0.653148938947E+03   -0.93474E-05   -0.22227E-05   932   0.279E-02
   1 F= -.65314894E+03 E0= -.65314894E+03  d E =-.133247E-46
the core state eigenenergies are
  25-  1s -83358.8612  2s -14813.9941  2p -12781.8464  3s  -3532.6601  3p  -2943.9368
       3d  -2326.5490  4s   -785.8277  4p   -591.7655  4d   -361.2897  4f   -105.5811

       N       E                     dE             d eps       ncg     rms          rms(c)
DAV:  17    -0.104989294483E+04    0.44184E-04   -0.13668E-04  1452   0.408E-02    0.163E-01
DAV:  18    -0.104989294742E+04   -0.25890E-05   -0.18186E-04  1488   0.388E-02
   1 F= -.10498929E+04 E0= -.10498929E+04  d E =-.655372E-58
```

VASP's list of core levels for the supercell without the hole has it at -105.5811 eV. So the hole adds (-1049.893) − (-653.149) + (-105.581) + 0.575 = -501.750 eV to the level's depth.

| Site | Depth (eV) | Hole taken from | What it adds (eV) | Sum (eV) |
| --- | --- | --- | --- | --- |
| Cl1 | 192.821 | Cl1 | -280.465 | -87.645 |
| Cl2 | 193.128 | Cl2 | -280.317 | -87.189 |
| Cl3 | 193.402 | Cl3 | -280.249 | -86.848 |
| Cl4 | 193.508 | Cl3 | -280.249 | -86.741 |
| Cl5 | 193.815 | Cl5 | -280.509 | -86.693 |
| Cs1 | 721.780 | Cs1 | -733.981 | -12.200 |
| Hg1 | 105.281 | Hg1 | -501.737 | -396.455 |
| Hg2 | 105.084 | Hg2 | -501.750 | -396.666 |

### KHgCl3, a competing phase

Within 0.02 Å its space group is Pnma, and its cell of 20 atoms has these vectors in Å, which fix x, y and z: a₁ = (0.0000, -4.2698, 0.0000); a₂ = (-8.7513, 0.0000, 0.0000); a₃ = (0.0000, 0.0000, -13.9725). Each atom's number in VASP's tables for this cell (a supercell has its own), its site and its fractional coordinates are:

(This output is printed above, under “NMR shieldings of Cs3K4Hg9Au2Cl27, polymorph F1”.)

(This table is printed above, under “NMR shieldings of Cs3K4Hg9Au2Cl27, polymorph F1”.)

The ground state in r²SCAN, on a 6×3×2 mesh, where the highest filled level is at 0.7451 and the lowest empty one at 3.5984 eV. Its core levels, by atom, are:

```
       N       E                     dE             d eps       ncg     rms          rms(c)
DAV:  10    -0.331056738630E+03    0.51161E-06   -0.23630E-06  2560   0.142E-02
   1 F= -.33105674E+03 E0= -.33105674E+03  d E =-.270547E-83

the core state eigenenergies are
   1-  1s  -2776.0020  2s   -254.0110  2p   -192.9028
   2-  1s  -2776.0020  2s   -254.0110  2p   -192.9028
   3-  1s  -2776.0020  2s   -254.0110  2p   -192.9028
   4-  1s  -2776.0020  2s   -254.0110  2p   -192.9028
   5-  1s  -2775.3776  2s   -253.4045  2p   -192.2947
   6-  1s  -2775.3776  2s   -253.4045  2p   -192.2947
   7-  1s  -2775.3776  2s   -253.4045  2p   -192.2947
   8-  1s  -2775.3776  2s   -253.4045  2p   -192.2947
   9-  1s  -2775.8861  2s   -253.8881  2p   -192.7804
  10-  1s  -2775.8861  2s   -253.8881  2p   -192.7804
  11-  1s  -2775.8861  2s   -253.8881  2p   -192.7804
  12-  1s  -2775.8861  2s   -253.8881  2p   -192.7804
  13-  1s  -3552.3116  2s   -356.8110  2p   -283.7655
  14-  1s  -3552.3116  2s   -356.8110  2p   -283.7655
  15-  1s  -3552.3116  2s   -356.8110  2p   -283.7655
  16-  1s  -3552.3116  2s   -356.8110  2p   -283.7655
  17-  1s -83357.6313  2s -14812.7344  2p -12780.5880  3s  -3531.3852  3p  -2942.6617
       3d  -2325.2746  4s   -784.5306  4p   -590.4655  4d   -359.9867  4f   -104.2761
  18-  1s -83357.6313  2s -14812.7344  2p -12780.5880  3s  -3531.3852  3p  -2942.6617
       3d  -2325.2746  4s   -784.5306  4p   -590.4655  4d   -359.9867  4f   -104.2761
  19-  1s -83357.6313  2s -14812.7344  2p -12780.5880  3s  -3531.3852  3p  -2942.6617
       3d  -2325.2746  4s   -784.5306  4p   -590.4655  4d   -359.9867  4f   -104.2761
  20-  1s -83357.6313  2s -14812.7344  2p -12780.5880  3s  -3531.3852  3p  -2942.6617
       3d  -2325.2746  4s   -784.5306  4p   -590.4655  4d   -359.9867  4f   -104.2761
```

The ground state in LAK, on a 6×3×2 mesh, where the highest filled level is at 0.7095 and the lowest empty one at 3.7792 eV. Its core levels, by atom, are:

```
       N       E                     dE             d eps       ncg     rms          rms(c)
DAV:   9     0.211310344346E+03    0.39573E-05   -0.59527E-06  2616   0.175E-02
   1 F= 0.21131034E+03 E0= 0.21131034E+03  d E =-.368241-101

the core state eigenenergies are
   1-  1s  -2780.7749  2s   -256.6411  2p   -195.3815
   2-  1s  -2780.7749  2s   -256.6411  2p   -195.3815
   3-  1s  -2780.7749  2s   -256.6411  2p   -195.3815
   4-  1s  -2780.7749  2s   -256.6411  2p   -195.3815
   5-  1s  -2780.1662  2s   -256.0417  2p   -194.7814
   6-  1s  -2780.1662  2s   -256.0417  2p   -194.7814
   7-  1s  -2780.1662  2s   -256.0417  2p   -194.7814
   8-  1s  -2780.1662  2s   -256.0417  2p   -194.7814
   9-  1s  -2780.7270  2s   -256.5695  2p   -195.3117
  10-  1s  -2780.7270  2s   -256.5695  2p   -195.3117
  11-  1s  -2780.7270  2s   -256.5695  2p   -195.3117
  12-  1s  -2780.7270  2s   -256.5695  2p   -195.3117
  13-  1s  -3558.3301  2s   -359.7823  2p   -286.7793
  14-  1s  -3558.3301  2s   -359.7823  2p   -286.7793
  15-  1s  -3558.3301  2s   -359.7823  2p   -286.7793
  16-  1s  -3558.3301  2s   -359.7823  2p   -286.7793
  17-  1s -83392.3421  2s -14834.7094  2p -12804.7516  3s  -3541.2708  3p  -2953.1344
       3d  -2337.1098  4s   -789.2185  4p   -595.0903  4d   -364.6738  4f   -108.3706
  18-  1s -83392.3421  2s -14834.7094  2p -12804.7516  3s  -3541.2708  3p  -2953.1344
       3d  -2337.1098  4s   -789.2185  4p   -595.0903  4d   -364.6738  4f   -108.3706
  19-  1s -83392.3421  2s -14834.7094  2p -12804.7516  3s  -3541.2708  3p  -2953.1344
       3d  -2337.1098  4s   -789.2185  4p   -595.0903  4d   -364.6738  4f   -108.3706
  20-  1s -83392.3421  2s -14834.7094  2p -12804.7516  3s  -3541.2708  3p  -2953.1344
       3d  -2337.1098  4s   -789.2185  4p   -595.0903  4d   -364.6738  4f   -108.3706
```

A level's depth is the highest filled level less its own energy:

| Site | Shell | Depth in r²SCAN (eV) | Depth in LAK (eV) |
| --- | --- | --- | --- |
| Cl1 | 2p | 193.648 | 196.091 |
| Cl2 | 2p | 193.040 | 195.491 |
| Cl3 | 2p | 193.525 | 196.021 |
| K1 | 2p | 284.511 | 287.489 |
| Hg1 | 4f | 105.021 | 109.080 |

Its holes are made in a supercell of 60 atoms, in which a hole's images lie at least 9.7 Å away. The electron leaves the cell, whose charge a uniform background cancels.

The charge's images are screened by the electrons' permittivity, which r²SCAN gives, for independent particles and at zero frequency, as:

```
  frequency dependent      REAL DIELECTRIC FUNCTION (independent particle, no local field effects) density-density
     E(ev)        X           Y           Z          XY          YZ          ZX
  --------------------------------------------------------------------------------------------------------------
    0.000000    3.481642    3.571735    3.809072    0.000000    0.000000    0.000000
```

With it, Ewald's sum for a point charge in this supercell gives 0.475 eV, which the images have taken off the hole's energy and is added back.

A hole in Cl1's 2p shell, on a 2×2×2 mesh. The settings with the hole are below, and then the last cycles without it and with it.

```
ENCUT = 450
LREAL = Auto
NBANDS = 249
ISMEAR = 0
SIGMA = 0.03
METAGGA = R2SCAN
ICORELEVEL = 2
CLNT = 1
CLN = 2
CLL = 1
CLZ = 1
NELECT = 480.0

       N       E                     dE             d eps       ncg     rms          rms(c)
DAV:   7    -0.963459229913E+03   -0.65041E-04   -0.21631E-05  2370   0.139E-02    0.277E-02
DAV:   8    -0.963459275594E+03   -0.45680E-04   -0.14935E-05  2400   0.928E-03
   1 F= -.96345928E+03 E0= -.96345928E+03  d E =-.499575E-17
the core state eigenenergies are
   1-  1s  -2777.6490  2s   -255.6629  2p   -194.5543

       N       E                     dE             d eps       ncg     rms          rms(c)
DAV:  17    -0.104988886568E+04    0.63772E-05   -0.92847E-04  3975   0.591E-02    0.379E-02
DAV:  18    -0.104988884826E+04    0.17418E-04   -0.76834E-05  2400   0.258E-02
   1 F= -.10498888E+04 E0= -.10498888E+04  d E =-.106428E-10
```

VASP's list of core levels for the supercell without the hole has it at -194.5543 eV. So the hole adds (-1049.889) − (-963.459) + (-194.554) + 0.475 = -280.509 eV to the level's depth.

A hole in Cl2's 2p shell, on a 2×2×2 mesh. The settings with the hole are below, and then the last cycles without it and with it.

```
ENCUT = 450
LREAL = Auto
NBANDS = 249
ISMEAR = 0
SIGMA = 0.03
METAGGA = R2SCAN
ICORELEVEL = 2
CLNT = 1
CLN = 2
CLL = 1
CLZ = 1
NELECT = 480.0

       N       E                     dE             d eps       ncg     rms          rms(c)
DAV:   7    -0.963461872731E+03   -0.66812E-04   -0.21870E-05  2370   0.139E-02    0.270E-02
DAV:   8    -0.963461917835E+03   -0.45104E-04   -0.14392E-05  2400   0.916E-03
   1 F= -.96346192E+03 E0= -.96346192E+03  d E =-.490253E-17
the core state eigenenergies are
   1-  1s  -2777.0239  2s   -255.0548  2p   -193.9446

       N       E                     dE             d eps       ncg     rms          rms(c)
DAV:  16    -0.105032710031E+04    0.11155E-03   -0.60589E-04  4635   0.913E-02    0.671E-02
DAV:  17    -0.105032712459E+04   -0.24284E-04   -0.36900E-04  3885   0.367E-02
   1 F= -.10503271E+04 E0= -.10503271E+04  d E =-.999522E-14
```

VASP's list of core levels for the supercell without the hole has it at -193.9446 eV. So the hole adds (-1050.327) − (-963.462) + (-193.945) + 0.475 = -280.335 eV to the level's depth.

A hole in Cl3's 2p shell, on a 2×2×2 mesh. The settings with the hole are below, and then the last cycles without it and with it.

```
ENCUT = 450
LREAL = Auto
NBANDS = 249
ISMEAR = 0
SIGMA = 0.03
METAGGA = R2SCAN
ICORELEVEL = 2
CLNT = 1
CLN = 2
CLL = 1
CLZ = 1
NELECT = 480.0

       N       E                     dE             d eps       ncg     rms          rms(c)
DAV:   7    -0.963459073519E+03   -0.65037E-04   -0.21833E-05  2370   0.140E-02    0.274E-02
DAV:   8    -0.963459119131E+03   -0.45613E-04   -0.15005E-05  2400   0.930E-03
   1 F= -.96345912E+03 E0= -.96345912E+03  d E =-.531839E-17
the core state eigenenergies are
   1-  1s  -2777.5403  2s   -255.5449  2p   -194.4369

       N       E                     dE             d eps       ncg     rms          rms(c)
DAV:  14    -0.104974069035E+04   -0.22536E-04   -0.83177E-04  4545   0.686E-02    0.840E-02
DAV:  15    -0.104974068234E+04    0.80163E-05   -0.87531E-05  2400   0.189E-02
   1 F= -.10497407E+04 E0= -.10497407E+04  d E =-.285403E-13
```

VASP's list of core levels for the supercell without the hole has it at -194.4369 eV. So the hole adds (-1049.741) − (-963.459) + (-194.437) + 0.475 = -280.243 eV to the level's depth.

A hole in K1's 2p shell, on a 2×2×2 mesh. The settings with the hole are below, and then the last cycles without it and with it.

```
ENCUT = 450
LREAL = Auto
NBANDS = 250
ISMEAR = 0
SIGMA = 0.03
NELECT = 482.0
METAGGA = R2SCAN
ICORELEVEL = 2
CLNT = 2
CLN = 2
CLL = 1
CLZ = 1

       N       E                     dE             d eps       ncg     rms          rms(c)
DAV:   6    -0.965966662156E+03    0.16146E-04   -0.94324E-04  5100   0.760E-02    0.968E-02
DAV:   7    -0.965966681224E+03   -0.19068E-04   -0.12809E-04  2670   0.442E-02
   1 F= -.96596668E+03 E0= -.96596668E+03  d E =-.797033E-17
the core state eigenenergies are
  37-  1s  -3553.8542  2s   -358.3581  2p   -285.3121

       N       E                     dE             d eps       ncg     rms          rms(c)
DAV:  20    -0.110368547558E+04    0.66815E-04   -0.34013E-04  4110   0.401E-02    0.150E-01
DAV:  21    -0.110368547819E+04   -0.26058E-05   -0.33700E-05  2280   0.171E-02
   1 F= -.11036855E+04 E0= -.11036855E+04  d E =-.801570E-19
```

VASP's list of core levels for the supercell without the hole has it at -285.3121 eV. So the hole adds (-1103.685) − (-965.967) + (-285.312) + 0.475 = -422.556 eV to the level's depth.

A hole in Hg1's 4f shell, on a 2×2×2 mesh. The settings with the hole are below, and then the last cycles without it and with it.

```
ENCUT = 450
LREAL = Auto
NBANDS = 253
ISMEAR = 0
SIGMA = 0.03
NELECT = 488.0
METAGGA = R2SCAN
ICORELEVEL = 2
CLNT = 3
CLN = 4
CLL = 3
CLZ = 1

       N       E                     dE             d eps       ncg     rms          rms(c)
DAV:   6    -0.963426961580E+03   -0.16262E-03   -0.43716E-04  3765   0.530E-02    0.413E-02
DAV:   7    -0.963426990258E+03   -0.28678E-04   -0.31709E-05  2280   0.213E-02
   1 F= -.96342699E+03 E0= -.96342699E+03  d E =-.246775E-75
the core state eigenenergies are
  49-  1s -83359.1422  2s -14814.2586  2p -12782.1110  3s  -3532.9270  3p  -2944.2038
       3d  -2326.8147  4s   -786.0980  4p   -592.0355  4d   -361.5591  4f   -105.8511

       N       E                     dE             d eps       ncg     rms          rms(c)
DAV:  19    -0.135976697234E+04   -0.65827E-04   -0.11791E-03  4680   0.975E-02    0.258E-01
DAV:  20    -0.135976695546E+04    0.16879E-04   -0.27183E-04  3900   0.384E-02
   1 F= -.13597670E+04 E0= -.13597670E+04  d E =-.419311E-80
```

VASP's list of core levels for the supercell without the hole has it at -105.8511 eV. So the hole adds (-1359.767) − (-963.427) + (-105.851) + 0.475 = -501.716 eV to the level's depth.

| Site | Depth (eV) | Hole taken from | What it adds (eV) | Sum (eV) |
| --- | --- | --- | --- | --- |
| Cl1 | 193.648 | Cl1 | -280.509 | -86.861 |
| Cl2 | 193.040 | Cl2 | -280.335 | -87.295 |
| Cl3 | 193.525 | Cl3 | -280.243 | -86.718 |
| K1 | 284.511 | K1 | -422.556 | -138.045 |
| Hg1 | 105.021 | Hg1 | -501.716 | -396.695 |

### CsAuCl4, a competing phase

Within 0.02 Å its space group is C2/c, and its cell of 12 atoms has these vectors in Å, which fix x, y and z: a₁ = (0.0000, -6.1589, 0.0000); a₂ = (-6.6397, 3.0795, 0.2059); a₃ = (2.7301, 0.0000, -8.9447). Each atom's number in VASP's tables for this cell (a supercell has its own), its site and its fractional coordinates are:

(This output is printed above, under “NMR shieldings of Cs3K4Hg9Au2Cl27, polymorph F1”.)

(This table is printed above, under “NMR shieldings of Cs3K4Hg9Au2Cl27, polymorph F1”.)

The ground state in r²SCAN, on a 4×4×3 mesh, where the highest filled level is at -0.2501 and the lowest empty one at 1.7421 eV. Its core levels, by atom, are:

```
       N       E                     dE             d eps       ncg     rms          rms(c)
DAV:   9    -0.215185961444E+03   -0.62671E-06   -0.10337E-05  2304   0.317E-02
   1 F= -.21518596E+03 E0= -.21518596E+03  d E =-.250936E-12

the core state eigenenergies are
   1-  1s  -2776.9036  2s   -254.9039  2p   -193.7964
   2-  1s  -2776.9036  2s   -254.9039  2p   -193.7964
   3-  1s  -2776.9036  2s   -254.9039  2p   -193.7964
   4-  1s  -2776.9036  2s   -254.9039  2p   -193.7964
   5-  1s  -2776.8478  2s   -254.8222  2p   -193.7170
   6-  1s  -2776.8478  2s   -254.8222  2p   -193.7170
   7-  1s  -2776.8478  2s   -254.8222  2p   -193.7170
   8-  1s  -2776.8478  2s   -254.8222  2p   -193.7170
   9-  1s -35916.2727  2s  -5656.3573  2p  -5079.9937  3s  -1182.2308  3p   -995.5818
       3d   -721.9484  4s   -222.5961  4p   -162.3244  4d    -74.0267
  10-  1s -35916.2727  2s  -5656.3573  2p  -5079.9937  3s  -1182.2308  3p   -995.5818
       3d   -721.9484  4s   -222.5961  4p   -162.3244  4d    -74.0267
  11-  1s -80960.3426  2s -14326.4312  2p -12393.2470  3s  -3400.3189  3p  -2838.0208
       3d  -2239.2742  4s   -748.7502  4p   -563.3199  4d   -340.4292  4f    -92.6669
  12-  1s -80960.3426  2s -14326.4312  2p -12393.2470  3s  -3400.3189  3p  -2838.0208
       3d  -2239.2742  4s   -748.7502  4p   -563.3199  4d   -340.4292  4f    -92.6669
```

The ground state in LAK, on a 4×4×3 mesh, where the highest filled level is at -0.2961 and the lowest empty one at 1.8039 eV. Its core levels, by atom, are:

```
       N       E                     dE             d eps       ncg     rms          rms(c)
DAV:  10     0.173720372233E+03   -0.72654E-06   -0.14889E-06  1768   0.197E-02
   1 F= 0.17372037E+03 E0= 0.17372037E+03  d E =-.233137-123

the core state eigenenergies are
   1-  1s  -2781.7531  2s   -257.6008  2p   -196.3423
   2-  1s  -2781.7531  2s   -257.6008  2p   -196.3423
   3-  1s  -2781.7531  2s   -257.6008  2p   -196.3423
   4-  1s  -2781.7531  2s   -257.6008  2p   -196.3423
   5-  1s  -2781.7247  2s   -257.5460  2p   -196.2895
   6-  1s  -2781.7248  2s   -257.5460  2p   -196.2896
   7-  1s  -2781.7247  2s   -257.5460  2p   -196.2895
   8-  1s  -2781.7248  2s   -257.5460  2p   -196.2896
   9-  1s -35942.0044  2s  -5671.0217  2p  -5095.8751  3s  -1188.1383  3p  -1001.7039
       3d   -728.9080  4s   -225.6919  4p   -165.3037  4d    -76.5259
  10-  1s -35942.0044  2s  -5671.0217  2p  -5095.8751  3s  -1188.1383  3p  -1001.7039
       3d   -728.9080  4s   -225.6919  4p   -165.3037  4d    -76.5259
  11-  1s -80994.5090  2s -14348.0580  2p -12416.9565  3s  -3410.0491  3p  -2848.2979
       3d  -2250.8751  4s   -753.4239  4p   -567.9356  4d   -345.0894  4f    -96.6884
  12-  1s -80994.5089  2s -14348.0579  2p -12416.9564  3s  -3410.0490  3p  -2848.2978
       3d  -2250.8750  4s   -753.4238  4p   -567.9355  4d   -345.0893  4f    -96.6883
```

A level's depth is the highest filled level less its own energy:

| Site | Shell | Depth in r²SCAN (eV) | Depth in LAK (eV) |
| --- | --- | --- | --- |
| Cl1 | 2p | 193.546 | 196.046 |
| Cl2 | 2p | 193.467 | 195.993 |
| Cs1 | 3d | 721.698 | 728.612 |
| Au1 | 4f | 92.417 | 96.392 |

Its holes are made in a supercell of 36 atoms, in which a hole's images lie at least 10.1 Å away. The electron leaves the cell, whose charge a uniform background cancels.

The charge's images are screened by the electrons' permittivity, which r²SCAN gives, for independent particles and at zero frequency, as:

```
  frequency dependent      REAL DIELECTRIC FUNCTION (independent particle, no local field effects) density-density
     E(ev)        X           Y           Z          XY          YZ          ZX
  --------------------------------------------------------------------------------------------------------------
    0.000000    4.642002    4.135111    3.450008    0.000000    0.000000   -0.046204
```

With it, Ewald's sum for a point charge in this supercell gives 0.498 eV, which the images have taken off the hole's energy and is added back.

A hole in Cl2's 2p shell, on a 3×3×2 mesh. The settings with the hole are below, and then the last cycles without it and with it.

```
ENCUT = 450
LREAL = Auto
NBANDS = 152
ISMEAR = 0
SIGMA = 0.03
METAGGA = R2SCAN
ICORELEVEL = 2
CLNT = 1
CLN = 2
CLL = 1
CLZ = 1
NELECT = 288.0

       N       E                     dE             d eps       ncg     rms          rms(c)
DAV:   6    -0.639873576075E+03   -0.40690E-04   -0.23054E-04  3080   0.510E-02    0.298E-02
DAV:   7    -0.639873590549E+03   -0.14474E-04   -0.21923E-05  1760   0.167E-02
   1 F= -.63987359E+03 E0= -.63987359E+03  d E =-.303969E-11
the core state eigenenergies are
   1-  1s  -2776.9759  2s   -254.9512  2p   -193.8459

       N       E                     dE             d eps       ncg     rms          rms(c)
DAV:  13    -0.726969136229E+03   -0.19499E-03   -0.41820E-04  3264   0.631E-02    0.335E-02
DAV:  14    -0.726969155043E+03   -0.18814E-04   -0.76160E-05  2008   0.280E-02
   1 F= -.72696916E+03 E0= -.72696916E+03  d E =-.685333E-19
```

VASP's list of core levels for the supercell without the hole has it at -193.8459 eV. So the hole adds (-726.969) − (-639.874) + (-193.846) + 0.498 = -280.444 eV to the level's depth.

A hole in Cs1's 3d shell, on a 3×3×2 mesh. The settings with the hole are below, and then the last cycles without it and with it.

```
ENCUT = 450
LREAL = Auto
NBANDS = 152
ISMEAR = 0
SIGMA = 0.03
METAGGA = R2SCAN
ICORELEVEL = 2
CLNT = 2
CLN = 3
CLL = 2
CLZ = 1
NELECT = 288.0

       N       E                     dE             d eps       ncg     rms          rms(c)
DAV:   5    -0.641568270587E+03   -0.57761E-04   -0.18936E-03  3376   0.153E-01    0.123E-01
DAV:   6    -0.641568300797E+03   -0.30210E-04   -0.33063E-04  3232   0.666E-02
   1 F= -.64156830E+03 E0= -.64156830E+03  d E =-.133042E-10
the core state eigenenergies are
  25-  1s -35916.3538  2s  -5656.4370  2p  -5080.0736  3s  -1182.3086  3p   -995.6595
       3d   -722.0263  4s   -222.6706  4p   -162.3986  4d    -74.1001

       N       E                     dE             d eps       ncg     rms          rms(c)
DAV:  20    -0.654078710668E+03   -0.86379E-04   -0.37321E-04  3144   0.515E-02    0.559E-01
DAV:  21    -0.654078714210E+03   -0.35413E-05   -0.12786E-05  1760   0.996E-03
   1 F= -.65407871E+03 E0= -.65407871E+03  d E =-.219626E-11
```

VASP's list of core levels for the supercell without the hole has it at -722.0263 eV. So the hole adds (-654.079) − (-641.568) + (-722.026) + 0.498 = -734.039 eV to the level's depth.

A hole in Au1's 4f shell, on a 3×3×2 mesh. The settings with the hole are below, and then the last cycles without it and with it.

```
ENCUT = 450
LREAL = Auto
NBANDS = 156
ISMEAR = 0
SIGMA = 0.03
NELECT = 296.0
METAGGA = R2SCAN
ICORELEVEL = 2
CLNT = 3
CLN = 4
CLL = 3
CLZ = 1

       N       E                     dE             d eps       ncg     rms          rms(c)
DAV:   6    -0.639163833751E+03   -0.56075E-04   -0.45096E-04  3944   0.971E-02    0.755E-02
DAV:   7    -0.639163853682E+03   -0.19931E-04   -0.61780E-05  1888   0.723E-02
   1 F= -.63916385E+03 E0= -.63916385E+03  d E =-.272872E-11
the core state eigenenergies are
  31-  1s -80960.5004  2s -14326.5895  2p -12393.4055  3s  -3400.4731  3p  -2838.1749
       3d  -2239.4290  4s   -748.8976  4p   -563.4666  4d   -340.5753  4f    -92.8115

       N       E                     dE             d eps       ncg     rms          rms(c)
DAV:  13    -0.100364271974E+04   -0.20761E-03   -0.71570E-04  3752   0.906E-02    0.415E-01
DAV:  14    -0.100364269434E+04    0.25401E-04   -0.40077E-05  1752   0.430E-02
   1 F= -.10036427E+04 E0= -.10036427E+04  d E =-.177016E-07
```

VASP's list of core levels for the supercell without the hole has it at -92.8115 eV. So the hole adds (-1003.643) − (-639.164) + (-92.811) + 0.498 = -456.793 eV to the level's depth.

| Site | Depth (eV) | Hole taken from | What it adds (eV) | Sum (eV) |
| --- | --- | --- | --- | --- |
| Cl1 | 193.546 | Cl2 | -280.444 | -86.898 |
| Cl2 | 193.467 | Cl2 | -280.444 | -86.977 |
| Cs1 | 721.698 | Cs1 | -734.039 | -12.341 |
| Au1 | 92.417 | Au1 | -456.793 | -364.376 |

### KAuCl4, a competing phase

Within 0.02 Å its space group is P21/c, and its cell of 24 atoms has these vectors in Å, which fix x, y and z: a₁ = (0.0000, -6.2962, 0.0000); a₂ = (-8.5269, 0.0000, 0.0130); a₃ = (1.2828, 0.0000, -12.0004). Each atom's number in VASP's tables for this cell (a supercell has its own), its site and its fractional coordinates are:

(This output is printed above, under “NMR shieldings of Cs3K4Hg9Au2Cl27, polymorph F1”.)

(This table is printed above, under “NMR shieldings of Cs3K4Hg9Au2Cl27, polymorph F1”.)

The ground state in r²SCAN, on a 4×3×2 mesh, where the highest filled level is at 0.0931 and the lowest empty one at 1.6412 eV. Its core levels, by atom, are:

```
       N       E                     dE             d eps       ncg     rms          rms(c)
DAV:   8    -0.356496984616E+03    0.97525E-06   -0.81413E-06  2496   0.255E-02
   1 F= -.35649698E+03 E0= -.35649698E+03  d E =-.111122E-45

the core state eigenenergies are
   1-  1s  -2776.6375  2s   -254.6178  2p   -193.5121
   2-  1s  -2776.6375  2s   -254.6178  2p   -193.5121
   3-  1s  -2776.6375  2s   -254.6178  2p   -193.5121
   4-  1s  -2776.6375  2s   -254.6178  2p   -193.5121
   5-  1s  -2776.4838  2s   -254.4793  2p   -193.3722
   6-  1s  -2776.4838  2s   -254.4793  2p   -193.3722
   7-  1s  -2776.4838  2s   -254.4793  2p   -193.3722
   8-  1s  -2776.4838  2s   -254.4793  2p   -193.3722
   9-  1s  -2776.7777  2s   -254.7684  2p   -193.6618
  10-  1s  -2776.7777  2s   -254.7684  2p   -193.6618
  11-  1s  -2776.7777  2s   -254.7684  2p   -193.6618
  12-  1s  -2776.7777  2s   -254.7684  2p   -193.6618
  13-  1s  -2776.8481  2s   -254.8370  2p   -193.7305
  14-  1s  -2776.8481  2s   -254.8370  2p   -193.7305
  15-  1s  -2776.8481  2s   -254.8370  2p   -193.7305
  16-  1s  -2776.8481  2s   -254.8370  2p   -193.7305
  17-  1s  -3552.6974  2s   -357.1971  2p   -284.1515
  18-  1s  -3552.6974  2s   -357.1971  2p   -284.1515
  19-  1s  -3552.6974  2s   -357.1971  2p   -284.1515
  20-  1s  -3552.6974  2s   -357.1971  2p   -284.1515
  21-  1s -80959.9996  2s -14326.0866  2p -12392.9025  3s  -3399.9739  3p  -2837.6757
       3d  -2238.9291  4s   -748.4043  4p   -562.9739  4d   -340.0831  4f    -92.3206
  22-  1s -80959.9996  2s -14326.0866  2p -12392.9025  3s  -3399.9739  3p  -2837.6757
       3d  -2238.9291  4s   -748.4043  4p   -562.9739  4d   -340.0831  4f    -92.3206
  23-  1s -80960.1654  2s -14326.2530  2p -12393.0688  3s  -3400.1430  3p  -2837.8449
       3d  -2239.0979  4s   -748.5776  4p   -563.1476  4d   -340.2571  4f    -92.4955
  24-  1s -80960.1654  2s -14326.2530  2p -12393.0688  3s  -3400.1430  3p  -2837.8449
       3d  -2239.0979  4s   -748.5776  4p   -563.1476  4d   -340.2571  4f    -92.4955
```

The ground state in LAK, on a 4×3×2 mesh, where the highest filled level is at 0.0358 and the lowest empty one at 1.6993 eV. Its core levels, by atom, are:

```
       N       E                     dE             d eps       ncg     rms          rms(c)
DAV:   9     0.207526230322E+03    0.10976E-05   -0.12357E-05  2658   0.254E-02
   1 F= 0.20752623E+03 E0= 0.20752623E+03  d E =-.416764E-23

the core state eigenenergies are
   1-  1s  -2781.5066  2s   -257.3347  2p   -196.0777
   2-  1s  -2781.5066  2s   -257.3347  2p   -196.0777
   3-  1s  -2781.5066  2s   -257.3347  2p   -196.0777
   4-  1s  -2781.5066  2s   -257.3347  2p   -196.0777
   5-  1s  -2781.3583  2s   -257.1981  2p   -195.9402
   6-  1s  -2781.3583  2s   -257.1981  2p   -195.9402
   7-  1s  -2781.3583  2s   -257.1981  2p   -195.9402
   8-  1s  -2781.3583  2s   -257.1981  2p   -195.9402
   9-  1s  -2781.6447  2s   -257.4830  2p   -196.2252
  10-  1s  -2781.6447  2s   -257.4830  2p   -196.2252
  11-  1s  -2781.6447  2s   -257.4830  2p   -196.2252
  12-  1s  -2781.6447  2s   -257.4830  2p   -196.2252
  13-  1s  -2781.7265  2s   -257.5609  2p   -196.3034
  14-  1s  -2781.7265  2s   -257.5609  2p   -196.3034
  15-  1s  -2781.7265  2s   -257.5609  2p   -196.3034
  16-  1s  -2781.7265  2s   -257.5609  2p   -196.3034
  17-  1s  -3558.7456  2s   -360.1990  2p   -287.1959
  18-  1s  -3558.7456  2s   -360.1990  2p   -287.1959
  19-  1s  -3558.7456  2s   -360.1990  2p   -287.1959
  20-  1s  -3558.7456  2s   -360.1990  2p   -287.1959
  21-  1s -80994.1771  2s -14347.7248  2p -12416.6233  3s  -3409.7156  3p  -2847.9644
       3d  -2250.5416  4s   -753.0898  4p   -567.6014  4d   -344.7551  4f    -96.3541
  22-  1s -80994.1771  2s -14347.7248  2p -12416.6233  3s  -3409.7156  3p  -2847.9644
       3d  -2250.5416  4s   -753.0898  4p   -567.6014  4d   -344.7551  4f    -96.3541
  23-  1s -80994.3372  2s -14347.8853  2p -12416.7837  3s  -3409.8791  3p  -2848.1280
       3d  -2250.7047  4s   -753.2578  4p   -567.7698  4d   -344.9239  4f    -96.5236
  24-  1s -80994.3372  2s -14347.8853  2p -12416.7837  3s  -3409.8791  3p  -2848.1280
       3d  -2250.7047  4s   -753.2578  4p   -567.7698  4d   -344.9239  4f    -96.5236
```

A level's depth is the highest filled level less its own energy:

| Site | Shell | Depth in r²SCAN (eV) | Depth in LAK (eV) |
| --- | --- | --- | --- |
| Cl1 | 2p | 193.605 | 196.113 |
| Cl2 | 2p | 193.465 | 195.976 |
| Cl3 | 2p | 193.755 | 196.261 |
| Cl4 | 2p | 193.824 | 196.339 |
| K1 | 2p | 284.245 | 287.232 |
| Au1 | 4f | 92.414 | 96.390 |
| Au2 | 4f | 92.589 | 96.559 |

Its holes are made in a supercell of 48 atoms, in which a hole's images lie at least 10.6 Å away. The electron leaves the cell, whose charge a uniform background cancels.

The charge's images are screened by the electrons' permittivity, which r²SCAN gives, for independent particles and at zero frequency, as:

```
  frequency dependent      REAL DIELECTRIC FUNCTION (independent particle, no local field effects) density-density
     E(ev)        X           Y           Z          XY          YZ          ZX
  --------------------------------------------------------------------------------------------------------------
    0.000000    3.564344    4.336514    4.883322    0.000000    0.000000    0.220364
```

With it, Ewald's sum for a point charge in this supercell gives 0.450 eV, which the images have taken off the hole's energy and is added back.

A hole in Cl2's 2p shell, on a 3×2×2 mesh. The settings with the hole are below, and then the last cycles without it and with it.

```
ENCUT = 450
LREAL = Auto
NBANDS = 192
ISMEAR = 0
SIGMA = 0.03
METAGGA = R2SCAN
ICORELEVEL = 2
CLNT = 1
CLN = 2
CLL = 1
CLZ = 1
NELECT = 368.0

       N       E                     dE             d eps       ncg     rms          rms(c)
DAV:   6    -0.698836771152E+03   -0.98916E-04   -0.23627E-04  2660   0.428E-02    0.421E-02
DAV:   7    -0.698836809299E+03   -0.38147E-04   -0.26366E-05  1680   0.150E-02
   1 F= -.69883681E+03 E0= -.69883681E+03  d E =-.640563E-15
the core state eigenenergies are
   1-  1s  -2777.2339  2s   -255.2312  2p   -194.1239

       N       E                     dE             d eps       ncg     rms          rms(c)
DAV:  11    -0.785539428430E+03   -0.80757E-03   -0.83050E-03  3200   0.187E-01    0.213E-01
DAV:  12    -0.785539459555E+03   -0.31125E-04   -0.27657E-04  2960   0.394E-02
   1 F= -.78553946E+03 E0= -.78553946E+03  d E =-.614401E-11
```

VASP's list of core levels for the supercell without the hole has it at -194.1239 eV. So the hole adds (-785.539) − (-698.837) + (-194.124) + 0.450 = -280.377 eV to the level's depth.

A hole in Cl3's 2p shell, on a 3×2×2 mesh. The settings with the hole are below, and then the last cycles without it and with it.

```
ENCUT = 450
LREAL = Auto
NBANDS = 192
ISMEAR = 0
SIGMA = 0.03
METAGGA = R2SCAN
ICORELEVEL = 2
CLNT = 1
CLN = 2
CLL = 1
CLZ = 1
NELECT = 368.0

       N       E                     dE             d eps       ncg     rms          rms(c)
DAV:   6    -0.698836595307E+03   -0.99237E-04   -0.23662E-04  2720   0.428E-02    0.418E-02
DAV:   7    -0.698836633167E+03   -0.37860E-04   -0.25929E-05  1680   0.148E-02
   1 F= -.69883663E+03 E0= -.69883663E+03  d E =-.602800E-15
the core state eigenenergies are
   1-  1s  -2777.5295  2s   -255.5218  2p   -194.4150

       N       E                     dE             d eps       ncg     rms          rms(c)
DAV:  15    -0.785319951923E+03    0.65970E-04   -0.35332E-04  3120   0.735E-02    0.366E-02
DAV:  16    -0.785319951094E+03    0.82884E-06   -0.21137E-04  2890   0.374E-02
   1 F= -.78531995E+03 E0= -.78531995E+03  d E =-.669866E-23
```

VASP's list of core levels for the supercell without the hole has it at -194.4150 eV. So the hole adds (-785.320) − (-698.837) + (-194.415) + 0.450 = -280.448 eV to the level's depth.

A hole in Cl4's 2p shell, on a 3×2×2 mesh. The settings with the hole are below, and then the last cycles without it and with it.

```
ENCUT = 450
LREAL = Auto
NBANDS = 192
ISMEAR = 0
SIGMA = 0.03
METAGGA = R2SCAN
ICORELEVEL = 2
CLNT = 1
CLN = 2
CLL = 1
CLZ = 1
NELECT = 368.0

       N       E                     dE             d eps       ncg     rms          rms(c)
DAV:   6    -0.698836965460E+03   -0.98906E-04   -0.23397E-04  2730   0.426E-02    0.422E-02
DAV:   7    -0.698837003451E+03   -0.37991E-04   -0.25877E-05  1680   0.147E-02
   1 F= -.69883700E+03 E0= -.69883700E+03  d E =-.613004E-15
the core state eigenenergies are
   1-  1s  -2777.5995  2s   -255.5905  2p   -194.4838

       N       E                     dE             d eps       ncg     rms          rms(c)
DAV:  13    -0.785213670191E+03   -0.19865E-03   -0.16667E-03  3300   0.992E-02    0.805E-02
DAV:  14    -0.785213655589E+03    0.14602E-04   -0.18397E-04  2700   0.382E-02
   1 F= -.78521366E+03 E0= -.78521366E+03  d E =-.198864E-14
```

VASP's list of core levels for the supercell without the hole has it at -194.4838 eV. So the hole adds (-785.214) − (-698.837) + (-194.484) + 0.450 = -280.410 eV to the level's depth.

A hole in K1's 2p shell, on a 3×2×2 mesh. The settings with the hole are below, and then the last cycles without it and with it.

```
ENCUT = 450
LREAL = Auto
NBANDS = 193
ISMEAR = 0
SIGMA = 0.03
NELECT = 370.0
METAGGA = R2SCAN
ICORELEVEL = 2
CLNT = 2
CLN = 2
CLL = 1
CLZ = 1

       N       E                     dE             d eps       ncg     rms          rms(c)
DAV:   6    -0.701351689072E+03    0.31194E-04   -0.89626E-04  4290   0.958E-02    0.799E-02
DAV:   7    -0.701351680396E+03    0.86754E-05   -0.99902E-05  2075   0.460E-02
   1 F= -.70135168E+03 E0= -.70135168E+03  d E =-.529959E-15
the core state eigenenergies are
  33-  1s  -3553.3116  2s   -357.8167  2p   -284.7706

       N       E                     dE             d eps       ncg     rms          rms(c)
DAV:  16    -0.839618810960E+03    0.66934E-04   -0.85601E-04  3920   0.878E-02    0.177E-01
DAV:  17    -0.839618810793E+03    0.16785E-06   -0.17357E-04  2630   0.331E-02
   1 F= -.83961881E+03 E0= -.83961881E+03  d E =-.125017E-31
```

VASP's list of core levels for the supercell without the hole has it at -284.7706 eV. So the hole adds (-839.619) − (-701.352) + (-284.771) + 0.450 = -422.588 eV to the level's depth.

A hole in Au1's 4f shell, on a 3×2×2 mesh. The hole pulls an empty level down to the valence top or below it, and the gap, which is negative if an empty level of one spin lies under a filled one of the other, goes from 1.55 to 0.08 eV. Electrons flow into that level, and the charge may spread. The settings with the hole are below, and then the last cycles without it and with it.

```
ENCUT = 450
LREAL = Auto
NBANDS = 196
ISMEAR = 0
SIGMA = 0.03
NELECT = 376.0
METAGGA = R2SCAN
ICORELEVEL = 2
CLNT = 3
CLN = 4
CLL = 3
CLZ = 1

       N       E                     dE             d eps       ncg     rms          rms(c)
DAV:   7    -0.698127879295E+03   -0.52714E-04   -0.51211E-05  1850   0.602E-02    0.423E-02
DAV:   8    -0.698127893186E+03   -0.13891E-04   -0.46222E-05  1980   0.306E-02
   1 F= -.69812789E+03 E0= -.69812789E+03  d E =-.705658E-86
the core state eigenenergies are
  41-  1s -80960.7801  2s -14326.8680  2p -12393.6841  3s  -3400.7518  3p  -2838.4536
       3d  -2239.7076  4s   -749.1764  4p   -563.7455  4d   -340.8540  4f    -93.0903

       N       E                     dE             d eps       ncg     rms          rms(c)
DAV:  18    -0.106225026246E+04    0.63638E-04   -0.51405E-04  3780   0.954E-02    0.290E-01
DAV:  19    -0.106225024835E+04    0.14106E-04   -0.34040E-04  2600   0.978E-02
   1 F= -.10622502E+04 E0= -.10622496E+04  d E =-.134692E-02
```

VASP's list of core levels for the supercell without the hole has it at -93.0903 eV. So the hole adds (-1062.250) − (-698.128) + (-93.090) + 0.450 = -456.762 eV to the level's depth.

A hole in Au2's 4f shell, on a 3×2×2 mesh. The hole pulls an empty level down to the valence top or below it, and the gap, which is negative if an empty level of one spin lies under a filled one of the other, goes from 1.54 to 0.04 eV. Electrons flow into that level, and the charge may spread. The settings with the hole are below, and then the last cycles without it and with it.

```
ENCUT = 450
LREAL = Auto
NBANDS = 196
ISMEAR = 0
SIGMA = 0.03
NELECT = 376.0
METAGGA = R2SCAN
ICORELEVEL = 2
CLNT = 3
CLN = 4
CLL = 3
CLZ = 1

       N       E                     dE             d eps       ncg     rms          rms(c)
DAV:   7    -0.698128165317E+03   -0.59185E-04   -0.42533E-05  1820   0.583E-02    0.337E-02
DAV:   8    -0.698128167983E+03   -0.26664E-05   -0.37092E-05  1920   0.321E-02
   1 F= -.69812817E+03 E0= -.69812817E+03  d E =-.157788E-90
the core state eigenenergies are
  41-  1s -80960.9497  2s -14327.0383  2p -12393.8542  3s  -3400.9247  3p  -2838.6265
       3d  -2239.8802  4s   -749.3534  4p   -563.9229  4d   -341.0318  4f    -93.2689

       N       E                     dE             d eps       ncg     rms          rms(c)
DAV:  39    -0.106215243398E+04   -0.17656E-03   -0.83962E-04  4050   0.120E-01    0.481E-01
DAV:  40    -0.106215245357E+04   -0.19595E-04   -0.80586E-05  2050   0.260E-02
   1 F= -.10621525E+04 E0= -.10621490E+04  d E =-.686977E-02
```

VASP's list of core levels for the supercell without the hole has it at -93.2689 eV. So the hole adds (-1062.149) − (-698.128) + (-93.269) + 0.450 = -456.840 eV to the level's depth.

| Site | Depth (eV) | Hole taken from | What it adds (eV) | Sum (eV) |
| --- | --- | --- | --- | --- |
| Cl1 | 193.605 | Cl2 | -280.377 | -86.771 |
| Cl2 | 193.465 | Cl2 | -280.377 | -86.911 |
| Cl3 | 193.755 | Cl3 | -280.448 | -86.693 |
| Cl4 | 193.824 | Cl4 | -280.410 | -86.587 |
| K1 | 284.245 | K1 | -422.588 | -138.343 |
| Au1 | 92.414 | Au1 | -456.762 | -364.348 |
| Au2 | 92.589 | Au2 | -456.840 | -364.251 |

### Au, a competing phase

Within 0.02 Å its space group is Fm-3m, and its cell of 1 atom has these vectors in Å, which fix x, y and z: a₁ = (0.0000, 2.0514, 2.0514); a₂ = (2.0514, 0.0000, 2.0514); a₃ = (2.0514, 2.0514, 0.0000). Each atom's number in VASP's tables for this cell (a supercell has its own), its site and its fractional coordinates are:

```
  1 Au1   0.00000 0.00000 0.00000
```

| Site | Atoms in the cell | Neighbours (within 1.2 times either atom's nearest, as they are or scaled by covalent radii, with no atom but hydrogen between; a cation among anions lists only those) |
| --- | --- | --- |
| Au1 | 1 | 12 Au at 2.90 Å |

The ground state in r²SCAN, on a 14×14×14 mesh, where the Fermi level is at 8.3817 eV. Its core levels, by atom, are:

```
       N       E                     dE             d eps       ncg     rms          rms(c)
DAV:   7    -0.498839659577E+02   -0.66982E-07   -0.11227E-08  2381   0.259E-03
   1 F= -.49883966E+02 E0= -.49883359E+02  d E =-.121470E-02

the core state eigenenergies are
   1-  1s -80951.9610  2s -14318.0118  2p -12384.8276  3s  -3391.9137  3p  -2829.6157
       3d  -2230.8646  4s   -740.3646  4p   -554.9352  4d   -332.0445  4f    -84.2882
```

The ground state in LAK, on a 14×14×14 mesh, where the Fermi level is at 8.8516 eV. Its core levels, by atom, are:

```
       N       E                     dE             d eps       ncg     rms          rms(c)
DAV:   7     0.565352377715E+02    0.11544E-06   -0.29683E-07  4276   0.189E-02
   1 F= 0.56535238E+02 E0= 0.56536059E+02  d E =-.164322E-02

the core state eigenenergies are
   1-  1s -80985.6348  2s -14339.1474  2p -12408.0455  3s  -3401.1644  3p  -2839.4137
       3d  -2241.9850  4s   -744.5748  4p   -559.0876  4d   -336.2407  4f    -87.8443
```

A level's depth is the Fermi level less its own energy:

| Site | Shell | Depth in r²SCAN (eV) | Depth in LAK (eV) |
| --- | --- | --- | --- |
| Au1 | 4f | 92.670 | 96.696 |

Its holes are made in a supercell of 27 atoms, in which a hole's images lie at least 8.7 Å away. It has no gap, so the electron stays in the cell, at the Fermi level.

A hole in Au1's 4f shell, on a 5×5×5 mesh. The settings with the hole are below, and then the last cycles without it and with it.

```
ENCUT = 450
LREAL = Auto
NBANDS = 165
ISMEAR = 0
SIGMA = 0.1
NELECT = 306.0
METAGGA = R2SCAN
ICORELEVEL = 2
CLNT = 1
CLN = 4
CLL = 3
CLZ = 1

       N       E                     dE             d eps       ncg     rms          rms(c)
DAV:   8    -0.136531378367E+04    0.32066E-04   -0.32675E-04  7665   0.185E-01    0.283E-02
DAV:   9    -0.136531380817E+04   -0.24503E-04   -0.23123E-04  6007   0.398E-02
   1 F= -.13653138E+04 E0= -.13652997E+04  d E =-.281264E-01
the core state eigenenergies are
   1-  1s -80951.3501  2s -14317.4018  2p -12384.2178  3s  -3391.3008  3p  -2829.0028
       3d  -2230.2523  4s   -739.7470  4p   -554.3171  4d   -331.4259  4f    -83.6685

       N       E                     dE             d eps       ncg     rms          rms(c)
DAV:   9    -0.173013749393E+04   -0.49475E-04   -0.13483E-03 10762   0.208E-01    0.510E-01
DAV:  10    -0.173013749863E+04   -0.47039E-05   -0.13297E-04  5232   0.896E-02
   1 F= -.17301375E+04 E0= -.17301057E+04  d E =-.635655E-01
```

VASP's list of core levels for the supercell without the hole has it at -83.6685 eV, and that run has its Fermi level at 9.2103 eV. So the hole adds (-1730.106) − (-1365.300) + (-83.668) − (9.210) = -457.685 eV to the level's depth.

| Site | Depth (eV) | Hole taken from | What it adds (eV) | Sum (eV) |
| --- | --- | --- | --- | --- |
| Au1 | 92.670 | Au1 | -457.685 | -365.015 |

### Shifts

The mean of Cl's sums in CsHg2Cl5, weighted by atoms, is -87.023 eV. So Cl1's line lies at -87.511 − (-87.023) = -0.49 eV from it. The column without the hole is the same difference of the depths alone, and the error bar is how much that changes in LAK.

| Element | Reference | Mean of its sums (eV) |
| --- | --- | --- |
| Cl | CsHg2Cl5 | -87.023 |
| K | KHgCl3 | -138.045 |
| Cs | CsHg2Cl5 | -12.200 |
| Au | CsAuCl4 | -364.376 |
| Hg | CsHg2Cl5 | -396.561 |

| Line | Phase | Site | Atoms | Reference | Shift (eV) | That shell's level, without the hole (eV) | Own hole |
| --- | --- | --- | --- | --- | --- | --- | --- |
| Cl 2p | F1-1 | Cl1 | 1 | CsHg2Cl5 | -0.49 ± 0.01 | -0.38 | no |
| Cl 2p | F1-1 | Cl2 | 1 | CsHg2Cl5 | -0.30 ± <0.01 | -0.24 | yes |
| Cl 2p | F1-1 | Cl3 | 1 | CsHg2Cl5 | +0.37 ± 0.05 | +0.31 | yes |
| Cl 2p | F1-1 | Cl4 | 1 | CsHg2Cl5 | +0.36 ± 0.03 | +0.29 | no |
| Cl 2p | F1-1 | Cl5 | 1 | CsHg2Cl5 | +0.35 ± 0.04 | +0.32 | no |
| Cl 2p | F1-1 | Cl6 | 1 | CsHg2Cl5 | +0.38 ± 0.03 | +0.31 | no |
| Cl 2p | F1-1 | Cl7 | 1 | CsHg2Cl5 | +0.38 ± 0.03 | +0.31 | yes |
| Cl 2p | F1-1 | Cl8 | 1 | CsHg2Cl5 | +0.63 ± 0.03 | +0.47 | yes |
| Cl 2p | F1-1 | Cl9 | 1 | CsHg2Cl5 | +0.55 ± 0.04 | +0.39 | no |
| Cl 2p | F1-1 | Cl10 | 1 | CsHg2Cl5 | +0.43 ± 0.03 | +0.36 | no |
| Cl 2p | F1-1 | Cl11 | 1 | CsHg2Cl5 | +0.49 ± 0.04 | +0.33 | no |
| Cl 2p | F1-1 | Cl12 | 1 | CsHg2Cl5 | -0.48 ± 0.01 | -0.37 | no |
| Cl 2p | F1-1 | Cl13 | 1 | CsHg2Cl5 | +0.32 ± 0.04 | +0.25 | no |
| Cl 2p | F1-1 | Cl14 | 1 | CsHg2Cl5 | +0.39 ± 0.03 | +0.32 | no |
| Cl 2p | F1-1 | Cl15 | 1 | CsHg2Cl5 | +0.49 ± 0.06 | +0.33 | no |
| Cl 2p | F1-1 | Cl16 | 1 | CsHg2Cl5 | +0.47 ± 0.03 | +0.40 | no |
| Cl 2p | F1-1 | Cl17 | 1 | CsHg2Cl5 | +0.39 ± 0.02 | +0.27 | no |
| Cl 2p | F1-1 | Cl18 | 1 | CsHg2Cl5 | +0.39 ± 0.03 | +0.27 | no |
| Cl 2p | F1-1 | Cl19 | 1 | CsHg2Cl5 | -0.54 ± 0.01 | -0.43 | yes |
| Cl 2p | F1-1 | Cl20 | 1 | CsHg2Cl5 | +0.32 ± 0.05 | +0.24 | yes |
| Cl 2p | F1-1 | Cl21 | 1 | CsHg2Cl5 | -0.22 ± <0.01 | -0.35 | no |
| Cl 2p | F1-1 | Cl22 | 1 | CsHg2Cl5 | +0.30 ± 0.03 | +0.18 | yes |
| Cl 2p | F1-1 | Cl23 | 1 | CsHg2Cl5 | +0.38 ± 0.03 | +0.26 | no |
| Cl 2p | F1-1 | Cl24 | 1 | CsHg2Cl5 | +0.46 ± 0.03 | +0.40 | no |
| Cl 2p | F1-1 | Cl25 | 1 | CsHg2Cl5 | +0.46 ± 0.04 | +0.42 | yes |
| Cl 2p | F1-1 | Cl26 | 1 | CsHg2Cl5 | +0.34 ± 0.04 | +0.27 | no |
| Cl 2p | F1-1 | Cl27 | 1 | CsHg2Cl5 | +0.59 ± 0.05 | +0.43 | no |
| Cl 2p | F1-2 | Cl1 | 1 | CsHg2Cl5 | -0.50 ± 0.01 | -0.43 | yes |
| Cl 2p | F1-2 | Cl2 | 1 | CsHg2Cl5 | -0.29 ± <0.01 | -0.23 | yes |
| Cl 2p | F1-2 | Cl3 | 1 | CsHg2Cl5 | +0.37 ± 0.05 | +0.30 | yes |
| Cl 2p | F1-2 | Cl4 | 1 | CsHg2Cl5 | +0.38 ± 0.03 | +0.26 | no |
| Cl 2p | F1-2 | Cl5 | 1 | CsHg2Cl5 | +0.32 ± 0.04 | +0.27 | no |
| Cl 2p | F1-2 | Cl6 | 1 | CsHg2Cl5 | +0.45 ± 0.03 | +0.37 | no |
| Cl 2p | F1-2 | Cl7 | 1 | CsHg2Cl5 | +0.40 ± 0.03 | +0.28 | no |
| Cl 2p | F1-2 | Cl8 | 1 | CsHg2Cl5 | +0.50 ± 0.03 | +0.38 | no |
| Cl 2p | F1-2 | Cl9 | 1 | CsHg2Cl5 | +0.41 ± 0.03 | +0.35 | no |
| Cl 2p | F1-2 | Cl10 | 1 | CsHg2Cl5 | +0.46 ± 0.04 | +0.41 | no |
| Cl 2p | F1-2 | Cl11 | 1 | CsHg2Cl5 | +0.58 ± 0.04 | +0.47 | no |
| Cl 2p | F1-2 | Cl12 | 1 | CsHg2Cl5 | -0.42 ± 0.01 | -0.35 | yes |
| Cl 2p | F1-2 | Cl13 | 1 | CsHg2Cl5 | +0.33 ± 0.04 | +0.28 | no |
| Cl 2p | F1-2 | Cl14 | 1 | CsHg2Cl5 | +0.46 ± 0.03 | +0.41 | no |
| Cl 2p | F1-2 | Cl15 | 1 | CsHg2Cl5 | +0.48 ± 0.06 | +0.36 | no |
| Cl 2p | F1-2 | Cl16 | 1 | CsHg2Cl5 | +0.35 ± 0.02 | +0.30 | no |
| Cl 2p | F1-2 | Cl17 | 1 | CsHg2Cl5 | +0.42 ± 0.03 | +0.31 | no |
| Cl 2p | F1-2 | Cl18 | 1 | CsHg2Cl5 | +0.32 ± 0.04 | +0.27 | no |
| Cl 2p | F1-2 | Cl19 | 1 | CsHg2Cl5 | -0.48 ± 0.01 | -0.41 | no |
| Cl 2p | F1-2 | Cl20 | 1 | CsHg2Cl5 | +0.34 ± 0.05 | +0.27 | yes |
| Cl 2p | F1-2 | Cl21 | 1 | CsHg2Cl5 | -0.42 ± <0.01 | -0.35 | no |
| Cl 2p | F1-2 | Cl22 | 1 | CsHg2Cl5 | +0.29 ± 0.03 | +0.17 | yes |
| Cl 2p | F1-2 | Cl23 | 1 | CsHg2Cl5 | +0.35 ± 0.04 | +0.30 | yes |
| Cl 2p | F1-2 | Cl24 | 1 | CsHg2Cl5 | +0.37 ± 0.03 | +0.30 | no |
| Cl 2p | F1-2 | Cl25 | 1 | CsHg2Cl5 | +0.54 ± 0.04 | +0.49 | yes |
| Cl 2p | F1-2 | Cl26 | 1 | CsHg2Cl5 | +0.28 ± 0.04 | +0.22 | no |
| Cl 2p | F1-2 | Cl27 | 1 | CsHg2Cl5 | +0.56 ± 0.05 | +0.44 | no |
| Cl 2p | CsHg2Cl5 | Cl1 | 2 | CsHg2Cl5 | -0.62 ± 0.01 | -0.51 | yes |
| Cl 2p | CsHg2Cl5 | Cl2 | 2 | CsHg2Cl5 | -0.17 ± 0.02 | -0.21 | yes |
| Cl 2p | CsHg2Cl5 | Cl3 | 2 | CsHg2Cl5 | +0.18 ± 0.01 | +0.07 | yes |
| Cl 2p | CsHg2Cl5 | Cl4 | 2 | CsHg2Cl5 | +0.28 ± 0.02 | +0.17 | no |
| Cl 2p | CsHg2Cl5 | Cl5 | 2 | CsHg2Cl5 | +0.33 ± 0.01 | +0.48 | yes |
| Cl 2p | KHgCl3 | Cl1 | 4 | CsHg2Cl5 | +0.16 ± 0.04 | +0.31 | yes |
| Cl 2p | KHgCl3 | Cl2 | 4 | CsHg2Cl5 | -0.27 ± 0.03 | -0.29 | yes |
| Cl 2p | KHgCl3 | Cl3 | 4 | CsHg2Cl5 | +0.31 ± 0.01 | +0.19 | yes |
| Cl 2p | CsAuCl4 | Cl1 | 4 | CsHg2Cl5 | +0.13 ± 0.02 | +0.21 | no |
| Cl 2p | CsAuCl4 | Cl2 | 4 | CsHg2Cl5 | +0.05 ± 0.05 | +0.13 | yes |
| Cl 2p | KAuCl4 | Cl1 | 4 | CsHg2Cl5 | +0.25 ± 0.03 | +0.27 | no |
| Cl 2p | KAuCl4 | Cl2 | 4 | CsHg2Cl5 | +0.11 ± 0.03 | +0.13 | yes |
| Cl 2p | KAuCl4 | Cl3 | 4 | CsHg2Cl5 | +0.33 ± 0.02 | +0.42 | yes |
| Cl 2p | KAuCl4 | Cl4 | 4 | CsHg2Cl5 | +0.44 ± 0.03 | +0.49 | yes |
| K 2p | F1-1 | K1 | 1 | KHgCl3 | +0.04 ± 0.01 | +0.01 | yes |
| K 2p | F1-1 | K2 | 1 | KHgCl3 | -0.08 ± <0.01 | -0.11 | yes |
| K 2p | F1-1 | K3 | 1 | KHgCl3 | -0.06 ± 0.01 | -0.09 | no |
| K 2p | F1-1 | K4 | 1 | KHgCl3 | +0.01 ± 0.01 | -0.02 | no |
| K 2p | F1-2 | K1 | 1 | KHgCl3 | +0.08 ± 0.01 | -0.01 | no |
| K 2p | F1-2 | K2 | 1 | KHgCl3 | -0.08 ± <0.01 | -0.12 | yes |
| K 2p | F1-2 | K3 | 1 | KHgCl3 | +0.04 ± 0.01 | -0.05 | no |
| K 2p | F1-2 | K4 | 1 | KHgCl3 | +0.09 ± 0.01 | +0.01 | yes |
| K 2p | KAuCl4 | K1 | 4 | KHgCl3 | -0.30 ± 0.01 | -0.27 | yes |
| Cs 3d | F1-1 | Cs1 | 1 | CsHg2Cl5 | +0.15 ± 0.02 | +0.13 | yes |
| Cs 3d | F1-1 | Cs2 | 1 | CsHg2Cl5 | +0.12 ± 0.02 | +0.09 | no |
| Cs 3d | F1-1 | Cs3 | 1 | CsHg2Cl5 | -0.05 ± 0.01 | +0.01 | yes |
| Cs 3d | F1-2 | Cs1 | 1 | CsHg2Cl5 | -0.08 ± 0.01 | -0.02 | yes |
| Cs 3d | F1-2 | Cs2 | 1 | CsHg2Cl5 | +0.13 ± 0.02 | +0.10 | no |
| Cs 3d | F1-2 | Cs3 | 1 | CsHg2Cl5 | +0.17 ± 0.02 | +0.14 | yes |
| Cs 3d | CsAuCl4 | Cs1 | 2 | CsHg2Cl5 | -0.14 ± 0.01 | -0.08 | yes |
| Au 4f | F1-1 | Au1 | 1 | CsAuCl4 | -1.44 ± 0.04 | -1.91 | yes |
| Au 4f | F1-1 | Au2 | 1 | CsAuCl4 | -1.37 ± 0.04 | -1.84 | yes |
| Au 4f | F1-2 | Au1 | 1 | CsAuCl4 | -1.40 ± 0.03 | -1.87 | yes |
| Au 4f | F1-2 | Au2 | 1 | CsAuCl4 | -1.42 ± 0.04 | -1.88 | yes |
| Au 4f | KAuCl4 | Au1 | 2 | CsAuCl4 | +0.03 ± 0.45 | +0.00 | yes |
| Au 4f | KAuCl4 | Au2 | 2 | CsAuCl4 | +0.12 ± 0.45 | +0.17 | yes |
| Au 4f | Au | Au1 | 1 | CsAuCl4 | -0.64 ± 0.05 | +0.25 | yes |
| Hg 4f | F1-1 | Hg1 | 1 | CsHg2Cl5 | +0.44 ± 0.02 | +0.40 | yes |
| Hg 4f | F1-1 | Hg2 | 1 | CsHg2Cl5 | +0.25 ± 0.02 | +0.35 | no |
| Hg 4f | F1-1 | Hg3 | 1 | CsHg2Cl5 | +0.27 ± 0.02 | +0.24 | yes |
| Hg 4f | F1-1 | Hg4 | 1 | CsHg2Cl5 | +0.16 ± 0.02 | +0.16 | yes |
| Hg 4f | F1-1 | Hg5 | 1 | CsHg2Cl5 | +0.37 ± 0.02 | +0.34 | no |
| Hg 4f | F1-1 | Hg6 | 1 | CsHg2Cl5 | +0.39 ± 0.02 | +0.35 | no |
| Hg 4f | F1-1 | Hg7 | 1 | CsHg2Cl5 | +0.21 ± 0.03 | +0.32 | no |
| Hg 4f | F1-1 | Hg8 | 1 | CsHg2Cl5 | +0.19 ± 0.02 | +0.30 | yes |
| Hg 4f | F1-1 | Hg9 | 1 | CsHg2Cl5 | +0.22 ± 0.03 | +0.33 | yes |
| Hg 4f | F1-2 | Hg1 | 1 | CsHg2Cl5 | +0.41 ± 0.02 | +0.36 | no |
| Hg 4f | F1-2 | Hg2 | 1 | CsHg2Cl5 | +0.22 ± 0.02 | +0.31 | no |
| Hg 4f | F1-2 | Hg3 | 1 | CsHg2Cl5 | +0.25 ± 0.02 | +0.22 | yes |
| Hg 4f | F1-2 | Hg4 | 1 | CsHg2Cl5 | +0.24 ± 0.02 | +0.22 | yes |
| Hg 4f | F1-2 | Hg5 | 1 | CsHg2Cl5 | +0.37 ± 0.02 | +0.32 | no |
| Hg 4f | F1-2 | Hg6 | 1 | CsHg2Cl5 | +0.43 ± 0.02 | +0.39 | yes |
| Hg 4f | F1-2 | Hg7 | 1 | CsHg2Cl5 | +0.21 ± 0.03 | +0.31 | no |
| Hg 4f | F1-2 | Hg8 | 1 | CsHg2Cl5 | +0.26 ± 0.03 | +0.35 | yes |
| Hg 4f | F1-2 | Hg9 | 1 | CsHg2Cl5 | +0.23 ± 0.03 | +0.32 | no |
| Hg 4f | CsHg2Cl5 | Hg1 | 2 | CsHg2Cl5 | +0.11 ± 0.01 | +0.10 | yes |
| Hg 4f | CsHg2Cl5 | Hg2 | 2 | CsHg2Cl5 | -0.11 ± 0.01 | -0.10 | yes |
| Hg 4f | KHgCl3 | Hg1 | 4 | CsHg2Cl5 | -0.13 ± 0.01 | -0.16 | yes |

Where a hole closes the gap in one of two crystals that are compared, that crystal's correction for images is added to the ± of that line's shifts and spacings, and where it does in both, the difference between their corrections is.

The spacing of two elements' lines needs no valence top, and no correction for images while both holes stay compact, so its change from a competing phase is the surer mark. Its error bar is how much the same change, taken from the depths alone, differs in LAK.

| Lines | Phase | Competing phase | Difference of the mean sums (eV) | The same in the competing phase (eV) | Change (eV) |
| --- | --- | --- | --- | --- | --- |
| K 2p − Cl 2p | F1-1 | KHgCl3 | -51.309 | -51.087 | -0.22 ± 0.04 |
| K 2p − Cl 2p | F1-1 | KAuCl4 | -51.309 | -51.602 | +0.29 ± <0.01 |
| K 2p − Cl 2p | F1-2 | KHgCl3 | -51.245 | -51.087 | -0.16 ± 0.04 |
| K 2p − Cl 2p | F1-2 | KAuCl4 | -51.245 | -51.602 | +0.36 ± <0.01 |
| Cs 3d − Cl 2p | F1-1 | CsHg2Cl5 | 74.626 | 74.823 | -0.20 ± 0.01 |
| Cs 3d − Cl 2p | F1-1 | CsAuCl4 | 74.626 | 74.596 | +0.03 ± 0.01 |
| Cs 3d − Cl 2p | F1-2 | CsHg2Cl5 | 74.641 | 74.823 | -0.18 ± 0.01 |
| Cs 3d − Cl 2p | F1-2 | CsAuCl4 | 74.641 | 74.596 | +0.04 ± 0.01 |
| Au 4f − Cl 2p | F1-1 | CsAuCl4 | -279.023 | -277.439 | -1.58 ± 0.03 |
| Au 4f − Cl 2p | F1-1 | KAuCl4 | -279.023 | -277.559 | -1.46 ± 0.49 |
| Au 4f − Cl 2p | F1-2 | CsAuCl4 | -279.013 | -277.439 | -1.57 ± 0.03 |
| Au 4f − Cl 2p | F1-2 | KAuCl4 | -279.013 | -277.559 | -1.45 ± 0.48 |
| Hg 4f − Cl 2p | F1-1 | CsHg2Cl5 | -309.526 | -309.538 | +0.01 ± 0.01 |
| Hg 4f − Cl 2p | F1-1 | KHgCl3 | -309.526 | -309.737 | +0.21 ± 0.01 |
| Hg 4f − Cl 2p | F1-2 | CsHg2Cl5 | -309.500 | -309.538 | +0.04 ± 0.01 |
| Hg 4f − Cl 2p | F1-2 | KHgCl3 | -309.500 | -309.737 | +0.24 ± 0.01 |
| Au 4f − K 2p | F1-1 | KAuCl4 | -227.714 | -225.957 | -1.76 ± 0.48 |
| Au 4f − K 2p | F1-2 | KAuCl4 | -227.768 | -225.957 | -1.81 ± 0.48 |
| Hg 4f − K 2p | F1-1 | KHgCl3 | -258.217 | -258.650 | +0.43 ± 0.03 |
| Hg 4f − K 2p | F1-2 | KHgCl3 | -258.255 | -258.650 | +0.39 ± 0.03 |
| Au 4f − Cs 3d | F1-1 | CsAuCl4 | -353.648 | -352.035 | -1.61 ± 0.04 |
| Au 4f − Cs 3d | F1-2 | CsAuCl4 | -353.654 | -352.035 | -1.62 ± 0.04 |
| Hg 4f − Cs 3d | F1-1 | CsHg2Cl5 | -384.152 | -384.361 | +0.21 ± <0.01 |
| Hg 4f − Cs 3d | F1-2 | CsHg2Cl5 | -384.140 | -384.361 | +0.22 ± 0.01 |

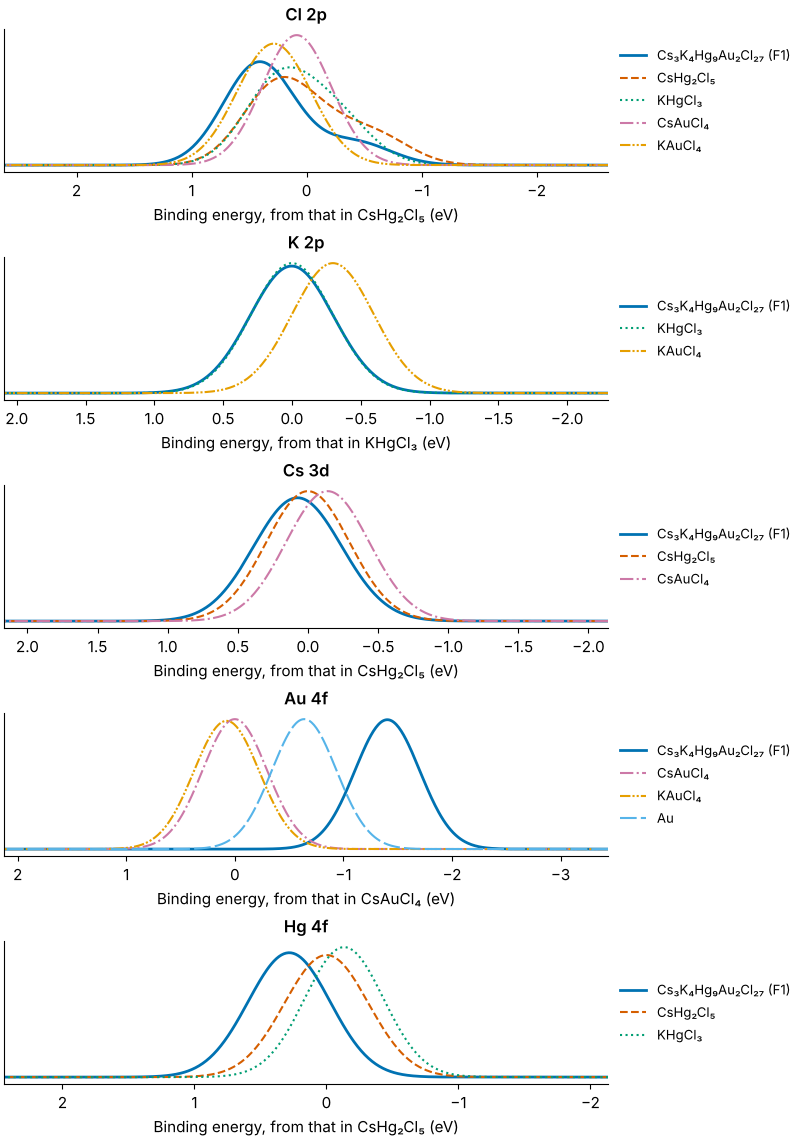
The core-level photoemission lines of Cs3K4Hg9Au2Cl27 (F1) and of its competing phases, with a core hole, in r²SCAN. Each crystal's energies are counted from its own valence top, or Fermi level if it has no gap, so unless both are metals, an offset between two crystals' lines includes the difference between those zeros. Each panel's zero is the mean line of the phase that its axis names. Lines are drawn 0.7 eV wide, without spin–orbit partners or satellites.

### Wall times

Each is the whole time from the start to the converged result. Like runs can differ several times over from one machine to another.

```
VASP, r²SCAN, core levels, Cs3K4Hg9Au2Cl27 (F1-1), 45 atoms, 500 eV, 3×3×2 k-points: 31.5 min on 60 virtual CPU cores (AMD EPYC)
VASP, LAK, core levels, Cs3K4Hg9Au2Cl27 (F1-1), 45 atoms, 500 eV, 3×3×2 k-points: 7.7 min on 60 virtual CPU cores (AMD EPYC)
VASP, r²SCAN, permittivity, Cs3K4Hg9Au2Cl27 (F1-1), 45 atoms, 450 eV, 3×3×2 k-points: 22.2 min on 60 virtual CPU cores (Intel(R) Xeon(R) Processor)
VASP, r²SCAN, ground state and a hole in Cl2's 2p, Cs3K4Hg9Au2Cl27 (F1-1), 90 atoms, 450 eV, 2×2×1 k-points: 10.7 min on 60 virtual CPU cores (AMD EPYC)
VASP, r²SCAN, ground state and a hole in Cl3's 2p, Cs3K4Hg9Au2Cl27 (F1-1), 90 atoms, 450 eV, 2×2×1 k-points: 17.3 min on 60 virtual CPU cores (Intel(R) Xeon(R) Processor)
VASP, r²SCAN, ground state and a hole in Cl7's 2p, Cs3K4Hg9Au2Cl27 (F1-1), 90 atoms, 450 eV, 2×2×1 k-points: 8.8 min on 60 virtual CPU cores (Intel(R) Xeon(R) Processor)
VASP, r²SCAN, ground state and a hole in Cl8's 2p, Cs3K4Hg9Au2Cl27 (F1-1), 90 atoms, 450 eV, 2×2×1 k-points: 8.8 min on 60 virtual CPU cores (Intel(R) Xeon(R) Processor)
VASP, r²SCAN, ground state and a hole in Cl19's 2p, Cs3K4Hg9Au2Cl27 (F1-1), 90 atoms, 450 eV, 2×2×1 k-points: 20.7 min on 60 virtual CPU cores (AMD EPYC)
VASP, r²SCAN, ground state and a hole in Cl20's 2p, Cs3K4Hg9Au2Cl27 (F1-1), 90 atoms, 450 eV, 2×2×1 k-points: 26.3 min on 60 virtual CPU cores (Intel(R) Xeon(R) Processor)
VASP, r²SCAN, ground state and a hole in Cl22's 2p, Cs3K4Hg9Au2Cl27 (F1-1), 90 atoms, 450 eV, 2×2×1 k-points: 20.2 min on 60 virtual CPU cores (AMD EPYC)
VASP, r²SCAN, ground state and a hole in Cl25's 2p, Cs3K4Hg9Au2Cl27 (F1-1), 90 atoms, 450 eV, 2×2×1 k-points: 33.2 min on 16 virtual CPU cores (Intel(R) Xeon(R) Processor)
VASP, r²SCAN, ground state and a hole in K1's 2p, Cs3K4Hg9Au2Cl27 (F1-1), 90 atoms, 450 eV, 2×2×1 k-points: 11.6 min on 60 virtual CPU cores (Intel(R) Xeon(R) Processor)
VASP, r²SCAN, ground state and a hole in K2's 2p, Cs3K4Hg9Au2Cl27 (F1-1), 90 atoms, 450 eV, 2×2×1 k-points: 26.8 min on 16 virtual CPU cores (AMD EPYC)
VASP, r²SCAN, ground state and a hole in Cs1's 3d, Cs3K4Hg9Au2Cl27 (F1-1), 90 atoms, 450 eV, 2×2×1 k-points: 55.0 min on 16 virtual CPU cores (AMD EPYC)
VASP, r²SCAN, ground state and a hole in Cs3's 3d, Cs3K4Hg9Au2Cl27 (F1-1), 90 atoms, 450 eV, 2×2×1 k-points: 44.9 min on 16 virtual CPU cores (Intel(R) Xeon(R) Processor)
VASP, r²SCAN, ground state and a hole in Au1's 4f, Cs3K4Hg9Au2Cl27 (F1-1), 90 atoms, 450 eV, 2×2×1 k-points: 25.3 min on 16 virtual CPU cores (AMD EPYC)
VASP, r²SCAN, ground state and a hole in Au2's 4f, Cs3K4Hg9Au2Cl27 (F1-1), 90 atoms, 450 eV, 2×2×1 k-points: 32.7 min on 16 virtual CPU cores (AMD EPYC)
VASP, r²SCAN, ground state and a hole in Hg1's 4f, Cs3K4Hg9Au2Cl27 (F1-1), 90 atoms, 450 eV, 2×2×1 k-points: 51.0 min on 16 virtual CPU cores (Intel(R) Xeon(R) Processor)
VASP, r²SCAN, ground state and a hole in Hg3's 4f, Cs3K4Hg9Au2Cl27 (F1-1), 90 atoms, 450 eV, 2×2×1 k-points: 31.9 min on 16 virtual CPU cores (Intel(R) Xeon(R) Processor @ 2.80GHz)
VASP, r²SCAN, ground state and a hole in Hg4's 4f, Cs3K4Hg9Au2Cl27 (F1-1), 90 atoms, 450 eV, 2×2×1 k-points: 50.8 min on 16 virtual CPU cores (Intel(R) Xeon(R) Processor)
VASP, r²SCAN, ground state and a hole in Hg8's 4f, Cs3K4Hg9Au2Cl27 (F1-1), 90 atoms, 450 eV, 2×2×1 k-points: 36.5 min on 16 virtual CPU cores (AMD EPYC)
VASP, r²SCAN, ground state and a hole in Hg9's 4f, Cs3K4Hg9Au2Cl27 (F1-1), 90 atoms, 450 eV, 2×2×1 k-points: 25.4 min on 16 virtual CPU cores (AMD EPYC)
VASP, r²SCAN, core levels, Cs3K4Hg9Au2Cl27 (F1-2), 45 atoms, 500 eV, 3×3×2 k-points: 6.2 min on 60 virtual CPU cores (AMD EPYC)
VASP, LAK, core levels, Cs3K4Hg9Au2Cl27 (F1-2), 45 atoms, 500 eV, 3×3×2 k-points: 15.9 min on 60 virtual CPU cores (Intel(R) Xeon(R) Processor)
VASP, r²SCAN, permittivity, Cs3K4Hg9Au2Cl27 (F1-2), 45 atoms, 450 eV, 3×3×2 k-points: 21.4 min on 60 virtual CPU cores (AMD EPYC)
VASP, r²SCAN, ground state and a hole in Cl1's 2p, Cs3K4Hg9Au2Cl27 (F1-2), 90 atoms, 450 eV, 2×2×1 k-points: 9.0 min on 60 virtual CPU cores (Intel(R) Xeon(R) Processor)
VASP, r²SCAN, ground state and a hole in Cl2's 2p, Cs3K4Hg9Au2Cl27 (F1-2), 90 atoms, 450 eV, 2×2×1 k-points: 19.1 min on 60 virtual CPU cores (AMD EPYC)
VASP, r²SCAN, ground state and a hole in Cl3's 2p, Cs3K4Hg9Au2Cl27 (F1-2), 90 atoms, 450 eV, 2×2×1 k-points: 12.3 min on 60 virtual CPU cores (Intel(R) Xeon(R) Processor)
VASP, r²SCAN, ground state and a hole in Cl12's 2p, Cs3K4Hg9Au2Cl27 (F1-2), 90 atoms, 450 eV, 2×2×1 k-points: 18.6 min on 60 virtual CPU cores (AMD EPYC)
VASP, r²SCAN, ground state and a hole in Cl20's 2p, Cs3K4Hg9Au2Cl27 (F1-2), 90 atoms, 450 eV, 2×2×1 k-points: 14.9 min on 60 virtual CPU cores (Intel(R) Xeon(R) Processor)
VASP, r²SCAN, ground state and a hole in Cl22's 2p, Cs3K4Hg9Au2Cl27 (F1-2), 90 atoms, 450 eV, 2×2×1 k-points: 9.8 min on 60 virtual CPU cores (Intel(R) Xeon(R) Processor)
VASP, r²SCAN, ground state and a hole in Cl23's 2p, Cs3K4Hg9Au2Cl27 (F1-2), 90 atoms, 450 eV, 2×2×1 k-points: 7.9 min on 60 virtual CPU cores (Intel(R) Xeon(R) Processor)
VASP, r²SCAN, ground state and a hole in Cl25's 2p, Cs3K4Hg9Au2Cl27 (F1-2), 90 atoms, 450 eV, 2×2×1 k-points: 25.4 min on 60 virtual CPU cores (Intel(R) Xeon(R) Processor)
VASP, r²SCAN, ground state and a hole in K2's 2p, Cs3K4Hg9Au2Cl27 (F1-2), 90 atoms, 450 eV, 2×2×1 k-points: 9.0 min on 60 virtual CPU cores (Intel(R) Xeon(R) Processor)
VASP, r²SCAN, ground state and a hole in K4's 2p, Cs3K4Hg9Au2Cl27 (F1-2), 90 atoms, 450 eV, 2×2×1 k-points: 9.4 min on 60 virtual CPU cores (Intel(R) Xeon(R) Processor)
VASP, r²SCAN, ground state and a hole in Cs1's 3d, Cs3K4Hg9Au2Cl27 (F1-2), 90 atoms, 450 eV, 2×2×1 k-points: 23.3 min on 60 virtual CPU cores (Intel(R) Xeon(R) Processor)
VASP, r²SCAN, ground state and a hole in Cs3's 3d, Cs3K4Hg9Au2Cl27 (F1-2), 90 atoms, 450 eV, 2×2×1 k-points: 23.0 min on 60 virtual CPU cores (Intel(R) Xeon(R) Processor)
VASP, r²SCAN, ground state and a hole in Au1's 4f, Cs3K4Hg9Au2Cl27 (F1-2), 90 atoms, 450 eV, 2×2×1 k-points: 19.7 min on 60 virtual CPU cores (Intel(R) Xeon(R) Processor)
VASP, r²SCAN, ground state and a hole in Au2's 4f, Cs3K4Hg9Au2Cl27 (F1-2), 90 atoms, 450 eV, 2×2×1 k-points: 17.2 min on 60 virtual CPU cores (Intel(R) Xeon(R) Processor)
VASP, r²SCAN, ground state and a hole in Hg3's 4f, Cs3K4Hg9Au2Cl27 (F1-2), 90 atoms, 450 eV, 2×2×1 k-points: 10.0 min on 60 virtual CPU cores (Intel(R) Xeon(R) Processor)
VASP, r²SCAN, ground state and a hole in Hg4's 4f, Cs3K4Hg9Au2Cl27 (F1-2), 90 atoms, 450 eV, 2×2×1 k-points: 13.2 min on 60 virtual CPU cores (Intel(R) Xeon(R) Processor)
VASP, r²SCAN, ground state and a hole in Hg6's 4f, Cs3K4Hg9Au2Cl27 (F1-2), 90 atoms, 450 eV, 2×2×1 k-points: 10.3 min on 60 virtual CPU cores (Intel(R) Xeon(R) Processor)
VASP, r²SCAN, ground state and a hole in Hg8's 4f, Cs3K4Hg9Au2Cl27 (F1-2), 90 atoms, 450 eV, 2×2×1 k-points: 15.1 min on 60 virtual CPU cores (Intel(R) Xeon(R) Processor)
VASP, r²SCAN, core levels, CsHg2Cl5, 16 atoms, 500 eV, 4×3×3 k-points: 3.0 min on 16 virtual CPU cores (Intel(R) Xeon(R) Processor @ 2.80GHz)
VASP, LAK, core levels, CsHg2Cl5, 16 atoms, 500 eV, 4×3×3 k-points: 3.1 min on 16 virtual CPU cores (Intel(R) Xeon(R) Processor)
VASP, r²SCAN, permittivity, CsHg2Cl5, 16 atoms, 450 eV, 5×4×3 k-points: 4.3 min on 16 virtual CPU cores (Intel(R) Xeon(R) Processor)
VASP, r²SCAN, ground state and a hole in Cl1's 2p, CsHg2Cl5, 32 atoms, 450 eV, 2×2×2 k-points: 4.6 min on 16 virtual CPU cores (AMD EPYC)
VASP, r²SCAN, ground state and a hole in Cl2's 2p, CsHg2Cl5, 32 atoms, 450 eV, 2×2×2 k-points: 4.3 min on 16 virtual CPU cores (AMD EPYC)
VASP, r²SCAN, ground state and a hole in Cl3's 2p, CsHg2Cl5, 32 atoms, 450 eV, 2×2×2 k-points: 4.5 min on 16 virtual CPU cores (AMD EPYC)
VASP, r²SCAN, ground state and a hole in Cl5's 2p, CsHg2Cl5, 32 atoms, 450 eV, 2×2×2 k-points: 4.8 min on 16 virtual CPU cores (Intel(R) Xeon(R) Processor)
VASP, r²SCAN, ground state and a hole in Cs1's 3d, CsHg2Cl5, 32 atoms, 450 eV, 2×2×2 k-points: 4.8 min on 16 virtual CPU cores (AMD EPYC)
VASP, r²SCAN, ground state and a hole in Hg1's 4f, CsHg2Cl5, 32 atoms, 450 eV, 2×2×2 k-points: 5.3 min on 16 virtual CPU cores (Intel(R) Xeon(R) Processor @ 2.80GHz)
VASP, r²SCAN, ground state and a hole in Hg2's 4f, CsHg2Cl5, 32 atoms, 450 eV, 2×2×2 k-points: 8.4 min on 16 virtual CPU cores (Intel(R) Xeon(R) Processor)
VASP, r²SCAN, core levels, KHgCl3, 20 atoms, 500 eV, 6×3×2 k-points: 4.2 min on 16 virtual CPU cores (AMD EPYC)
VASP, LAK, core levels, KHgCl3, 20 atoms, 500 eV, 6×3×2 k-points: 3.9 min on 16 virtual CPU cores (AMD EPYC)
VASP, r²SCAN, permittivity, KHgCl3, 20 atoms, 450 eV, 6×3×2 k-points: 4.4 min on 16 virtual CPU cores (AMD EPYC)
VASP, r²SCAN, ground state and a hole in Cl1's 2p, KHgCl3, 60 atoms, 450 eV, 2×2×2 k-points: 5.9 min on 60 virtual CPU cores (Intel(R) Xeon(R) Processor)
VASP, r²SCAN, ground state and a hole in Cl2's 2p, KHgCl3, 60 atoms, 450 eV, 2×2×2 k-points: 7.3 min on 60 virtual CPU cores (Intel(R) Xeon(R) Processor)
VASP, r²SCAN, ground state and a hole in Cl3's 2p, KHgCl3, 60 atoms, 450 eV, 2×2×2 k-points: 6.9 min on 60 virtual CPU cores (Intel(R) Xeon(R) Processor)
VASP, r²SCAN, ground state and a hole in K1's 2p, KHgCl3, 60 atoms, 450 eV, 2×2×2 k-points: 7.7 min on 60 virtual CPU cores (Intel(R) Xeon(R) Processor)
VASP, r²SCAN, ground state and a hole in Hg1's 4f, KHgCl3, 60 atoms, 450 eV, 2×2×2 k-points: 8.6 min on 60 virtual CPU cores (AMD EPYC)
VASP, r²SCAN, core levels, CsAuCl4, 12 atoms, 500 eV, 4×4×3 k-points: 2.6 min on 16 virtual CPU cores (Intel(R) Xeon(R) Processor)
VASP, LAK, core levels, CsAuCl4, 12 atoms, 500 eV, 4×4×3 k-points: 2.1 min on 16 virtual CPU cores (Intel(R) Xeon(R) Processor)
VASP, r²SCAN, permittivity, CsAuCl4, 12 atoms, 450 eV, 5×5×3 k-points: 4.6 min on 16 virtual CPU cores (AMD EPYC)
VASP, r²SCAN, ground state and a hole in Cl2's 2p, CsAuCl4, 36 atoms, 450 eV, 3×3×2 k-points: 6.6 min on 16 virtual CPU cores (AMD EPYC)
VASP, r²SCAN, ground state and a hole in Cs1's 3d, CsAuCl4, 36 atoms, 450 eV, 3×3×2 k-points: 7.6 min on 16 virtual CPU cores (AMD EPYC)
VASP, r²SCAN, ground state and a hole in Au1's 4f, CsAuCl4, 36 atoms, 450 eV, 3×3×2 k-points: 7.3 min on 16 virtual CPU cores (AMD EPYC)
VASP, r²SCAN, core levels, KAuCl4, 24 atoms, 500 eV, 4×3×2 k-points: 2.6 min on 16 virtual CPU cores (Intel(R) Xeon(R) Processor)
VASP, LAK, core levels, KAuCl4, 24 atoms, 500 eV, 4×3×2 k-points: 4.2 min on 16 virtual CPU cores (AMD EPYC)
VASP, r²SCAN, permittivity, KAuCl4, 24 atoms, 450 eV, 5×3×3 k-points: 7.2 min on 16 virtual CPU cores (Intel(R) Xeon(R) Processor)
VASP, r²SCAN, ground state and a hole in Cl2's 2p, KAuCl4, 48 atoms, 450 eV, 3×2×2 k-points: 3.3 min on 60 virtual CPU cores (AMD EPYC)
VASP, r²SCAN, ground state and a hole in Cl3's 2p, KAuCl4, 48 atoms, 450 eV, 3×2×2 k-points: 3.5 min on 60 virtual CPU cores (Intel(R) Xeon(R) Processor)
VASP, r²SCAN, ground state and a hole in Cl4's 2p, KAuCl4, 48 atoms, 450 eV, 3×2×2 k-points: 11.6 min on 60 virtual CPU cores (Intel(R) Xeon(R) Processor)
VASP, r²SCAN, ground state and a hole in K1's 2p, KAuCl4, 48 atoms, 450 eV, 3×2×2 k-points: 9.5 min on 60 virtual CPU cores (Intel(R) Xeon(R) Processor)
VASP, r²SCAN, ground state and a hole in Au1's 4f, KAuCl4, 48 atoms, 450 eV, 3×2×2 k-points: 5.4 min on 60 virtual CPU cores (Intel(R) Xeon(R) Processor)
VASP, r²SCAN, ground state and a hole in Au2's 4f, KAuCl4, 48 atoms, 450 eV, 3×2×2 k-points: 14.0 min on 60 virtual CPU cores (AMD EPYC)
VASP, r²SCAN, core levels, Au, 1 atoms, 500 eV, 14×14×14 k-points: 0.22 min on 16 virtual CPU cores (AMD EPYC)
VASP, LAK, core levels, Au, 1 atoms, 500 eV, 14×14×14 k-points: 0.17 min on 16 virtual CPU cores (Intel(R) Xeon(R) Processor)
VASP, r²SCAN, ground state and a hole in Au1's 4f, Au, 27 atoms, 450 eV, 5×5×5 k-points: 8.8 min on 16 virtual CPU cores (AMD EPYC)
```

## Valence photoemission of Cs3K4Hg9Au2Cl27, polymorph F1

An X-ray ejects a valence electron from close to a nucleus, where its orbital is much as in the free atom. So the spectrum is the density of filled states, with each element's s, p, d and f parts weighted by that atomic shell's cross-section: I(E) = Σ (σ/s) × D(E), with s the share that is explained below. The weights fall at different rates as the photons harden, so two photon energies tell the orbitals apart.

The states are from r²SCAN, at a cutoff of 500 eV, on the structure that r²SCAN+rVV10 relaxed, and are repeated in LAK, a meta-GGA of another design, for an error bar. Their energies are Kohn–Sham levels, which put localised bands at too small a binding energy. Spin–orbit splitting, satellites, lifetimes and the angle of emission are left out. Spectra are broadened to 0.6 eV at half height.

A cross-section is for a whole electron, while D(E) counts only the part of each state that lies inside the atoms' spheres. So each cross-section is divided by the share of the free atom's orbital that lies inside the same sphere. That is rough where the share is small, as for a cation's empty outer shells.

Nothing bound by more than 34 eV is shown.

Orderings of polymorph F1: F1-1, P1, 45 atoms, standing for orderings with 51% of the polymorph's weight at 300 K; F1-2, P1, 45 atoms, standing for orderings with 38% of the polymorph's weight at 300 K. Taken as metals: Au.

For reference, CsHg2Cl5, KHgCl3, CsAuCl4, KAuCl4 and Au are relaxed in the same way and put through the same calculation. They made up the lowest mixture of competing phases at 0 K in the learned potential of the structure search. DFT may favour another mixture, so a sample that split could hold other phases, with other spectra.

The cross-sections are calculated for free atoms in their ground configurations, in the Hartree–Fock–Slater model, without relativity. For each electron of a shell l they are σ = (4π²αω/3)[l R(l − 1)² + (l + 1) R(l + 1)²]/(2l + 1), with R the radial dipole integral to the continuum. Each orbital is given the cross-section of the element's outermost shell of that kind. Where the filled s or p shell beneath is in the valence too, states within 6 eV of that deep band's peak are given the deep shell's cross-section instead. A d or f part with no such shell in the valence is mostly the neighbours' tails, and gets no weight.

| Shell | Level in the free atom (eV) | Barns per electron at 1.5 keV | Barns per electron at 6 keV | Radius set for the sphere (Å) | Share inside it |
| --- | --- | --- | --- | --- | --- |
| Cl 3s | -24.7 | 1230 | 44.4 | 1.1 | 0.851 |
| Cl 3p | -12.3 | 378 | 3.89 | 1.1 | 0.719 |
| K 4s | -4.2 | 92.7 | 3.65 | 1.45 | 0.0918 |
| K 3s | -40.2 | 1890 | 75.2 | 1.45 | 0.992 |
| K 4p | -2.7 | 19.1 | 0.226 | 1.45 | 0.0236 |
| K 3p | -23.6 | 799 | 9.34 | 1.45 | 0.975 |
| Cs 6s | -3.6 | 82.7 | 5.76 | 1.45 | 0.0378 |
| Cs 5s | -28.9 | 1290 | 89.7 | 1.45 | 0.938 |
| Cs 6p | -2.4 | 39.5 | 1.93 | 1.45 | 0.0165 |
| Cs 5p | -17.1 | 1140 | 55.5 | 1.45 | 0.856 |
| Au 6s | -6.5 | 273 | 21.2 | 1.36 | 0.304 |
| Au 6p | -3.3 | 84.4 | 5.98 | 1.36 | 0.0732 |
| Au 5d | -12.6 | 2590 | 94.9 | 1.36 | 0.938 |
| Hg 6s | -7.7 | 355 | 27.6 | 1.32 | 0.361 |
| Hg 6p | -3.6 | 130 | 9.32 | 1.32 | 0.107 |
| Hg 5d | -17.3 | 2990 | 113 | 1.32 | 0.955 |
| K 3d | -1.8 | 2.96 | 0.00784 | 1.45 | 0.185 |

### Cs3K4Hg9Au2Cl27, polymorph F1, ordering F1-1

In r²SCAN, on a 3×3×2 mesh, the highest filled level is at 0.6828 eV. The settings and the last cycles are below, and then, as a sample of VASP's projections, those of the highest filled band at the first k-point. The atoms are 27 Cl, 4 K, 3 Cs, 2 Au, 9 Hg, in that order.

```
ENCUT = 500
ISMEAR = 0
SIGMA = 0.03
METAGGA = R2SCAN
LORBIT = 1
RWIGS = 1.1 1.45 1.45 1.36 1.32

       N       E                     dE             d eps       ncg     rms          rms(c)
DAV:   7    -0.875068293552E+03   -0.45389E-04   -0.65246E-04  7140   0.950E-02    0.872E-02
DAV:   8    -0.875068250574E+03    0.42979E-04   -0.14967E-04  5650   0.117E-01
   1 F= -.87506825E+03 E0= -.87506825E+03  d E =-.588149E-42

band   235 # energy    0.64960855 # occ.  2.00000000
ion      s     py     pz     px    dxy    dyz    dz2    dxz  x2-y2  fy3x2   fxyz   fyz2    fz3   fxz2   fzx2    fx3    tot
    1  0.000  0.008  0.014  0.009  0.000  0.000  0.000  0.000  0.000  0.000  0.000  0.000  0.000  0.000  0.000  0.000  0.032
    2  0.000  0.015  0.006  0.002  0.000  0.000  0.000  0.000  0.000  0.000  0.000  0.000  0.000  0.000  0.000  0.000  0.023
    3  0.000  0.010  0.015  0.027  0.000  0.000  0.000  0.000  0.000  0.000  0.000  0.000  0.000  0.000  0.000  0.000  0.052
    4  0.000  0.000  0.001  0.004  0.000  0.000  0.000  0.000  0.000  0.000  0.000  0.000  0.000  0.000  0.000  0.000  0.005
    5  0.000  0.000  0.007  0.005  0.000  0.000  0.000  0.000  0.000  0.000  0.000  0.000  0.000  0.000  0.000  0.000  0.013
    6  0.000  0.016  0.029  0.008  0.000  0.000  0.000  0.000  0.000  0.000  0.000  0.000  0.000  0.000  0.000  0.000  0.053
    7  0.000  0.001  0.005  0.003  0.000  0.000  0.000  0.000  0.000  0.000  0.000  0.000  0.000  0.000  0.000  0.000  0.010
    8  0.000  0.001  0.000  0.002  0.000  0.000  0.000  0.000  0.000  0.000  0.000  0.000  0.000  0.000  0.000  0.000  0.003
    9  0.000  0.001  0.003  0.004  0.000  0.000  0.000  0.000  0.000  0.000  0.000  0.000  0.000  0.000  0.000  0.000  0.008
   10  0.000  0.003  0.001  0.000  0.000  0.000  0.000  0.000  0.000  0.000  0.000  0.000  0.000  0.000  0.000  0.000  0.004
   11  0.000  0.001  0.002  0.006  0.000  0.000  0.000  0.000  0.000  0.000  0.000  0.000  0.000  0.000  0.000  0.000  0.010
   12  0.000  0.003  0.000  0.000  0.000  0.000  0.000  0.000  0.000  0.000  0.000  0.000  0.000  0.000  0.000  0.000  0.003
   13  0.000  0.002  0.000  0.003  0.000  0.000  0.000  0.000  0.000  0.000  0.000  0.000  0.000  0.000  0.000  0.000  0.005
   14  0.000  0.000  0.001  0.009  0.000  0.000  0.000  0.000  0.000  0.000  0.000  0.000  0.000  0.000  0.000  0.000  0.010
   15  0.000  0.000  0.002  0.003  0.000  0.000  0.000  0.000  0.000  0.000  0.000  0.000  0.000  0.000  0.000  0.000  0.006
   16  0.000  0.001  0.000  0.005  0.000  0.000  0.000  0.000  0.000  0.000  0.000  0.000  0.000  0.000  0.000  0.000  0.006
   17  0.000  0.000  0.002  0.013  0.000  0.000  0.000  0.000  0.000  0.000  0.000  0.000  0.000  0.000  0.000  0.000  0.015
   18  0.000  0.005  0.001  0.002  0.000  0.000  0.000  0.000  0.000  0.000  0.000  0.000  0.000  0.000  0.000  0.000  0.008
   19  0.000  0.018  0.014  0.012  0.000  0.000  0.000  0.000  0.000  0.000  0.000  0.000  0.000  0.000  0.000  0.000  0.044
   20  0.000  0.020  0.025  0.008  0.000  0.000  0.000  0.000  0.000  0.000  0.000  0.000  0.000  0.000  0.000  0.000  0.053
   21  0.000  0.006  0.003  0.001  0.000  0.000  0.000  0.000  0.000  0.000  0.000  0.000  0.000  0.000  0.000  0.000  0.010
   22  0.000  0.000  0.001  0.001  0.000  0.000  0.000  0.000  0.000  0.000  0.000  0.000  0.000  0.000  0.000  0.000  0.002
   23  0.000  0.001  0.004  0.003  0.000  0.000  0.000  0.000  0.000  0.000  0.000  0.000  0.000  0.000  0.000  0.000  0.007
   24  0.000  0.009  0.019  0.031  0.000  0.000  0.000  0.000  0.000  0.000  0.000  0.000  0.000  0.000  0.000  0.000  0.058
   25  0.000  0.000  0.000  0.005  0.000  0.000  0.000  0.000  0.000  0.000  0.000  0.000  0.000  0.000  0.000  0.000  0.006
   26  0.000  0.000  0.004  0.002  0.000  0.000  0.000  0.000  0.000  0.000  0.000  0.000  0.000  0.000  0.000  0.000  0.006
   27  0.000  0.001  0.000  0.000  0.000  0.000  0.000  0.000  0.000  0.000  0.000  0.000  0.000  0.000  0.000  0.000  0.001
   28  0.000  0.000  0.000  0.000  0.000  0.000  0.000  0.000  0.000  0.000  0.000  0.000  0.000  0.000  0.000  0.000  0.000
   29  0.000  0.000  0.000  0.000  0.000  0.000  0.000  0.000  0.000  0.000  0.000  0.000  0.000  0.000  0.000  0.000  0.000
   30  0.000  0.000  0.000  0.000  0.000  0.000  0.000  0.000  0.000  0.000  0.000  0.000  0.000  0.000  0.000  0.000  0.000
   31  0.000  0.000  0.000  0.000  0.000  0.000  0.000  0.000  0.000  0.000  0.000  0.000  0.000  0.000  0.000  0.000  0.000
   32  0.000  0.000  0.000  0.000  0.000  0.000  0.000  0.000  0.000  0.000  0.000  0.000  0.000  0.000  0.000  0.000  0.000
   33  0.000  0.000  0.000  0.000  0.000  0.000  0.000  0.000  0.000  0.000  0.000  0.000  0.000  0.000  0.000  0.000  0.000
   34  0.000  0.000  0.000  0.000  0.000  0.000  0.000  0.000  0.000  0.000  0.000  0.000  0.000  0.000  0.000  0.000  0.000
   35  0.004  0.000  0.000  0.000  0.013  0.032  0.000  0.014  0.026  0.000  0.000  0.000  0.000  0.000  0.000  0.000  0.090
   36  0.007  0.000  0.000  0.000  0.007  0.000  0.012  0.019  0.064  0.000  0.000  0.000  0.000  0.000  0.000  0.000  0.109
   37  0.001  0.000  0.000  0.000  0.002  0.001  0.000  0.002  0.001  0.000  0.000  0.000  0.000  0.000  0.000  0.000  0.007
   38  0.002  0.000  0.000  0.000  0.000  0.000  0.000  0.009  0.006  0.000  0.000  0.000  0.000  0.000  0.000  0.000  0.018
   39  0.000  0.000  0.000  0.000  0.001  0.001  0.000  0.000  0.000  0.000  0.000  0.000  0.000  0.000  0.000  0.000  0.002
   40  0.002  0.000  0.000  0.000  0.000  0.000  0.000  0.008  0.007  0.000  0.000  0.000  0.000  0.000  0.000  0.000  0.019
   41  0.003  0.000  0.000  0.000  0.001  0.000  0.003  0.002  0.006  0.000  0.000  0.000  0.000  0.000  0.000  0.000  0.015
   42  0.004  0.000  0.000  0.000  0.003  0.002  0.000  0.009  0.001  0.000  0.000  0.000  0.000  0.000  0.000  0.000  0.019
   43  0.001  0.000  0.000  0.000  0.001  0.000  0.000  0.004  0.003  0.000  0.000  0.000  0.000  0.000  0.000  0.000  0.009
   44  0.001  0.000  0.000  0.000  0.000  0.000  0.000  0.007  0.002  0.000  0.000  0.000  0.000  0.000  0.000  0.000  0.010
   45  0.000  0.000  0.000  0.000  0.000  0.000  0.000  0.003  0.000  0.000  0.000  0.000  0.000  0.000  0.000  0.000  0.004
tot    0.026  0.126  0.160  0.167  0.029  0.037  0.017  0.078  0.116  0.000  0.000  0.000  0.000  0.000  0.000  0.000  0.757
```

In LAK, on a 3×3×2 mesh, the highest filled level is at 0.6749 eV. The settings and the last cycles are below, and then, as a sample of VASP's projections, those of the highest filled band at the first k-point. The atoms are 27 Cl, 4 K, 3 Cs, 2 Au, 9 Hg, in that order.

```
ENCUT = 500
ISMEAR = 0
SIGMA = 0.03
METAGGA = LAK
LORBIT = 1
RWIGS = 1.1 1.45 1.45 1.36 1.32

       N       E                     dE             d eps       ncg     rms          rms(c)
DAV:   8     0.701510303211E+03    0.92677E-04   -0.27131E-04  6400   0.135E-01    0.753E-02
DAV:   9     0.701510318980E+03    0.15769E-04   -0.10650E-04  4550   0.427E-02
   1 F= 0.70151032E+03 E0= 0.70151032E+03  d E =-.700123E-40

band   235 # energy    0.63596056 # occ.  2.00000000
ion      s     py     pz     px    dxy    dyz    dz2    dxz  x2-y2  fy3x2   fxyz   fyz2    fz3   fxz2   fzx2    fx3    tot
    1  0.000  0.001  0.016  0.010  0.000  0.000  0.000  0.000  0.000  0.000  0.000  0.000  0.000  0.000  0.000  0.000  0.027
    2  0.000  0.036  0.017  0.005  0.000  0.000  0.000  0.000  0.000  0.000  0.000  0.000  0.000  0.000  0.000  0.000  0.059
    3  0.000  0.001  0.002  0.014  0.000  0.000  0.000  0.000  0.000  0.000  0.000  0.000  0.000  0.000  0.000  0.000  0.018
    4  0.000  0.001  0.001  0.007  0.000  0.000  0.000  0.000  0.000  0.000  0.000  0.000  0.000  0.000  0.000  0.000  0.009
    5  0.000  0.000  0.009  0.013  0.000  0.000  0.000  0.000  0.000  0.000  0.000  0.000  0.000  0.000  0.000  0.000  0.023
    6  0.000  0.002  0.008  0.006  0.000  0.000  0.000  0.000  0.000  0.000  0.000  0.000  0.000  0.000  0.000  0.000  0.016
    7  0.000  0.001  0.011  0.007  0.000  0.000  0.000  0.000  0.000  0.000  0.000  0.000  0.000  0.000  0.000  0.000  0.019
    8  0.000  0.001  0.000  0.000  0.000  0.000  0.000  0.000  0.000  0.000  0.000  0.000  0.000  0.000  0.000  0.000  0.001
    9  0.000  0.000  0.001  0.004  0.000  0.000  0.000  0.000  0.000  0.000  0.000  0.000  0.000  0.000  0.000  0.000  0.005
   10  0.000  0.002  0.000  0.001  0.000  0.000  0.000  0.000  0.000  0.000  0.000  0.000  0.000  0.000  0.000  0.000  0.003
   11  0.000  0.000  0.002  0.003  0.000  0.000  0.000  0.000  0.000  0.000  0.000  0.000  0.000  0.000  0.000  0.000  0.004
   12  0.000  0.000  0.004  0.004  0.000  0.000  0.000  0.000  0.000  0.000  0.000  0.000  0.000  0.000  0.000  0.000  0.008
   13  0.000  0.002  0.003  0.007  0.000  0.000  0.000  0.000  0.000  0.000  0.000  0.000  0.000  0.000  0.000  0.000  0.011
   14  0.000  0.000  0.001  0.002  0.000  0.000  0.000  0.000  0.000  0.000  0.000  0.000  0.000  0.000  0.000  0.000  0.003
   15  0.000  0.000  0.003  0.002  0.000  0.000  0.000  0.000  0.000  0.000  0.000  0.000  0.000  0.000  0.000  0.000  0.006
   16  0.000  0.001  0.000  0.000  0.000  0.000  0.000  0.000  0.000  0.000  0.000  0.000  0.000  0.000  0.000  0.000  0.001
   17  0.000  0.000  0.003  0.010  0.000  0.000  0.000  0.000  0.000  0.000  0.000  0.000  0.000  0.000  0.000  0.000  0.014
   18  0.000  0.004  0.003  0.009  0.000  0.000  0.000  0.000  0.000  0.000  0.000  0.000  0.000  0.000  0.000  0.000  0.015
   19  0.000  0.035  0.009  0.007  0.000  0.000  0.000  0.000  0.000  0.000  0.000  0.000  0.000  0.000  0.000  0.000  0.052
   20  0.000  0.003  0.004  0.007  0.000  0.000  0.000  0.000  0.000  0.000  0.000  0.000  0.000  0.000  0.000  0.000  0.014
   21  0.000  0.021  0.000  0.000  0.000  0.000  0.000  0.000  0.000  0.000  0.000  0.000  0.000  0.000  0.000  0.000  0.022
   22  0.000  0.000  0.001  0.002  0.000  0.000  0.000  0.000  0.000  0.000  0.000  0.000  0.000  0.000  0.000  0.000  0.004
   23  0.000  0.000  0.010  0.010  0.000  0.000  0.000  0.000  0.000  0.000  0.000  0.000  0.000  0.000  0.000  0.000  0.020
   24  0.000  0.000  0.003  0.017  0.000  0.000  0.000  0.000  0.000  0.000  0.000  0.000  0.000  0.000  0.000  0.000  0.020
   25  0.000  0.000  0.009  0.013  0.000  0.000  0.000  0.000  0.000  0.000  0.000  0.000  0.000  0.000  0.000  0.000  0.023
   26  0.000  0.000  0.003  0.003  0.000  0.000  0.000  0.000  0.000  0.000  0.000  0.000  0.000  0.000  0.000  0.000  0.007
   27  0.000  0.000  0.001  0.000  0.000  0.000  0.000  0.000  0.000  0.000  0.000  0.000  0.000  0.000  0.000  0.000  0.001
   28  0.000  0.000  0.000  0.000  0.000  0.000  0.000  0.000  0.000  0.000  0.000  0.000  0.000  0.000  0.000  0.000  0.000
   29  0.000  0.000  0.000  0.000  0.000  0.000  0.000  0.000  0.000  0.000  0.000  0.000  0.000  0.000  0.000  0.000  0.000
   30  0.000  0.000  0.000  0.000  0.000  0.000  0.000  0.000  0.000  0.000  0.000  0.000  0.000  0.000  0.000  0.000  0.000
   31  0.000  0.000  0.000  0.000  0.000  0.000  0.000  0.000  0.000  0.000  0.000  0.000  0.000  0.000  0.000  0.000  0.000
   32  0.000  0.000  0.000  0.000  0.000  0.000  0.000  0.000  0.000  0.000  0.000  0.000  0.000  0.000  0.000  0.000  0.000
   33  0.000  0.000  0.000  0.000  0.000  0.000  0.000  0.000  0.000  0.000  0.000  0.000  0.000  0.000  0.000  0.000  0.000
   34  0.000  0.000  0.000  0.000  0.000  0.000  0.000  0.000  0.000  0.000  0.000  0.000  0.000  0.000  0.000  0.000  0.001
   35  0.024  0.000  0.000  0.000  0.044  0.029  0.009  0.001  0.007  0.000  0.000  0.000  0.000  0.000  0.000  0.000  0.114
   36  0.015  0.000  0.000  0.000  0.024  0.005  0.010  0.005  0.030  0.000  0.000  0.000  0.000  0.000  0.000  0.000  0.090
   37  0.000  0.000  0.000  0.000  0.000  0.000  0.000  0.000  0.000  0.000  0.000  0.000  0.000  0.000  0.000  0.000  0.001
   38  0.004  0.000  0.000  0.000  0.001  0.000  0.000  0.020  0.011  0.000  0.000  0.000  0.000  0.000  0.000  0.000  0.036
   39  0.000  0.000  0.000  0.000  0.001  0.001  0.000  0.001  0.002  0.000  0.000  0.000  0.000  0.000  0.000  0.000  0.006
   40  0.002  0.000  0.000  0.000  0.001  0.002  0.000  0.006  0.009  0.000  0.000  0.000  0.000  0.000  0.000  0.000  0.020
   41  0.000  0.000  0.000  0.000  0.000  0.000  0.000  0.000  0.001  0.000  0.000  0.000  0.000  0.000  0.000  0.000  0.002
   42  0.002  0.000  0.000  0.000  0.001  0.001  0.000  0.005  0.000  0.000  0.000  0.000  0.000  0.000  0.000  0.000  0.009
   43  0.002  0.000  0.000  0.000  0.001  0.000  0.000  0.008  0.002  0.000  0.000  0.000  0.000  0.000  0.000  0.000  0.013
   44  0.002  0.000  0.000  0.000  0.001  0.000  0.000  0.026  0.007  0.000  0.000  0.000  0.000  0.000  0.000  0.000  0.037
   45  0.002  0.000  0.000  0.000  0.001  0.000  0.000  0.013  0.003  0.000  0.000  0.000  0.000  0.000  0.000  0.000  0.019
tot    0.055  0.113  0.126  0.166  0.074  0.039  0.021  0.085  0.073  0.000  0.000  0.000  0.000  0.000  0.000  0.000  0.754
```

The filled states of r²SCAN, per eV and atom, summed from VASP's projections with a Gaussian of standard deviation 0.15 eV, and the two spectra in barns per eV and atom, are below. Rows with next to no filled states are left out.

| Binding energy (eV) | Cl s | Cl p | Cl d | K s | K p | Cs s | Cs p | Au s | Au p | Au d | Hg s | Hg p | Hg d | At 1.5 keV | At 6 keV |
| --- | --- | --- | --- | --- | --- | --- | --- | --- | --- | --- | --- | --- | --- | --- | --- |
| -0.4 | 0.000 | 0.002 | 0.000 | 0.000 | 0.000 | 0.000 | 0.000 | 0.000 | 0.000 | 0.001 | 0.000 | 0.000 | 0.000 | 58.2 | 1.89 |
| -0.2 | 0.000 | 0.038 | 0.000 | 0.000 | 0.000 | 0.000 | 0.000 | 0.002 | 0.000 | 0.015 | 0.001 | 0.000 | 0.009 | 208 | 6.69 |
| 0.0 | 0.000 | 0.207 | 0.000 | 0.000 | 0.000 | 0.000 | 0.000 | 0.009 | 0.000 | 0.095 | 0.005 | 0.001 | 0.038 | 443 | 14.1 |
| 0.2 | 0.001 | 0.335 | 0.001 | 0.000 | 0.000 | 0.000 | 0.001 | 0.010 | 0.000 | 0.154 | 0.007 | 0.001 | 0.049 | 608 | 18.7 |
| 0.4 | 0.000 | 0.359 | 0.000 | 0.000 | 0.000 | 0.000 | 0.001 | 0.008 | 0.000 | 0.079 | 0.006 | 0.002 | 0.045 | 652 | 18.5 |
| 0.6 | 0.000 | 0.653 | 0.000 | 0.000 | 0.000 | 0.000 | 0.004 | 0.010 | 0.000 | 0.042 | 0.006 | 0.003 | 0.055 | 707 | 17.7 |
| 0.8 | 0.001 | 0.963 | 0.000 | 0.000 | 0.001 | 0.000 | 0.008 | 0.009 | 0.000 | 0.043 | 0.005 | 0.003 | 0.067 | 806 | 18.7 |
| 1.0 | 0.001 | 0.990 | 0.000 | 0.000 | 0.002 | 0.000 | 0.009 | 0.004 | 0.001 | 0.045 | 0.004 | 0.003 | 0.073 | 874 | 20.3 |
| 1.2 | 0.001 | 0.843 | 0.000 | 0.000 | 0.002 | 0.000 | 0.009 | 0.002 | 0.001 | 0.066 | 0.003 | 0.004 | 0.067 | 924 | 23 |
| 1.4 | 0.001 | 0.733 | 0.000 | 0.001 | 0.003 | 0.000 | 0.009 | 0.002 | 0.001 | 0.141 | 0.004 | 0.005 | 0.060 | 1010 | 27.5 |
| 1.6 | 0.002 | 0.636 | 0.000 | 0.001 | 0.003 | 0.001 | 0.008 | 0.002 | 0.001 | 0.246 | 0.005 | 0.007 | 0.055 | 1050 | 30.5 |
| 1.8 | 0.002 | 0.550 | 0.000 | 0.001 | 0.002 | 0.000 | 0.006 | 0.002 | 0.002 | 0.197 | 0.006 | 0.009 | 0.044 | 926 | 27.1 |
| 2.0 | 0.003 | 0.495 | 0.000 | 0.001 | 0.002 | 0.000 | 0.006 | 0.002 | 0.005 | 0.075 | 0.007 | 0.010 | 0.032 | 699 | 19.9 |
| 2.2 | 0.004 | 0.463 | 0.000 | 0.001 | 0.001 | 0.000 | 0.005 | 0.002 | 0.008 | 0.035 | 0.009 | 0.016 | 0.025 | 532 | 14.5 |
| 2.4 | 0.004 | 0.454 | 0.000 | 0.000 | 0.001 | 0.000 | 0.004 | 0.002 | 0.008 | 0.031 | 0.008 | 0.025 | 0.019 | 463 | 12.7 |
| 2.6 | 0.004 | 0.387 | 0.001 | 0.000 | 0.001 | 0.000 | 0.003 | 0.001 | 0.003 | 0.039 | 0.010 | 0.027 | 0.015 | 462 | 13.4 |
| 2.8 | 0.003 | 0.329 | 0.001 | 0.000 | 0.001 | 0.000 | 0.003 | 0.001 | 0.001 | 0.076 | 0.018 | 0.024 | 0.022 | 503 | 15.7 |
| 3.0 | 0.002 | 0.258 | 0.001 | 0.000 | 0.001 | 0.000 | 0.002 | 0.001 | 0.000 | 0.116 | 0.020 | 0.017 | 0.024 | 532 | 17.8 |
| 3.2 | 0.003 | 0.165 | 0.001 | 0.000 | 0.000 | 0.000 | 0.001 | 0.001 | 0.001 | 0.111 | 0.028 | 0.007 | 0.030 | 506 | 17.9 |
| 3.4 | 0.004 | 0.112 | 0.000 | 0.000 | 0.000 | 0.000 | 0.001 | 0.001 | 0.001 | 0.058 | 0.048 | 0.003 | 0.048 | 443 | 16.7 |
| 3.6 | 0.005 | 0.097 | 0.000 | 0.000 | 0.000 | 0.000 | 0.000 | 0.001 | 0.001 | 0.023 | 0.062 | 0.002 | 0.057 | 383 | 15.2 |
| 3.8 | 0.006 | 0.095 | 0.000 | 0.000 | 0.000 | 0.000 | 0.001 | 0.001 | 0.001 | 0.014 | 0.067 | 0.001 | 0.059 | 332 | 13.7 |
| 4.0 | 0.004 | 0.077 | 0.000 | 0.000 | 0.000 | 0.000 | 0.001 | 0.002 | 0.000 | 0.011 | 0.057 | 0.001 | 0.049 | 265 | 11 |
| 4.2 | 0.002 | 0.043 | 0.000 | 0.000 | 0.000 | 0.000 | 0.000 | 0.001 | 0.000 | 0.006 | 0.033 | 0.000 | 0.027 | 187 | 7.67 |
| 4.4 | 0.001 | 0.016 | 0.000 | 0.000 | 0.000 | 0.000 | 0.000 | 0.001 | 0.000 | 0.008 | 0.006 | 0.000 | 0.007 | 163 | 6.25 |
| 4.6 | 0.005 | 0.052 | 0.001 | 0.000 | 0.000 | 0.000 | 0.001 | 0.008 | 0.000 | 0.046 | 0.001 | 0.000 | 0.017 | 269 | 9.82 |
| 4.8 | 0.005 | 0.062 | 0.001 | 0.000 | 0.000 | 0.000 | 0.001 | 0.009 | 0.000 | 0.056 | 0.001 | 0.000 | 0.041 | 639 | 23.7 |
| 5.0 | 0.002 | 0.018 | 0.000 | 0.000 | 0.000 | 0.000 | 0.001 | 0.002 | 0.000 | 0.014 | 0.001 | 0.000 | 0.281 | 1600 | 60 |
| 5.2 | 0.002 | 0.021 | 0.000 | 0.000 | 0.000 | 0.000 | 0.002 | 0.002 | 0.000 | 0.006 | 0.003 | 0.000 | 1.049 | 3180 | 120 |
| 5.4 | 0.003 | 0.046 | 0.001 | 0.000 | 0.000 | 0.000 | 0.016 | 0.003 | 0.000 | 0.008 | 0.005 | 0.000 | 1.646 | 4620 | 174 |
| 5.6 | 0.002 | 0.069 | 0.003 | 0.000 | 0.000 | 0.000 | 0.063 | 0.002 | 0.000 | 0.006 | 0.003 | 0.000 | 1.894 | 5020 | 190 |
| 5.8 | 0.003 | 0.060 | 0.003 | 0.000 | 0.000 | 0.000 | 0.143 | 0.000 | 0.000 | 0.003 | 0.001 | 0.000 | 1.342 | 4100 | 157 |
| 6.0 | 0.010 | 0.046 | 0.001 | 0.000 | 0.000 | 0.000 | 0.429 | 0.000 | 0.000 | 0.001 | 0.001 | 0.000 | 0.442 | 2760 | 108 |
| 6.2 | 0.018 | 0.075 | 0.002 | 0.000 | 0.000 | 0.000 | 0.516 | 0.000 | 0.000 | 0.001 | 0.004 | 0.000 | 0.309 | 1950 | 77.7 |
| 6.4 | 0.027 | 0.119 | 0.004 | 0.000 | 0.001 | 0.000 | 0.196 | 0.000 | 0.000 | 0.000 | 0.008 | 0.000 | 0.443 | 1560 | 61.2 |
| 6.6 | 0.020 | 0.096 | 0.004 | 0.000 | 0.001 | 0.000 | 0.067 | 0.000 | 0.000 | 0.000 | 0.007 | 0.000 | 0.331 | 1120 | 42.7 |
| 6.8 | 0.007 | 0.038 | 0.001 | 0.000 | 0.000 | 0.000 | 0.023 | 0.000 | 0.000 | 0.000 | 0.003 | 0.000 | 0.119 | 590 | 22.3 |
| 7.0 | 0.001 | 0.005 | 0.000 | 0.000 | 0.000 | 0.000 | 0.003 | 0.000 | 0.000 | 0.000 | 0.000 | 0.000 | 0.016 | 211 | 7.91 |
| 7.2 | 0.000 | 0.000 | 0.000 | 0.000 | 0.000 | 0.000 | 0.000 | 0.000 | 0.000 | 0.000 | 0.000 | 0.000 | 0.001 | 48.1 | 1.8 |
| 11.2 | 0.000 | 0.000 | 0.000 | 0.000 | 0.004 | 0.000 | 0.000 | 0.000 | 0.000 | 0.000 | 0.000 | 0.000 | 0.000 | 78 | 0.951 |
| 11.4 | 0.002 | 0.000 | 0.000 | 0.000 | 0.139 | 0.000 | 0.000 | 0.000 | 0.000 | 0.000 | 0.000 | 0.000 | 0.000 | 280 | 3.41 |
| 11.6 | 0.009 | 0.001 | 0.000 | 0.000 | 0.883 | 0.000 | 0.000 | 0.000 | 0.000 | 0.000 | 0.000 | 0.000 | 0.000 | 554 | 6.73 |
| 11.8 | 0.010 | 0.002 | 0.000 | 0.000 | 1.118 | 0.000 | 0.000 | 0.000 | 0.000 | 0.000 | 0.000 | 0.000 | 0.000 | 605 | 7.34 |
| 12.0 | 0.002 | 0.000 | 0.000 | 0.000 | 0.289 | 0.000 | 0.000 | 0.000 | 0.000 | 0.000 | 0.000 | 0.000 | 0.000 | 365 | 4.43 |
| 12.2 | 0.000 | 0.000 | 0.000 | 0.000 | 0.015 | 0.000 | 0.000 | 0.000 | 0.000 | 0.000 | 0.000 | 0.000 | 0.000 | 122 | 1.48 |
| 13.2 | 0.016 | 0.000 | 0.000 | 0.000 | 0.000 | 0.000 | 0.000 | 0.000 | 0.000 | 0.000 | 0.000 | 0.000 | 0.000 | 103 | 3.74 |
| 13.4 | 0.165 | 0.000 | 0.000 | 0.000 | 0.000 | 0.000 | 0.000 | 0.000 | 0.000 | 0.000 | 0.000 | 0.000 | 0.001 | 263 | 9.5 |
| 13.6 | 0.382 | 0.000 | 0.000 | 0.000 | 0.001 | 0.000 | 0.000 | 0.000 | 0.000 | 0.000 | 0.000 | 0.001 | 0.003 | 414 | 15 |
| 13.8 | 0.261 | 0.000 | 0.000 | 0.000 | 0.001 | 0.000 | 0.000 | 0.000 | 0.000 | 0.000 | 0.000 | 0.001 | 0.002 | 528 | 19.1 |
| 14.0 | 0.395 | 0.001 | 0.000 | 0.000 | 0.002 | 0.000 | 0.000 | 0.000 | 0.002 | 0.000 | 0.000 | 0.003 | 0.001 | 767 | 27.9 |
| 14.2 | 0.888 | 0.002 | 0.000 | 0.000 | 0.005 | 0.000 | 0.000 | 0.001 | 0.003 | 0.002 | 0.002 | 0.009 | 0.004 | 1110 | 40.5 |
| 14.4 | 0.952 | 0.003 | 0.000 | 0.000 | 0.006 | 0.000 | 0.000 | 0.003 | 0.001 | 0.005 | 0.007 | 0.007 | 0.014 | 1270 | 46.2 |
| 14.6 | 0.789 | 0.004 | 0.000 | 0.000 | 0.005 | 0.000 | 0.000 | 0.002 | 0.000 | 0.004 | 0.012 | 0.002 | 0.026 | 1090 | 39.8 |
| 14.8 | 0.409 | 0.002 | 0.000 | 0.000 | 0.003 | 0.000 | 0.000 | 0.001 | 0.000 | 0.001 | 0.009 | 0.000 | 0.017 | 684 | 25 |
| 15.0 | 0.078 | 0.000 | 0.000 | 0.000 | 0.000 | 0.000 | 0.000 | 0.000 | 0.000 | 0.000 | 0.002 | 0.000 | 0.004 | 293 | 10.7 |
| 15.2 | 0.004 | 0.000 | 0.000 | 0.000 | 0.000 | 0.000 | 0.000 | 0.000 | 0.000 | 0.000 | 0.000 | 0.000 | 0.000 | 79.3 | 2.91 |
| 19.2 | 0.000 | 0.000 | 0.000 | 0.000 | 0.000 | 0.016 | 0.000 | 0.000 | 0.000 | 0.000 | 0.000 | 0.000 | 0.000 | 88.9 | 6.17 |
| 19.4 | 0.000 | 0.000 | 0.000 | 0.000 | 0.000 | 0.165 | 0.000 | 0.000 | 0.000 | 0.000 | 0.000 | 0.000 | 0.000 | 202 | 14 |
| 19.6 | 0.000 | 0.000 | 0.000 | 0.000 | 0.000 | 0.301 | 0.000 | 0.000 | 0.000 | 0.000 | 0.000 | 0.000 | 0.000 | 251 | 17.4 |
| 19.8 | 0.000 | 0.000 | 0.000 | 0.000 | 0.000 | 0.100 | 0.000 | 0.000 | 0.000 | 0.000 | 0.000 | 0.000 | 0.000 | 169 | 11.7 |
| 20.0 | 0.000 | 0.000 | 0.000 | 0.000 | 0.000 | 0.006 | 0.000 | 0.000 | 0.000 | 0.000 | 0.000 | 0.000 | 0.000 | 62.1 | 4.31 |
| 28.6 | 0.000 | 0.000 | 0.000 | 0.011 | 0.000 | 0.000 | 0.000 | 0.000 | 0.000 | 0.000 | 0.000 | 0.000 | 0.000 | 132 | 5.26 |
| 28.8 | 0.000 | 0.000 | 0.000 | 0.160 | 0.000 | 0.000 | 0.000 | 0.000 | 0.000 | 0.000 | 0.000 | 0.000 | 0.000 | 345 | 13.7 |
| 29.0 | 0.000 | 0.000 | 0.000 | 0.425 | 0.000 | 0.000 | 0.000 | 0.000 | 0.000 | 0.000 | 0.000 | 0.000 | 0.000 | 493 | 19.6 |
| 29.2 | 0.000 | 0.000 | 0.000 | 0.220 | 0.000 | 0.000 | 0.000 | 0.000 | 0.000 | 0.000 | 0.000 | 0.000 | 0.000 | 387 | 15.4 |
| 29.4 | 0.000 | 0.000 | 0.000 | 0.022 | 0.000 | 0.000 | 0.000 | 0.000 | 0.000 | 0.000 | 0.000 | 0.000 | 0.000 | 168 | 6.66 |

The peaks at 1.5 keV are below. A peak's place in LAK is the energy that has the same share of the electrons above it.

| Phase | Binding energy (eV) | In LAK (eV) | Height (b/eV per atom) | Made of |
| --- | --- | --- | --- | --- |
| F1-1 | 1.6 ± <0.1 | 1.6 | 1050 | Au d 49%, Cl p 32%, Hg d 16% |
| F1-1 | 5.6 ± <0.1 | 5.6 | 5020 | Hg d 96% |
| F1-1 | 11.7 ± 0.1 | 11.8 | 624 | K p 98% |
| F1-1 | 14.4 ± 0.2 | 14.6 | 1270 | Cl s 94% |
| F1-1 | 29.0 ± 0.4 | 29.4 | 493 | K s 100% |

### Cs3K4Hg9Au2Cl27, polymorph F1, ordering F1-2

In r²SCAN, on a 3×3×2 mesh, the highest filled level is at 0.6802 eV. The settings and the last cycles are below, and then, as a sample of VASP's projections, those of the highest filled band at the first k-point. The atoms are 27 Cl, 4 K, 3 Cs, 2 Au, 9 Hg, in that order.

```
ENCUT = 500
ISMEAR = 0
SIGMA = 0.03
METAGGA = R2SCAN
LORBIT = 1
RWIGS = 1.1 1.45 1.45 1.36 1.32

       N       E                     dE             d eps       ncg     rms          rms(c)
DAV:   7    -0.875068852707E+03   -0.48700E-04   -0.57328E-04  6790   0.891E-02    0.764E-02
DAV:   8    -0.875068819561E+03    0.33146E-04   -0.83515E-05  4710   0.964E-02
   1 F= -.87506882E+03 E0= -.87506882E+03  d E =-.164857E-23

band   235 # energy    0.64934935 # occ.  2.00000000
ion      s     py     pz     px    dxy    dyz    dz2    dxz  x2-y2  fy3x2   fxyz   fyz2    fz3   fxz2   fzx2    fx3    tot
    1  0.000  0.013  0.004  0.003  0.000  0.000  0.000  0.000  0.000  0.000  0.000  0.000  0.000  0.000  0.000  0.000  0.020
    2  0.000  0.001  0.001  0.000  0.000  0.000  0.000  0.000  0.000  0.000  0.000  0.000  0.000  0.000  0.000  0.000  0.002
    3  0.000  0.016  0.021  0.026  0.000  0.000  0.000  0.000  0.000  0.000  0.000  0.000  0.000  0.000  0.000  0.000  0.063
    4  0.000  0.002  0.000  0.001  0.000  0.000  0.000  0.000  0.000  0.000  0.000  0.000  0.000  0.000  0.000  0.000  0.003
    5  0.000  0.000  0.005  0.000  0.000  0.000  0.000  0.000  0.000  0.000  0.000  0.000  0.000  0.000  0.000  0.000  0.006
    6  0.000  0.024  0.025  0.030  0.000  0.000  0.000  0.000  0.000  0.000  0.000  0.000  0.000  0.000  0.000  0.000  0.080
    7  0.000  0.001  0.000  0.000  0.000  0.000  0.000  0.000  0.000  0.000  0.000  0.000  0.000  0.000  0.000  0.000  0.002
    8  0.000  0.002  0.002  0.006  0.000  0.000  0.000  0.000  0.000  0.000  0.000  0.000  0.000  0.000  0.000  0.000  0.010
    9  0.000  0.002  0.004  0.002  0.000  0.000  0.000  0.000  0.000  0.000  0.000  0.000  0.000  0.000  0.000  0.000  0.008
   10  0.000  0.002  0.002  0.003  0.000  0.000  0.000  0.000  0.000  0.000  0.000  0.000  0.000  0.000  0.000  0.000  0.007
   11  0.000  0.001  0.001  0.006  0.000  0.000  0.000  0.000  0.000  0.000  0.000  0.000  0.000  0.000  0.000  0.000  0.007
   12  0.000  0.010  0.003  0.003  0.000  0.000  0.000  0.000  0.000  0.000  0.000  0.000  0.000  0.000  0.000  0.000  0.016
   13  0.000  0.001  0.001  0.000  0.000  0.000  0.000  0.000  0.000  0.000  0.000  0.000  0.000  0.000  0.000  0.000  0.002
   14  0.000  0.000  0.000  0.009  0.000  0.000  0.000  0.000  0.000  0.000  0.000  0.000  0.000  0.000  0.000  0.000  0.010
   15  0.000  0.001  0.000  0.001  0.000  0.000  0.000  0.000  0.000  0.000  0.000  0.000  0.000  0.000  0.000  0.000  0.002
   16  0.000  0.001  0.000  0.010  0.000  0.000  0.000  0.000  0.000  0.000  0.000  0.000  0.000  0.000  0.000  0.000  0.012
   17  0.000  0.000  0.000  0.006  0.000  0.000  0.000  0.000  0.000  0.000  0.000  0.000  0.000  0.000  0.000  0.000  0.006
   18  0.000  0.005  0.000  0.000  0.000  0.000  0.000  0.000  0.000  0.000  0.000  0.000  0.000  0.000  0.000  0.000  0.005
   19  0.000  0.002  0.011  0.009  0.000  0.000  0.000  0.000  0.000  0.000  0.000  0.000  0.000  0.000  0.000  0.000  0.022
   20  0.000  0.027  0.023  0.031  0.000  0.000  0.000  0.000  0.000  0.000  0.000  0.000  0.000  0.000  0.000  0.000  0.081
   21  0.000  0.000  0.005  0.003  0.000  0.000  0.000  0.000  0.000  0.000  0.000  0.000  0.000  0.000  0.000  0.000  0.008
   22  0.000  0.000  0.000  0.006  0.000  0.000  0.000  0.000  0.000  0.000  0.000  0.000  0.000  0.000  0.000  0.000  0.006
   23  0.000  0.001  0.000  0.000  0.000  0.000  0.000  0.000  0.000  0.000  0.000  0.000  0.000  0.000  0.000  0.000  0.001
   24  0.000  0.014  0.027  0.030  0.000  0.000  0.000  0.000  0.000  0.000  0.000  0.000  0.000  0.000  0.000  0.000  0.072
   25  0.000  0.000  0.001  0.000  0.000  0.000  0.000  0.000  0.000  0.000  0.000  0.000  0.000  0.000  0.000  0.000  0.001
   26  0.000  0.001  0.005  0.000  0.000  0.000  0.000  0.000  0.000  0.000  0.000  0.000  0.000  0.000  0.000  0.000  0.006
   27  0.000  0.000  0.000  0.002  0.000  0.000  0.000  0.000  0.000  0.000  0.000  0.000  0.000  0.000  0.000  0.000  0.002
   28  0.000  0.000  0.000  0.000  0.000  0.000  0.000  0.000  0.000  0.000  0.000  0.000  0.000  0.000  0.000  0.000  0.000
   29  0.000  0.000  0.000  0.000  0.000  0.000  0.000  0.000  0.000  0.000  0.000  0.000  0.000  0.000  0.000  0.000  0.000
   30  0.000  0.000  0.000  0.000  0.000  0.000  0.000  0.000  0.000  0.000  0.000  0.000  0.000  0.000  0.000  0.000  0.000
   31  0.000  0.000  0.000  0.000  0.000  0.000  0.000  0.000  0.000  0.000  0.000  0.000  0.000  0.000  0.000  0.000  0.000
   32  0.000  0.000  0.000  0.000  0.000  0.000  0.000  0.000  0.000  0.000  0.000  0.000  0.000  0.000  0.000  0.000  0.000
   33  0.000  0.000  0.000  0.000  0.000  0.000  0.000  0.000  0.000  0.000  0.000  0.000  0.000  0.000  0.000  0.000  0.000
   34  0.000  0.000  0.000  0.000  0.000  0.000  0.000  0.000  0.000  0.000  0.000  0.000  0.000  0.000  0.000  0.000  0.000
   35  0.000  0.000  0.000  0.000  0.002  0.012  0.004  0.021  0.076  0.000  0.000  0.000  0.000  0.000  0.000  0.000  0.116
   36  0.003  0.000  0.000  0.000  0.002  0.006  0.008  0.021  0.065  0.000  0.000  0.000  0.000  0.000  0.000  0.000  0.106
   37  0.003  0.000  0.000  0.000  0.004  0.002  0.001  0.006  0.002  0.000  0.000  0.000  0.000  0.000  0.000  0.000  0.018
   38  0.000  0.000  0.000  0.000  0.000  0.000  0.000  0.002  0.001  0.000  0.000  0.000  0.000  0.000  0.000  0.000  0.004
   39  0.001  0.000  0.000  0.000  0.000  0.000  0.000  0.003  0.000  0.000  0.000  0.000  0.000  0.000  0.000  0.000  0.005
   40  0.001  0.000  0.000  0.000  0.000  0.000  0.000  0.003  0.002  0.000  0.000  0.000  0.000  0.000  0.000  0.000  0.007
   41  0.005  0.000  0.000  0.000  0.001  0.000  0.004  0.003  0.009  0.000  0.000  0.000  0.000  0.000  0.000  0.000  0.022
   42  0.003  0.000  0.000  0.000  0.004  0.002  0.000  0.005  0.000  0.000  0.000  0.000  0.000  0.000  0.000  0.000  0.015
   43  0.000  0.000  0.000  0.000  0.001  0.000  0.000  0.001  0.002  0.000  0.000  0.000  0.000  0.000  0.000  0.000  0.005
   44  0.000  0.000  0.000  0.000  0.000  0.000  0.000  0.000  0.000  0.000  0.000  0.000  0.000  0.000  0.000  0.000  0.000
   45  0.000  0.000  0.000  0.000  0.000  0.000  0.000  0.000  0.001  0.000  0.000  0.000  0.000  0.000  0.000  0.000  0.002
tot    0.017  0.128  0.143  0.188  0.015  0.023  0.018  0.066  0.161  0.000  0.000  0.000  0.000  0.000  0.000  0.000  0.759
```

In LAK, on a 3×3×2 mesh, the highest filled level is at 0.6736 eV. The settings and the last cycles are below, and then, as a sample of VASP's projections, those of the highest filled band at the first k-point. The atoms are 27 Cl, 4 K, 3 Cs, 2 Au, 9 Hg, in that order.

```
ENCUT = 500
ISMEAR = 0
SIGMA = 0.03
METAGGA = LAK
LORBIT = 1
RWIGS = 1.1 1.45 1.45 1.36 1.32

       N       E                     dE             d eps       ncg     rms          rms(c)
DAV:   8     0.701510780785E+03    0.75414E-04   -0.20287E-04  5890   0.123E-01    0.675E-02
DAV:   9     0.701510795123E+03    0.14338E-04   -0.14660E-04  4980   0.456E-02
   1 F= 0.70151080E+03 E0= 0.70151080E+03  d E =-.684348E-23

band   235 # energy    0.63035719 # occ.  2.00000000
ion      s     py     pz     px    dxy    dyz    dz2    dxz  x2-y2  fy3x2   fxyz   fyz2    fz3   fxz2   fzx2    fx3    tot
    1  0.000  0.016  0.009  0.008  0.000  0.000  0.000  0.000  0.000  0.000  0.000  0.000  0.000  0.000  0.000  0.000  0.033
    2  0.000  0.019  0.011  0.003  0.000  0.000  0.000  0.000  0.000  0.000  0.000  0.000  0.000  0.000  0.000  0.000  0.033
    3  0.000  0.006  0.007  0.039  0.000  0.000  0.000  0.000  0.000  0.000  0.000  0.000  0.000  0.000  0.000  0.000  0.052
    4  0.000  0.000  0.002  0.009  0.000  0.000  0.000  0.000  0.000  0.000  0.000  0.000  0.000  0.000  0.000  0.000  0.012
    5  0.000  0.000  0.016  0.009  0.000  0.000  0.000  0.000  0.000  0.000  0.000  0.000  0.000  0.000  0.000  0.000  0.025
    6  0.000  0.009  0.010  0.002  0.000  0.000  0.000  0.000  0.000  0.000  0.000  0.000  0.000  0.000  0.000  0.000  0.021
    7  0.000  0.001  0.006  0.008  0.000  0.000  0.000  0.000  0.000  0.000  0.000  0.000  0.000  0.000  0.000  0.000  0.015
    8  0.000  0.001  0.000  0.001  0.000  0.000  0.000  0.000  0.000  0.000  0.000  0.000  0.000  0.000  0.000  0.000  0.001
    9  0.000  0.000  0.003  0.004  0.000  0.000  0.000  0.000  0.000  0.000  0.000  0.000  0.000  0.000  0.000  0.000  0.007
   10  0.000  0.002  0.000  0.000  0.000  0.000  0.000  0.000  0.000  0.000  0.000  0.000  0.000  0.000  0.000  0.000  0.002
   11  0.000  0.000  0.001  0.006  0.000  0.000  0.000  0.000  0.000  0.000  0.000  0.000  0.000  0.000  0.000  0.000  0.007
   12  0.000  0.006  0.002  0.001  0.000  0.000  0.000  0.000  0.000  0.000  0.000  0.000  0.000  0.000  0.000  0.000  0.008
   13  0.000  0.001  0.000  0.001  0.000  0.000  0.000  0.000  0.000  0.000  0.000  0.000  0.000  0.000  0.000  0.000  0.002
   14  0.000  0.000  0.001  0.007  0.000  0.000  0.000  0.000  0.000  0.000  0.000  0.000  0.000  0.000  0.000  0.000  0.008
   15  0.000  0.000  0.002  0.002  0.000  0.000  0.000  0.000  0.000  0.000  0.000  0.000  0.000  0.000  0.000  0.000  0.004
   16  0.000  0.001  0.000  0.004  0.000  0.000  0.000  0.000  0.000  0.000  0.000  0.000  0.000  0.000  0.000  0.000  0.006
   17  0.000  0.000  0.001  0.012  0.000  0.000  0.000  0.000  0.000  0.000  0.000  0.000  0.000  0.000  0.000  0.000  0.013
   18  0.000  0.005  0.000  0.001  0.000  0.000  0.000  0.000  0.000  0.000  0.000  0.000  0.000  0.000  0.000  0.000  0.006
   19  0.000  0.024  0.012  0.010  0.000  0.000  0.000  0.000  0.000  0.000  0.000  0.000  0.000  0.000  0.000  0.000  0.047
   20  0.000  0.008  0.008  0.002  0.000  0.000  0.000  0.000  0.000  0.000  0.000  0.000  0.000  0.000  0.000  0.000  0.019
   21  0.000  0.008  0.000  0.000  0.000  0.000  0.000  0.000  0.000  0.000  0.000  0.000  0.000  0.000  0.000  0.000  0.008
   22  0.000  0.000  0.001  0.000  0.000  0.000  0.000  0.000  0.000  0.000  0.000  0.000  0.000  0.000  0.000  0.000  0.001
   23  0.000  0.000  0.006  0.002  0.000  0.000  0.000  0.000  0.000  0.000  0.000  0.000  0.000  0.000  0.000  0.000  0.008
   24  0.000  0.004  0.007  0.041  0.000  0.000  0.000  0.000  0.000  0.000  0.000  0.000  0.000  0.000  0.000  0.000  0.053
   25  0.000  0.000  0.001  0.005  0.000  0.000  0.000  0.000  0.000  0.000  0.000  0.000  0.000  0.000  0.000  0.000  0.007
   26  0.000  0.000  0.011  0.005  0.000  0.000  0.000  0.000  0.000  0.000  0.000  0.000  0.000  0.000  0.000  0.000  0.016
   27  0.000  0.001  0.001  0.000  0.000  0.000  0.000  0.000  0.000  0.000  0.000  0.000  0.000  0.000  0.000  0.000  0.001
   28  0.000  0.000  0.000  0.000  0.000  0.000  0.000  0.000  0.000  0.000  0.000  0.000  0.000  0.000  0.000  0.000  0.000
   29  0.000  0.000  0.000  0.000  0.000  0.000  0.000  0.000  0.000  0.000  0.000  0.000  0.000  0.000  0.000  0.000  0.000
   30  0.000  0.000  0.000  0.000  0.000  0.000  0.000  0.000  0.000  0.000  0.000  0.000  0.000  0.000  0.000  0.000  0.000
   31  0.000  0.000  0.000  0.000  0.000  0.000  0.000  0.000  0.000  0.000  0.000  0.000  0.000  0.000  0.000  0.000  0.000
   32  0.000  0.000  0.000  0.000  0.000  0.000  0.000  0.000  0.000  0.000  0.000  0.000  0.000  0.000  0.000  0.000  0.000
   33  0.000  0.000  0.000  0.000  0.000  0.000  0.000  0.000  0.000  0.000  0.000  0.000  0.000  0.000  0.000  0.000  0.000
   34  0.000  0.000  0.000  0.000  0.000  0.000  0.000  0.000  0.000  0.000  0.000  0.000  0.000  0.000  0.000  0.000  0.000
   35  0.004  0.000  0.000  0.000  0.012  0.015  0.000  0.005  0.008  0.000  0.000  0.000  0.000  0.000  0.000  0.000  0.044
   36  0.025  0.000  0.000  0.000  0.035  0.003  0.022  0.012  0.077  0.000  0.000  0.000  0.000  0.000  0.000  0.000  0.175
   37  0.000  0.000  0.000  0.000  0.001  0.000  0.000  0.000  0.001  0.000  0.000  0.000  0.000  0.000  0.000  0.000  0.002
   38  0.003  0.000  0.000  0.000  0.001  0.000  0.000  0.020  0.009  0.000  0.000  0.000  0.000  0.000  0.000  0.000  0.034
   39  0.000  0.000  0.000  0.000  0.001  0.001  0.000  0.000  0.001  0.000  0.000  0.000  0.000  0.000  0.000  0.000  0.003
   40  0.002  0.000  0.000  0.000  0.000  0.001  0.000  0.006  0.007  0.000  0.000  0.000  0.000  0.000  0.000  0.000  0.016
   41  0.002  0.000  0.000  0.000  0.001  0.000  0.002  0.001  0.006  0.000  0.000  0.000  0.000  0.000  0.000  0.000  0.012
   42  0.003  0.000  0.000  0.000  0.003  0.003  0.000  0.005  0.000  0.000  0.000  0.000  0.000  0.000  0.000  0.000  0.013
   43  0.002  0.000  0.000  0.000  0.002  0.000  0.000  0.012  0.007  0.000  0.000  0.000  0.000  0.000  0.000  0.000  0.024
   44  0.001  0.000  0.000  0.000  0.000  0.000  0.000  0.008  0.003  0.000  0.000  0.000  0.000  0.000  0.000  0.000  0.012
   45  0.000  0.000  0.000  0.000  0.000  0.000  0.000  0.002  0.000  0.000  0.000  0.000  0.000  0.000  0.000  0.000  0.003
tot    0.044  0.115  0.119  0.184  0.056  0.024  0.025  0.071  0.117  0.000  0.000  0.000  0.000  0.000  0.000  0.000  0.756
```

The filled states of r²SCAN, per eV and atom, summed from VASP's projections with a Gaussian of standard deviation 0.15 eV, and the two spectra in barns per eV and atom, are below. Rows with next to no filled states are left out.

| Binding energy (eV) | Cl s | Cl p | Cl d | K s | K p | Cs s | Cs p | Au s | Au p | Au d | Hg s | Hg p | Hg d | At 1.5 keV | At 6 keV |
| --- | --- | --- | --- | --- | --- | --- | --- | --- | --- | --- | --- | --- | --- | --- | --- |
| -0.4 | 0.000 | 0.002 | 0.000 | 0.000 | 0.000 | 0.000 | 0.000 | 0.000 | 0.000 | 0.001 | 0.000 | 0.000 | 0.000 | 57.5 | 1.86 |
| -0.2 | 0.000 | 0.037 | 0.000 | 0.000 | 0.000 | 0.000 | 0.000 | 0.002 | 0.000 | 0.015 | 0.001 | 0.000 | 0.008 | 207 | 6.64 |
| 0.0 | 0.000 | 0.206 | 0.000 | 0.000 | 0.000 | 0.000 | 0.000 | 0.008 | 0.000 | 0.096 | 0.005 | 0.001 | 0.037 | 441 | 14 |
| 0.2 | 0.001 | 0.337 | 0.001 | 0.000 | 0.000 | 0.000 | 0.001 | 0.010 | 0.000 | 0.154 | 0.007 | 0.001 | 0.049 | 606 | 18.6 |
| 0.4 | 0.000 | 0.357 | 0.000 | 0.000 | 0.000 | 0.000 | 0.001 | 0.008 | 0.000 | 0.078 | 0.006 | 0.002 | 0.046 | 649 | 18.4 |
| 0.6 | 0.000 | 0.645 | 0.000 | 0.000 | 0.000 | 0.000 | 0.004 | 0.011 | 0.000 | 0.042 | 0.006 | 0.003 | 0.055 | 702 | 17.6 |
| 0.8 | 0.001 | 0.959 | 0.000 | 0.000 | 0.001 | 0.000 | 0.008 | 0.009 | 0.000 | 0.043 | 0.005 | 0.003 | 0.066 | 802 | 18.6 |
| 1.0 | 0.001 | 0.997 | 0.000 | 0.000 | 0.002 | 0.000 | 0.009 | 0.005 | 0.001 | 0.045 | 0.004 | 0.003 | 0.073 | 873 | 20.3 |
| 1.2 | 0.001 | 0.840 | 0.000 | 0.000 | 0.002 | 0.000 | 0.009 | 0.002 | 0.001 | 0.065 | 0.003 | 0.004 | 0.067 | 924 | 23 |
| 1.4 | 0.001 | 0.722 | 0.000 | 0.001 | 0.003 | 0.000 | 0.008 | 0.002 | 0.001 | 0.143 | 0.004 | 0.005 | 0.059 | 1010 | 27.7 |
| 1.6 | 0.002 | 0.635 | 0.000 | 0.001 | 0.003 | 0.001 | 0.008 | 0.002 | 0.001 | 0.254 | 0.005 | 0.007 | 0.055 | 1060 | 30.7 |
| 1.8 | 0.002 | 0.550 | 0.000 | 0.001 | 0.002 | 0.000 | 0.006 | 0.002 | 0.002 | 0.194 | 0.006 | 0.008 | 0.044 | 927 | 27.2 |
| 2.0 | 0.003 | 0.500 | 0.000 | 0.001 | 0.002 | 0.000 | 0.006 | 0.002 | 0.005 | 0.071 | 0.007 | 0.011 | 0.031 | 697 | 19.7 |
| 2.2 | 0.004 | 0.473 | 0.000 | 0.001 | 0.001 | 0.000 | 0.005 | 0.002 | 0.008 | 0.035 | 0.009 | 0.016 | 0.025 | 533 | 14.5 |
| 2.4 | 0.004 | 0.462 | 0.000 | 0.001 | 0.001 | 0.000 | 0.004 | 0.002 | 0.008 | 0.031 | 0.008 | 0.025 | 0.019 | 465 | 12.7 |
| 2.6 | 0.004 | 0.383 | 0.001 | 0.000 | 0.001 | 0.000 | 0.003 | 0.001 | 0.003 | 0.039 | 0.010 | 0.027 | 0.015 | 462 | 13.4 |
| 2.8 | 0.003 | 0.324 | 0.001 | 0.000 | 0.001 | 0.000 | 0.003 | 0.001 | 0.001 | 0.078 | 0.018 | 0.024 | 0.022 | 504 | 15.8 |
| 3.0 | 0.002 | 0.261 | 0.001 | 0.000 | 0.001 | 0.000 | 0.003 | 0.001 | 0.000 | 0.120 | 0.020 | 0.017 | 0.025 | 536 | 17.9 |
| 3.2 | 0.003 | 0.169 | 0.001 | 0.000 | 0.000 | 0.000 | 0.001 | 0.001 | 0.000 | 0.111 | 0.028 | 0.008 | 0.030 | 507 | 17.9 |
| 3.4 | 0.004 | 0.111 | 0.000 | 0.000 | 0.000 | 0.000 | 0.001 | 0.001 | 0.001 | 0.056 | 0.047 | 0.003 | 0.046 | 440 | 16.6 |
| 3.6 | 0.005 | 0.099 | 0.000 | 0.000 | 0.000 | 0.000 | 0.000 | 0.001 | 0.001 | 0.023 | 0.063 | 0.002 | 0.058 | 384 | 15.3 |
| 3.8 | 0.006 | 0.097 | 0.000 | 0.000 | 0.000 | 0.000 | 0.001 | 0.001 | 0.001 | 0.014 | 0.069 | 0.001 | 0.061 | 336 | 13.8 |
| 4.0 | 0.004 | 0.077 | 0.000 | 0.000 | 0.000 | 0.000 | 0.001 | 0.002 | 0.000 | 0.010 | 0.057 | 0.001 | 0.049 | 266 | 11.1 |
| 4.2 | 0.002 | 0.042 | 0.000 | 0.000 | 0.000 | 0.000 | 0.000 | 0.001 | 0.000 | 0.006 | 0.032 | 0.000 | 0.027 | 185 | 7.59 |
| 4.4 | 0.001 | 0.015 | 0.000 | 0.000 | 0.000 | 0.000 | 0.000 | 0.001 | 0.000 | 0.008 | 0.006 | 0.000 | 0.007 | 160 | 6.14 |
| 4.6 | 0.005 | 0.053 | 0.001 | 0.000 | 0.000 | 0.000 | 0.001 | 0.008 | 0.000 | 0.047 | 0.001 | 0.000 | 0.017 | 263 | 9.58 |
| 4.8 | 0.006 | 0.064 | 0.001 | 0.000 | 0.000 | 0.000 | 0.001 | 0.009 | 0.000 | 0.057 | 0.001 | 0.000 | 0.036 | 622 | 23 |
| 5.0 | 0.002 | 0.017 | 0.000 | 0.000 | 0.000 | 0.000 | 0.001 | 0.002 | 0.000 | 0.013 | 0.001 | 0.000 | 0.264 | 1580 | 59.1 |
| 5.2 | 0.002 | 0.020 | 0.000 | 0.000 | 0.000 | 0.000 | 0.002 | 0.002 | 0.000 | 0.005 | 0.003 | 0.000 | 1.053 | 3160 | 119 |
| 5.4 | 0.003 | 0.044 | 0.001 | 0.000 | 0.000 | 0.000 | 0.015 | 0.002 | 0.000 | 0.008 | 0.005 | 0.000 | 1.634 | 4620 | 174 |
| 5.6 | 0.002 | 0.069 | 0.003 | 0.000 | 0.000 | 0.000 | 0.065 | 0.001 | 0.000 | 0.006 | 0.003 | 0.000 | 1.902 | 5040 | 190 |
| 5.8 | 0.003 | 0.061 | 0.003 | 0.000 | 0.000 | 0.000 | 0.150 | 0.000 | 0.000 | 0.003 | 0.001 | 0.000 | 1.365 | 4140 | 158 |
| 6.0 | 0.009 | 0.045 | 0.001 | 0.000 | 0.000 | 0.000 | 0.432 | 0.000 | 0.000 | 0.001 | 0.001 | 0.000 | 0.439 | 2770 | 109 |
| 6.2 | 0.018 | 0.072 | 0.002 | 0.000 | 0.000 | 0.000 | 0.511 | 0.000 | 0.000 | 0.001 | 0.004 | 0.000 | 0.298 | 1940 | 77.4 |
| 6.4 | 0.027 | 0.121 | 0.005 | 0.000 | 0.001 | 0.000 | 0.194 | 0.000 | 0.000 | 0.000 | 0.008 | 0.000 | 0.452 | 1560 | 61.2 |
| 6.6 | 0.020 | 0.097 | 0.004 | 0.000 | 0.001 | 0.000 | 0.065 | 0.000 | 0.000 | 0.000 | 0.007 | 0.000 | 0.334 | 1120 | 43 |
| 6.8 | 0.007 | 0.039 | 0.001 | 0.000 | 0.000 | 0.000 | 0.023 | 0.000 | 0.000 | 0.000 | 0.003 | 0.000 | 0.120 | 595 | 22.5 |
| 7.0 | 0.001 | 0.006 | 0.000 | 0.000 | 0.000 | 0.000 | 0.003 | 0.000 | 0.000 | 0.000 | 0.000 | 0.000 | 0.017 | 213 | 7.99 |
| 7.2 | 0.000 | 0.000 | 0.000 | 0.000 | 0.000 | 0.000 | 0.000 | 0.000 | 0.000 | 0.000 | 0.000 | 0.000 | 0.001 | 48.8 | 1.83 |
| 11.2 | 0.000 | 0.000 | 0.000 | 0.000 | 0.003 | 0.000 | 0.000 | 0.000 | 0.000 | 0.000 | 0.000 | 0.000 | 0.000 | 71.1 | 0.867 |
| 11.4 | 0.001 | 0.000 | 0.000 | 0.000 | 0.116 | 0.000 | 0.000 | 0.000 | 0.000 | 0.000 | 0.000 | 0.000 | 0.000 | 266 | 3.23 |
| 11.6 | 0.008 | 0.001 | 0.000 | 0.000 | 0.837 | 0.000 | 0.000 | 0.000 | 0.000 | 0.000 | 0.000 | 0.000 | 0.000 | 545 | 6.62 |
| 11.8 | 0.010 | 0.002 | 0.000 | 0.000 | 1.163 | 0.000 | 0.000 | 0.000 | 0.000 | 0.000 | 0.000 | 0.000 | 0.000 | 614 | 7.44 |
| 12.0 | 0.002 | 0.000 | 0.000 | 0.000 | 0.312 | 0.000 | 0.000 | 0.000 | 0.000 | 0.000 | 0.000 | 0.000 | 0.000 | 380 | 4.6 |
| 12.2 | 0.000 | 0.000 | 0.000 | 0.000 | 0.016 | 0.000 | 0.000 | 0.000 | 0.000 | 0.000 | 0.000 | 0.000 | 0.000 | 129 | 1.56 |
| 13.2 | 0.015 | 0.000 | 0.000 | 0.000 | 0.000 | 0.000 | 0.000 | 0.000 | 0.000 | 0.000 | 0.000 | 0.000 | 0.000 | 103 | 3.73 |
| 13.4 | 0.166 | 0.000 | 0.000 | 0.000 | 0.000 | 0.000 | 0.000 | 0.000 | 0.000 | 0.000 | 0.000 | 0.000 | 0.001 | 262 | 9.47 |
| 13.6 | 0.377 | 0.000 | 0.000 | 0.000 | 0.001 | 0.000 | 0.000 | 0.000 | 0.000 | 0.000 | 0.000 | 0.001 | 0.003 | 413 | 14.9 |
| 13.8 | 0.263 | 0.000 | 0.000 | 0.000 | 0.001 | 0.000 | 0.000 | 0.000 | 0.000 | 0.000 | 0.000 | 0.001 | 0.002 | 528 | 19.1 |
| 14.0 | 0.401 | 0.001 | 0.000 | 0.000 | 0.002 | 0.000 | 0.000 | 0.000 | 0.002 | 0.000 | 0.000 | 0.003 | 0.001 | 765 | 27.8 |
| 14.2 | 0.870 | 0.002 | 0.000 | 0.000 | 0.005 | 0.000 | 0.000 | 0.001 | 0.003 | 0.002 | 0.002 | 0.009 | 0.004 | 1100 | 40.1 |
| 14.4 | 0.950 | 0.003 | 0.000 | 0.000 | 0.005 | 0.000 | 0.000 | 0.003 | 0.001 | 0.006 | 0.006 | 0.007 | 0.014 | 1250 | 45.8 |
| 14.6 | 0.773 | 0.004 | 0.000 | 0.000 | 0.005 | 0.000 | 0.000 | 0.002 | 0.000 | 0.004 | 0.012 | 0.002 | 0.025 | 1080 | 39.6 |
| 14.8 | 0.428 | 0.002 | 0.000 | 0.000 | 0.003 | 0.000 | 0.000 | 0.001 | 0.000 | 0.001 | 0.009 | 0.000 | 0.018 | 694 | 25.4 |
| 15.0 | 0.090 | 0.001 | 0.000 | 0.000 | 0.001 | 0.000 | 0.000 | 0.000 | 0.000 | 0.000 | 0.002 | 0.000 | 0.004 | 306 | 11.2 |
| 15.2 | 0.005 | 0.000 | 0.000 | 0.000 | 0.000 | 0.000 | 0.000 | 0.000 | 0.000 | 0.000 | 0.000 | 0.000 | 0.000 | 85.9 | 3.15 |
| 19.2 | 0.000 | 0.000 | 0.000 | 0.000 | 0.000 | 0.019 | 0.000 | 0.000 | 0.000 | 0.000 | 0.000 | 0.000 | 0.000 | 91.4 | 6.34 |
| 19.4 | 0.000 | 0.000 | 0.000 | 0.000 | 0.000 | 0.169 | 0.000 | 0.000 | 0.000 | 0.000 | 0.000 | 0.000 | 0.000 | 203 | 14.1 |
| 19.6 | 0.000 | 0.000 | 0.000 | 0.000 | 0.000 | 0.293 | 0.000 | 0.000 | 0.000 | 0.000 | 0.000 | 0.000 | 0.000 | 248 | 17.2 |
| 19.8 | 0.000 | 0.000 | 0.000 | 0.000 | 0.000 | 0.100 | 0.000 | 0.000 | 0.000 | 0.000 | 0.000 | 0.000 | 0.000 | 167 | 11.6 |
| 20.0 | 0.000 | 0.000 | 0.000 | 0.000 | 0.000 | 0.006 | 0.000 | 0.000 | 0.000 | 0.000 | 0.000 | 0.000 | 0.000 | 61.8 | 4.29 |
| 28.6 | 0.000 | 0.000 | 0.000 | 0.009 | 0.000 | 0.000 | 0.000 | 0.000 | 0.000 | 0.000 | 0.000 | 0.000 | 0.000 | 123 | 4.9 |
| 28.8 | 0.000 | 0.000 | 0.000 | 0.144 | 0.000 | 0.000 | 0.000 | 0.000 | 0.000 | 0.000 | 0.000 | 0.000 | 0.000 | 333 | 13.3 |
| 29.0 | 0.000 | 0.000 | 0.000 | 0.426 | 0.000 | 0.000 | 0.000 | 0.000 | 0.000 | 0.000 | 0.000 | 0.000 | 0.000 | 493 | 19.6 |
| 29.2 | 0.000 | 0.000 | 0.000 | 0.236 | 0.000 | 0.000 | 0.000 | 0.000 | 0.000 | 0.000 | 0.000 | 0.000 | 0.000 | 399 | 15.9 |
| 29.4 | 0.000 | 0.000 | 0.000 | 0.024 | 0.000 | 0.000 | 0.000 | 0.000 | 0.000 | 0.000 | 0.000 | 0.000 | 0.000 | 176 | 7.01 |

The peaks at 1.5 keV are below. A peak's place in LAK is the energy that has the same share of the electrons above it.

| Phase | Binding energy (eV) | In LAK (eV) | Height (b/eV per atom) | Made of |
| --- | --- | --- | --- | --- |
| F1-2 | 1.6 ± <0.1 | 1.6 | 1060 | Au d 49%, Cl p 32%, Hg d 16% |
| F1-2 | 5.6 ± <0.1 | 5.6 | 5040 | Hg d 96% |
| F1-2 | 11.7 ± 0.1 | 11.8 | 623 | K p 98% |
| F1-2 | 14.4 ± 0.2 | 14.6 | 1250 | Cl s 94% |
| F1-2 | 29.0 ± 0.4 | 29.4 | 493 | K s 100% |

### CsHg2Cl5, a competing phase

In r²SCAN, on a 5×4×3 mesh, the highest filled level is at 0.6207 eV. The settings and the last cycles are below, and then, as a sample of VASP's projections, those of the highest filled band at the first k-point. The atoms are 10 Cl, 2 Cs, 4 Hg, in that order.

```
ENCUT = 500
ISMEAR = 0
SIGMA = 0.03
METAGGA = R2SCAN
LORBIT = 1
RWIGS = 1.1 1.45 1.32

       N       E                     dE             d eps       ncg     rms          rms(c)
DAV:   7    -0.329924144088E+03   -0.13892E-04   -0.17773E-04  5588   0.554E-02    0.489E-02
DAV:   8    -0.329924151946E+03   -0.78577E-05   -0.68546E-06  2772   0.238E-02
   1 F= -.32992415E+03 E0= -.32992415E+03  d E =-.307249E-23

band    84 # energy    0.50175163 # occ.  2.00000000
ion      s     py     pz     px    dxy    dyz    dz2    dxz  x2-y2  fy3x2   fxyz   fyz2    fz3   fxz2   fzx2    fx3    tot
    1  0.000  0.000  0.081  0.013  0.000  0.000  0.000  0.000  0.000  0.000  0.000  0.000  0.000  0.000  0.000  0.000  0.094
    2  0.000  0.000  0.081  0.013  0.000  0.000  0.000  0.000  0.000  0.000  0.000  0.000  0.000  0.000  0.000  0.000  0.094
    3  0.000  0.000  0.097  0.002  0.000  0.000  0.000  0.000  0.000  0.000  0.000  0.000  0.000  0.000  0.000  0.000  0.099
    4  0.000  0.000  0.070  0.011  0.000  0.000  0.000  0.000  0.000  0.000  0.000  0.000  0.000  0.000  0.000  0.000  0.081
    5  0.000  0.000  0.097  0.002  0.000  0.000  0.000  0.000  0.000  0.000  0.000  0.000  0.000  0.000  0.000  0.000  0.099
    6  0.000  0.000  0.005  0.007  0.000  0.000  0.000  0.000  0.000  0.000  0.000  0.000  0.000  0.000  0.000  0.000  0.012
    7  0.000  0.000  0.070  0.011  0.000  0.000  0.000  0.000  0.000  0.000  0.000  0.000  0.000  0.000  0.000  0.000  0.081
    8  0.000  0.000  0.002  0.008  0.000  0.000  0.000  0.000  0.000  0.000  0.000  0.000  0.000  0.000  0.000  0.000  0.010
    9  0.000  0.000  0.005  0.007  0.000  0.000  0.000  0.000  0.000  0.000  0.000  0.000  0.000  0.000  0.000  0.000  0.012
   10  0.000  0.000  0.002  0.008  0.000  0.000  0.000  0.000  0.000  0.000  0.000  0.000  0.000  0.000  0.000  0.000  0.010
   11  0.000  0.000  0.000  0.001  0.000  0.000  0.000  0.000  0.000  0.000  0.000  0.000  0.000  0.000  0.000  0.000  0.001
   12  0.000  0.000  0.000  0.001  0.000  0.000  0.000  0.000  0.000  0.000  0.000  0.000  0.000  0.000  0.000  0.000  0.001
   13  0.002  0.000  0.000  0.000  0.000  0.000  0.003  0.006  0.005  0.000  0.000  0.000  0.000  0.000  0.000  0.000  0.017
   14  0.003  0.000  0.002  0.000  0.000  0.000  0.023  0.001  0.008  0.000  0.000  0.000  0.000  0.000  0.000  0.000  0.036
   15  0.002  0.000  0.000  0.000  0.000  0.000  0.003  0.006  0.005  0.000  0.000  0.000  0.000  0.000  0.000  0.000  0.017
   16  0.003  0.000  0.002  0.000  0.000  0.000  0.023  0.001  0.008  0.000  0.000  0.000  0.000  0.000  0.000  0.000  0.036
tot    0.009  0.000  0.515  0.084  0.000  0.000  0.052  0.014  0.026  0.000  0.000  0.000  0.000  0.001  0.000  0.000  0.702
```

In LAK, on a 5×4×3 mesh, the highest filled level is at 0.6065 eV. The settings and the last cycles are below, and then, as a sample of VASP's projections, those of the highest filled band at the first k-point. The atoms are 10 Cl, 2 Cs, 4 Hg, in that order.

```
ENCUT = 500
ISMEAR = 0
SIGMA = 0.03
METAGGA = LAK
LORBIT = 1
RWIGS = 1.1 1.45 1.32

       N       E                     dE             d eps       ncg     rms          rms(c)
DAV:   7     0.289637643808E+03   -0.19546E-05   -0.36623E-04  5764   0.876E-02    0.601E-02
DAV:   8     0.289637644245E+03    0.43707E-06   -0.10647E-05  2772   0.329E-02
   1 F= 0.28963764E+03 E0= 0.28963764E+03  d E =-.337293E-16

band    84 # energy    0.49360262 # occ.  2.00000000
ion      s     py     pz     px    dxy    dyz    dz2    dxz  x2-y2  fy3x2   fxyz   fyz2    fz3   fxz2   fzx2    fx3    tot
    1  0.000  0.000  0.080  0.012  0.000  0.000  0.000  0.000  0.000  0.000  0.000  0.000  0.000  0.000  0.000  0.000  0.093
    2  0.000  0.000  0.080  0.012  0.000  0.000  0.000  0.000  0.000  0.000  0.000  0.000  0.000  0.000  0.000  0.000  0.093
    3  0.000  0.000  0.100  0.002  0.000  0.000  0.000  0.000  0.000  0.000  0.000  0.000  0.000  0.000  0.000  0.000  0.102
    4  0.000  0.000  0.070  0.011  0.000  0.000  0.000  0.000  0.000  0.000  0.000  0.000  0.000  0.000  0.000  0.000  0.081
    5  0.000  0.000  0.100  0.002  0.000  0.000  0.000  0.000  0.000  0.000  0.000  0.000  0.000  0.000  0.000  0.000  0.102
    6  0.000  0.000  0.004  0.007  0.000  0.000  0.000  0.000  0.000  0.000  0.000  0.000  0.000  0.000  0.000  0.000  0.012
    7  0.000  0.000  0.070  0.011  0.000  0.000  0.000  0.000  0.000  0.000  0.000  0.000  0.000  0.000  0.000  0.000  0.081
    8  0.000  0.000  0.002  0.008  0.000  0.000  0.000  0.000  0.000  0.000  0.000  0.000  0.000  0.000  0.000  0.000  0.009
    9  0.000  0.000  0.004  0.007  0.000  0.000  0.000  0.000  0.000  0.000  0.000  0.000  0.000  0.000  0.000  0.000  0.012
   10  0.000  0.000  0.002  0.008  0.000  0.000  0.000  0.000  0.000  0.000  0.000  0.000  0.000  0.000  0.000  0.000  0.009
   11  0.000  0.000  0.000  0.001  0.000  0.000  0.000  0.000  0.000  0.000  0.000  0.000  0.000  0.000  0.000  0.000  0.001
   12  0.000  0.000  0.000  0.001  0.000  0.000  0.000  0.000  0.000  0.000  0.000  0.000  0.000  0.000  0.000  0.000  0.001
   13  0.002  0.000  0.000  0.000  0.000  0.000  0.003  0.006  0.005  0.000  0.000  0.000  0.000  0.000  0.000  0.000  0.016
   14  0.003  0.000  0.002  0.000  0.000  0.000  0.023  0.001  0.008  0.000  0.000  0.000  0.000  0.000  0.000  0.000  0.037
   15  0.002  0.000  0.000  0.000  0.000  0.000  0.003  0.006  0.005  0.000  0.000  0.000  0.000  0.000  0.000  0.000  0.016
   16  0.003  0.000  0.002  0.000  0.000  0.000  0.023  0.001  0.008  0.000  0.000  0.000  0.000  0.000  0.000  0.000  0.037
tot    0.010  0.000  0.516  0.082  0.000  0.000  0.052  0.014  0.026  0.000  0.000  0.000  0.000  0.000  0.000  0.000  0.701
```

The filled states of r²SCAN, per eV and atom, summed from VASP's projections with a Gaussian of standard deviation 0.15 eV, and the two spectra in barns per eV and atom, are below. Rows with next to no filled states are left out.

| Binding energy (eV) | Cl s | Cl p | Cl d | Cs s | Cs p | Hg s | Hg p | Hg d | At 1.5 keV | At 6 keV |
| --- | --- | --- | --- | --- | --- | --- | --- | --- | --- | --- |
| -0.4 | 0.000 | 0.002 | 0.000 | 0.000 | 0.000 | 0.000 | 0.000 | 0.000 | 42.3 | 1.12 |
| -0.2 | 0.000 | 0.051 | 0.000 | 0.000 | 0.000 | 0.001 | 0.000 | 0.011 | 162 | 4.2 |
| 0.0 | 0.000 | 0.324 | 0.000 | 0.000 | 0.001 | 0.007 | 0.002 | 0.061 | 384 | 9.68 |
| 0.2 | 0.001 | 0.679 | 0.000 | 0.000 | 0.004 | 0.011 | 0.005 | 0.105 | 619 | 14.9 |
| 0.4 | 0.001 | 0.890 | 0.000 | 0.000 | 0.006 | 0.010 | 0.005 | 0.101 | 760 | 17.4 |
| 0.6 | 0.002 | 1.011 | 0.000 | 0.000 | 0.008 | 0.008 | 0.005 | 0.093 | 796 | 17.5 |
| 0.8 | 0.002 | 0.849 | 0.000 | 0.000 | 0.009 | 0.006 | 0.005 | 0.083 | 781 | 17.1 |
| 1.0 | 0.002 | 0.878 | 0.000 | 0.000 | 0.013 | 0.007 | 0.007 | 0.086 | 776 | 17.3 |
| 1.2 | 0.002 | 0.968 | 0.000 | 0.001 | 0.017 | 0.007 | 0.008 | 0.100 | 735 | 16.6 |
| 1.4 | 0.002 | 0.641 | 0.000 | 0.001 | 0.011 | 0.005 | 0.008 | 0.066 | 603 | 13.9 |
| 1.6 | 0.002 | 0.433 | 0.000 | 0.001 | 0.007 | 0.007 | 0.010 | 0.043 | 462 | 11 |
| 1.8 | 0.003 | 0.401 | 0.001 | 0.001 | 0.006 | 0.009 | 0.015 | 0.037 | 395 | 9.67 |
| 2.0 | 0.003 | 0.431 | 0.001 | 0.000 | 0.007 | 0.007 | 0.024 | 0.031 | 387 | 9.65 |
| 2.2 | 0.004 | 0.487 | 0.001 | 0.000 | 0.008 | 0.009 | 0.033 | 0.032 | 389 | 9.86 |
| 2.4 | 0.004 | 0.456 | 0.001 | 0.000 | 0.007 | 0.008 | 0.036 | 0.025 | 360 | 9.37 |
| 2.6 | 0.003 | 0.320 | 0.001 | 0.000 | 0.006 | 0.010 | 0.026 | 0.019 | 306 | 8.62 |
| 2.8 | 0.003 | 0.194 | 0.000 | 0.000 | 0.004 | 0.022 | 0.014 | 0.028 | 279 | 9.17 |
| 3.0 | 0.005 | 0.119 | 0.000 | 0.000 | 0.002 | 0.049 | 0.005 | 0.049 | 306 | 11.6 |
| 3.2 | 0.007 | 0.124 | 0.000 | 0.000 | 0.001 | 0.079 | 0.002 | 0.078 | 352 | 14.2 |
| 3.4 | 0.007 | 0.112 | 0.000 | 0.000 | 0.001 | 0.075 | 0.001 | 0.076 | 359 | 14.8 |
| 3.6 | 0.005 | 0.091 | 0.000 | 0.000 | 0.001 | 0.060 | 0.001 | 0.060 | 337 | 13.9 |
| 3.8 | 0.005 | 0.109 | 0.000 | 0.000 | 0.001 | 0.070 | 0.001 | 0.072 | 296 | 12.2 |
| 4.0 | 0.003 | 0.068 | 0.000 | 0.000 | 0.001 | 0.043 | 0.001 | 0.046 | 206 | 8.43 |
| 4.2 | 0.000 | 0.011 | 0.000 | 0.000 | 0.000 | 0.007 | 0.000 | 0.007 | 116 | 4.67 |
| 4.4 | 0.000 | 0.000 | 0.000 | 0.000 | 0.000 | 0.000 | 0.000 | 0.001 | 221 | 8.4 |
| 4.6 | 0.000 | 0.000 | 0.000 | 0.000 | 0.000 | 0.000 | 0.000 | 0.060 | 918 | 34.6 |
| 4.8 | 0.002 | 0.007 | 0.000 | 0.000 | 0.001 | 0.001 | 0.000 | 0.635 | 2550 | 95.9 |
| 5.0 | 0.005 | 0.032 | 0.001 | 0.000 | 0.007 | 0.004 | 0.000 | 1.734 | 4540 | 171 |
| 5.2 | 0.005 | 0.068 | 0.002 | 0.000 | 0.026 | 0.006 | 0.001 | 1.973 | 5760 | 217 |
| 5.4 | 0.005 | 0.104 | 0.005 | 0.000 | 0.074 | 0.004 | 0.001 | 2.054 | 5780 | 218 |
| 5.6 | 0.008 | 0.093 | 0.005 | 0.000 | 0.176 | 0.003 | 0.001 | 1.483 | 4780 | 184 |
| 5.8 | 0.024 | 0.093 | 0.004 | 0.000 | 0.627 | 0.005 | 0.000 | 0.620 | 3570 | 142 |
| 6.0 | 0.026 | 0.119 | 0.004 | 0.000 | 1.050 | 0.007 | 0.000 | 0.472 | 2740 | 113 |
| 6.2 | 0.019 | 0.109 | 0.004 | 0.000 | 0.583 | 0.008 | 0.000 | 0.379 | 2030 | 83.6 |
| 6.4 | 0.015 | 0.088 | 0.003 | 0.000 | 0.162 | 0.007 | 0.000 | 0.285 | 1280 | 51.3 |
| 6.6 | 0.007 | 0.043 | 0.002 | 0.000 | 0.056 | 0.004 | 0.000 | 0.129 | 641 | 25.1 |
| 6.8 | 0.001 | 0.006 | 0.000 | 0.000 | 0.008 | 0.001 | 0.000 | 0.019 | 235 | 9.09 |
| 7.0 | 0.000 | 0.000 | 0.000 | 0.000 | 0.000 | 0.000 | 0.000 | 0.001 | 56.2 | 2.16 |
| 13.0 | 0.007 | 0.000 | 0.000 | 0.000 | 0.000 | 0.000 | 0.000 | 0.000 | 98.2 | 3.55 |
| 13.2 | 0.136 | 0.000 | 0.000 | 0.000 | 0.000 | 0.000 | 0.000 | 0.001 | 294 | 10.7 |
| 13.4 | 0.482 | 0.000 | 0.000 | 0.000 | 0.000 | 0.001 | 0.001 | 0.005 | 532 | 19.3 |
| 13.6 | 0.416 | 0.001 | 0.000 | 0.000 | 0.000 | 0.002 | 0.002 | 0.005 | 705 | 25.6 |
| 13.8 | 0.563 | 0.002 | 0.000 | 0.000 | 0.000 | 0.003 | 0.006 | 0.008 | 863 | 31.5 |
| 14.0 | 0.763 | 0.003 | 0.000 | 0.000 | 0.000 | 0.003 | 0.009 | 0.008 | 997 | 36.4 |
| 14.2 | 0.621 | 0.003 | 0.000 | 0.000 | 0.000 | 0.005 | 0.005 | 0.014 | 1050 | 38.4 |
| 14.4 | 0.762 | 0.004 | 0.000 | 0.000 | 0.000 | 0.012 | 0.002 | 0.029 | 1010 | 37 |
| 14.6 | 0.591 | 0.003 | 0.000 | 0.000 | 0.000 | 0.010 | 0.002 | 0.018 | 781 | 28.6 |
| 14.8 | 0.178 | 0.001 | 0.000 | 0.000 | 0.000 | 0.003 | 0.001 | 0.004 | 412 | 15.1 |
| 15.0 | 0.016 | 0.000 | 0.000 | 0.000 | 0.000 | 0.000 | 0.000 | 0.000 | 137 | 5.02 |
| 19.0 | 0.000 | 0.000 | 0.000 | 0.005 | 0.000 | 0.000 | 0.000 | 0.000 | 88.8 | 6.16 |
| 19.2 | 0.000 | 0.000 | 0.000 | 0.120 | 0.000 | 0.000 | 0.000 | 0.000 | 275 | 19.1 |
| 19.4 | 0.000 | 0.000 | 0.000 | 0.532 | 0.000 | 0.000 | 0.000 | 0.000 | 460 | 31.9 |
| 19.6 | 0.000 | 0.000 | 0.000 | 0.397 | 0.000 | 0.000 | 0.000 | 0.000 | 416 | 28.9 |
| 19.8 | 0.000 | 0.000 | 0.000 | 0.050 | 0.000 | 0.000 | 0.000 | 0.000 | 203 | 14.1 |
| 20.0 | 0.000 | 0.000 | 0.000 | 0.001 | 0.000 | 0.000 | 0.000 | 0.000 | 53.5 | 3.71 |

The peaks at 1.5 keV are below. A peak's place in LAK is the energy that has the same share of the electrons above it.

| Phase | Binding energy (eV) | In LAK (eV) | Height (b/eV per atom) | Made of |
| --- | --- | --- | --- | --- |
| CsHg2Cl5 | 0.6 ± <0.1 | 0.6 | 796 | Cl p 60%, Hg d 36% |
| CsHg2Cl5 | 5.3 ± <0.1 | 5.3 | 5920 | Hg d 97% |
| CsHg2Cl5 | 14.2 ± 0.2 | 14.4 | 1050 | Cl s 94% |
| CsHg2Cl5 | 19.5 ± 0.1 | 19.4 | 473 | Cs s 100% |

### KHgCl3, a competing phase

In r²SCAN, on a 6×3×2 mesh, the highest filled level is at 1.2230 eV. The settings and the last cycles are below, and then, as a sample of VASP's projections, those of the highest filled band at the first k-point. The atoms are 12 Cl, 4 K, 4 Hg, in that order.

```
ENCUT = 500
ISMEAR = 0
SIGMA = 0.03
METAGGA = R2SCAN
LORBIT = 1
RWIGS = 1.1 1.45 1.32

       N       E                     dE             d eps       ncg     rms          rms(c)
DAV:   8    -0.331122795821E+03    0.78420E-04   -0.22358E-04  4656   0.116E-01    0.102E-01
DAV:   9    -0.331122796970E+03   -0.11489E-05   -0.44584E-05  2928   0.366E-02
   1 F= -.33112280E+03 E0= -.33112280E+03  d E =-.408036E-89

band   100 # energy    1.02731792 # occ.  2.00000000
ion      s     py     pz     px    dxy    dyz    dz2    dxz  x2-y2  fy3x2   fxyz   fyz2    fz3   fxz2   fzx2    fx3    tot
    1  0.001  0.000  0.025  0.001  0.000  0.000  0.000  0.000  0.000  0.000  0.000  0.000  0.000  0.000  0.000  0.000  0.026
    2  0.001  0.000  0.025  0.001  0.000  0.000  0.000  0.000  0.000  0.000  0.000  0.000  0.000  0.000  0.000  0.000  0.026
    3  0.001  0.000  0.025  0.001  0.000  0.000  0.000  0.000  0.000  0.000  0.000  0.000  0.000  0.000  0.000  0.000  0.026
    4  0.001  0.000  0.025  0.001  0.000  0.000  0.000  0.000  0.000  0.000  0.000  0.000  0.000  0.000  0.000  0.000  0.026
    5  0.000  0.000  0.001  0.094  0.000  0.000  0.000  0.000  0.000  0.000  0.000  0.000  0.000  0.000  0.000  0.000  0.095
    6  0.000  0.000  0.001  0.094  0.000  0.000  0.000  0.000  0.000  0.000  0.000  0.000  0.000  0.000  0.000  0.000  0.095
    7  0.000  0.000  0.001  0.094  0.000  0.000  0.000  0.000  0.000  0.000  0.000  0.000  0.000  0.000  0.000  0.000  0.095
    8  0.000  0.000  0.001  0.094  0.000  0.000  0.000  0.000  0.000  0.000  0.000  0.000  0.000  0.000  0.000  0.000  0.095
    9  0.000  0.000  0.020  0.000  0.000  0.000  0.000  0.000  0.000  0.000  0.000  0.000  0.000  0.000  0.000  0.000  0.021
   10  0.000  0.000  0.020  0.000  0.000  0.000  0.000  0.000  0.000  0.000  0.000  0.000  0.000  0.000  0.000  0.000  0.021
   11  0.000  0.000  0.020  0.000  0.000  0.000  0.000  0.000  0.000  0.000  0.000  0.000  0.000  0.000  0.000  0.000  0.021
   12  0.000  0.000  0.020  0.000  0.000  0.000  0.000  0.000  0.000  0.000  0.000  0.000  0.000  0.000  0.000  0.000  0.021
   13  0.000  0.000  0.000  0.000  0.000  0.000  0.000  0.000  0.000  0.000  0.000  0.000  0.000  0.000  0.000  0.000  0.001
   14  0.000  0.000  0.000  0.000  0.000  0.000  0.000  0.000  0.000  0.000  0.000  0.000  0.000  0.000  0.000  0.000  0.001
   15  0.000  0.000  0.000  0.000  0.000  0.000  0.000  0.000  0.000  0.000  0.000  0.000  0.000  0.000  0.000  0.000  0.001
   16  0.000  0.000  0.000  0.000  0.000  0.000  0.000  0.000  0.000  0.000  0.000  0.000  0.000  0.000  0.000  0.000  0.001
   17  0.001  0.000  0.001  0.000  0.000  0.000  0.012  0.011  0.008  0.000  0.000  0.000  0.000  0.000  0.000  0.000  0.033
   18  0.001  0.000  0.001  0.000  0.000  0.000  0.012  0.011  0.008  0.000  0.000  0.000  0.000  0.000  0.000  0.000  0.033
   19  0.001  0.000  0.001  0.000  0.000  0.000  0.012  0.011  0.008  0.000  0.000  0.000  0.000  0.000  0.000  0.000  0.033
   20  0.001  0.000  0.001  0.000  0.000  0.000  0.012  0.011  0.008  0.000  0.000  0.000  0.000  0.000  0.000  0.000  0.033
tot    0.007  0.000  0.186  0.385  0.000  0.000  0.048  0.043  0.035  0.000  0.000  0.000  0.000  0.000  0.001  0.000  0.705
```

In LAK, on a 6×3×2 mesh, the highest filled level is at 1.1930 eV. The settings and the last cycles are below, and then, as a sample of VASP's projections, those of the highest filled band at the first k-point. The atoms are 12 Cl, 4 K, 4 Hg, in that order.

```
ENCUT = 500
ISMEAR = 0
SIGMA = 0.03
METAGGA = LAK
LORBIT = 1
RWIGS = 1.1 1.45 1.32

       N       E                     dE             d eps       ncg     rms          rms(c)
DAV:   6     0.211361085277E+03   -0.26931E-04   -0.60325E-04  5760   0.177E-01    0.100E-01
DAV:   7     0.211361097243E+03    0.11966E-04   -0.14150E-04  4040   0.641E-02
   1 F= 0.21136110E+03 E0= 0.21136110E+03  d E =-.231723E-14

band   100 # energy    1.00282011 # occ.  2.00000000
ion      s     py     pz     px    dxy    dyz    dz2    dxz  x2-y2  fy3x2   fxyz   fyz2    fz3   fxz2   fzx2    fx3    tot
    1  0.001  0.000  0.023  0.001  0.000  0.000  0.000  0.000  0.000  0.000  0.000  0.000  0.000  0.000  0.000  0.000  0.025
    2  0.001  0.000  0.023  0.001  0.000  0.000  0.000  0.000  0.000  0.000  0.000  0.000  0.000  0.000  0.000  0.000  0.025
    3  0.001  0.000  0.023  0.001  0.000  0.000  0.000  0.000  0.000  0.000  0.000  0.000  0.000  0.000  0.000  0.000  0.025
    4  0.001  0.000  0.023  0.001  0.000  0.000  0.000  0.000  0.000  0.000  0.000  0.000  0.000  0.000  0.000  0.000  0.025
    5  0.000  0.000  0.001  0.097  0.000  0.000  0.000  0.000  0.000  0.000  0.000  0.000  0.000  0.000  0.000  0.000  0.097
    6  0.000  0.000  0.001  0.097  0.000  0.000  0.000  0.000  0.000  0.000  0.000  0.000  0.000  0.000  0.000  0.000  0.097
    7  0.000  0.000  0.001  0.097  0.000  0.000  0.000  0.000  0.000  0.000  0.000  0.000  0.000  0.000  0.000  0.000  0.097
    8  0.000  0.000  0.001  0.097  0.000  0.000  0.000  0.000  0.000  0.000  0.000  0.000  0.000  0.000  0.000  0.000  0.097
    9  0.000  0.000  0.020  0.000  0.000  0.000  0.000  0.000  0.000  0.000  0.000  0.000  0.000  0.000  0.000  0.000  0.020
   10  0.000  0.000  0.020  0.000  0.000  0.000  0.000  0.000  0.000  0.000  0.000  0.000  0.000  0.000  0.000  0.000  0.020
   11  0.000  0.000  0.020  0.000  0.000  0.000  0.000  0.000  0.000  0.000  0.000  0.000  0.000  0.000  0.000  0.000  0.020
   12  0.000  0.000  0.020  0.000  0.000  0.000  0.000  0.000  0.000  0.000  0.000  0.000  0.000  0.000  0.000  0.000  0.020
   13  0.000  0.000  0.000  0.000  0.000  0.000  0.000  0.000  0.000  0.000  0.000  0.000  0.000  0.000  0.000  0.000  0.001
   14  0.000  0.000  0.000  0.000  0.000  0.000  0.000  0.000  0.000  0.000  0.000  0.000  0.000  0.000  0.000  0.000  0.001
   15  0.000  0.000  0.000  0.000  0.000  0.000  0.000  0.000  0.000  0.000  0.000  0.000  0.000  0.000  0.000  0.000  0.001
   16  0.000  0.000  0.000  0.000  0.000  0.000  0.000  0.000  0.000  0.000  0.000  0.000  0.000  0.000  0.000  0.000  0.001
   17  0.001  0.000  0.001  0.000  0.000  0.000  0.011  0.010  0.008  0.000  0.000  0.000  0.000  0.000  0.000  0.000  0.032
   18  0.001  0.000  0.001  0.000  0.000  0.000  0.011  0.010  0.008  0.000  0.000  0.000  0.000  0.000  0.000  0.000  0.032
   19  0.001  0.000  0.001  0.000  0.000  0.000  0.011  0.010  0.008  0.000  0.000  0.000  0.000  0.000  0.000  0.000  0.032
   20  0.001  0.000  0.001  0.000  0.000  0.000  0.011  0.010  0.008  0.000  0.000  0.000  0.000  0.000  0.000  0.000  0.032
tot    0.007  0.000  0.179  0.393  0.000  0.000  0.047  0.042  0.034  0.000  0.000  0.000  0.000  0.000  0.001  0.000  0.703
```

The filled states of r²SCAN, per eV and atom, summed from VASP's projections with a Gaussian of standard deviation 0.15 eV, and the two spectra in barns per eV and atom, are below. Rows with next to no filled states are left out.

| Binding energy (eV) | Cl s | Cl p | Cl d | K s | K p | K d | Hg s | Hg p | Hg d | At 1.5 keV | At 6 keV |
| --- | --- | --- | --- | --- | --- | --- | --- | --- | --- | --- | --- |
| -0.4 | 0.000 | 0.002 | 0.000 | 0.000 | 0.000 | 0.000 | 0.000 | 0.000 | 0.000 | 41.1 | 1.11 |
| -0.2 | 0.000 | 0.047 | 0.000 | 0.000 | 0.000 | 0.000 | 0.000 | 0.000 | 0.012 | 153 | 4.11 |
| 0.0 | 0.001 | 0.284 | 0.000 | 0.000 | 0.000 | 0.001 | 0.002 | 0.001 | 0.069 | 341 | 9.15 |
| 0.2 | 0.001 | 0.470 | 0.000 | 0.000 | 0.001 | 0.001 | 0.004 | 0.002 | 0.111 | 501 | 13.3 |
| 0.4 | 0.002 | 0.450 | 0.000 | 0.000 | 0.001 | 0.001 | 0.005 | 0.002 | 0.099 | 570 | 14.8 |
| 0.6 | 0.002 | 0.540 | 0.000 | 0.000 | 0.002 | 0.002 | 0.005 | 0.003 | 0.096 | 602 | 14.6 |
| 0.8 | 0.001 | 0.709 | 0.000 | 0.000 | 0.003 | 0.002 | 0.003 | 0.002 | 0.083 | 637 | 14 |
| 1.0 | 0.001 | 0.879 | 0.000 | 0.001 | 0.004 | 0.003 | 0.002 | 0.003 | 0.061 | 677 | 13.4 |
| 1.2 | 0.002 | 1.003 | 0.000 | 0.001 | 0.006 | 0.004 | 0.002 | 0.005 | 0.061 | 708 | 13.4 |
| 1.4 | 0.003 | 1.001 | 0.000 | 0.002 | 0.008 | 0.004 | 0.002 | 0.007 | 0.068 | 689 | 13.2 |
| 1.6 | 0.003 | 0.745 | 0.000 | 0.003 | 0.006 | 0.003 | 0.001 | 0.008 | 0.061 | 596 | 12 |
| 1.8 | 0.003 | 0.519 | 0.000 | 0.002 | 0.004 | 0.002 | 0.001 | 0.010 | 0.048 | 475 | 10 |
| 2.0 | 0.002 | 0.425 | 0.000 | 0.001 | 0.003 | 0.002 | 0.001 | 0.013 | 0.033 | 389 | 8.41 |
| 2.2 | 0.002 | 0.435 | 0.000 | 0.001 | 0.003 | 0.001 | 0.001 | 0.020 | 0.024 | 357 | 7.77 |
| 2.4 | 0.003 | 0.493 | 0.001 | 0.002 | 0.003 | 0.001 | 0.001 | 0.027 | 0.026 | 345 | 7.6 |
| 2.6 | 0.002 | 0.401 | 0.000 | 0.001 | 0.003 | 0.001 | 0.001 | 0.024 | 0.023 | 308 | 6.9 |
| 2.8 | 0.003 | 0.337 | 0.000 | 0.001 | 0.002 | 0.001 | 0.001 | 0.022 | 0.017 | 233 | 5.29 |
| 3.0 | 0.001 | 0.140 | 0.000 | 0.000 | 0.001 | 0.000 | 0.000 | 0.010 | 0.007 | 142 | 3.43 |
| 3.2 | 0.001 | 0.020 | 0.000 | 0.000 | 0.000 | 0.000 | 0.002 | 0.001 | 0.003 | 105 | 3.4 |
| 3.4 | 0.004 | 0.044 | 0.000 | 0.000 | 0.000 | 0.000 | 0.023 | 0.000 | 0.020 | 179 | 7.05 |
| 3.6 | 0.011 | 0.136 | 0.001 | 0.000 | 0.000 | 0.000 | 0.076 | 0.000 | 0.068 | 314 | 12.7 |
| 3.8 | 0.011 | 0.176 | 0.001 | 0.000 | 0.001 | 0.000 | 0.102 | 0.000 | 0.086 | 381 | 15.5 |
| 4.0 | 0.006 | 0.143 | 0.001 | 0.000 | 0.001 | 0.000 | 0.082 | 0.000 | 0.065 | 317 | 12.9 |
| 4.2 | 0.002 | 0.055 | 0.000 | 0.000 | 0.000 | 0.000 | 0.031 | 0.000 | 0.025 | 191 | 7.76 |
| 4.4 | 0.000 | 0.005 | 0.000 | 0.000 | 0.000 | 0.000 | 0.003 | 0.000 | 0.003 | 188 | 7.29 |
| 4.6 | 0.000 | 0.001 | 0.000 | 0.000 | 0.000 | 0.000 | 0.000 | 0.000 | 0.029 | 671 | 25.3 |
| 4.8 | 0.002 | 0.008 | 0.000 | 0.000 | 0.000 | 0.000 | 0.001 | 0.000 | 0.407 | 2070 | 77.8 |
| 5.0 | 0.006 | 0.042 | 0.001 | 0.000 | 0.000 | 0.000 | 0.002 | 0.000 | 1.486 | 4070 | 153 |
| 5.2 | 0.007 | 0.090 | 0.003 | 0.000 | 0.001 | 0.000 | 0.005 | 0.001 | 2.089 | 5290 | 198 |
| 5.4 | 0.004 | 0.108 | 0.003 | 0.000 | 0.001 | 0.000 | 0.005 | 0.001 | 1.784 | 4800 | 180 |
| 5.6 | 0.006 | 0.072 | 0.002 | 0.000 | 0.001 | 0.000 | 0.004 | 0.000 | 0.792 | 3330 | 125 |
| 5.8 | 0.019 | 0.121 | 0.004 | 0.000 | 0.001 | 0.000 | 0.010 | 0.000 | 0.587 | 2180 | 81 |
| 6.0 | 0.017 | 0.114 | 0.004 | 0.000 | 0.001 | 0.000 | 0.008 | 0.000 | 0.534 | 1430 | 52.7 |
| 6.2 | 0.003 | 0.024 | 0.001 | 0.000 | 0.000 | 0.000 | 0.001 | 0.000 | 0.117 | 708 | 26.1 |
| 6.4 | 0.000 | 0.001 | 0.000 | 0.000 | 0.000 | 0.000 | 0.000 | 0.000 | 0.005 | 214 | 7.91 |
| 11.2 | 0.000 | 0.000 | 0.000 | 0.000 | 0.003 | 0.000 | 0.000 | 0.000 | 0.000 | 126 | 1.56 |
| 11.4 | 0.003 | 0.000 | 0.000 | 0.000 | 0.166 | 0.000 | 0.000 | 0.000 | 0.000 | 518 | 6.37 |
| 11.6 | 0.022 | 0.002 | 0.000 | 0.000 | 1.583 | 0.000 | 0.000 | 0.000 | 0.000 | 1160 | 14.2 |
| 11.8 | 0.032 | 0.003 | 0.000 | 0.000 | 2.788 | 0.000 | 0.000 | 0.000 | 0.001 | 1420 | 17.3 |
| 12.0 | 0.009 | 0.001 | 0.000 | 0.000 | 0.902 | 0.000 | 0.000 | 0.000 | 0.000 | 945 | 11.5 |
| 12.2 | 0.000 | 0.000 | 0.000 | 0.000 | 0.053 | 0.000 | 0.000 | 0.000 | 0.000 | 344 | 4.18 |
| 12.4 | 0.000 | 0.000 | 0.000 | 0.000 | 0.001 | 0.000 | 0.000 | 0.000 | 0.000 | 68.3 | 0.827 |
| 13.2 | 0.004 | 0.000 | 0.000 | 0.000 | 0.000 | 0.000 | 0.000 | 0.000 | 0.000 | 77.1 | 2.77 |
| 13.4 | 0.087 | 0.000 | 0.000 | 0.000 | 0.002 | 0.000 | 0.000 | 0.000 | 0.001 | 270 | 9.71 |
| 13.6 | 0.436 | 0.000 | 0.000 | 0.000 | 0.008 | 0.000 | 0.001 | 0.001 | 0.004 | 584 | 21 |
| 13.8 | 0.630 | 0.000 | 0.000 | 0.000 | 0.014 | 0.000 | 0.001 | 0.002 | 0.006 | 892 | 32.1 |
| 14.0 | 0.712 | 0.001 | 0.000 | 0.000 | 0.013 | 0.000 | 0.001 | 0.004 | 0.006 | 1160 | 41.7 |
| 14.2 | 1.094 | 0.002 | 0.000 | 0.000 | 0.013 | 0.000 | 0.004 | 0.006 | 0.012 | 1300 | 47.1 |
| 14.4 | 0.858 | 0.002 | 0.000 | 0.000 | 0.009 | 0.000 | 0.007 | 0.003 | 0.013 | 1120 | 40.7 |
| 14.6 | 0.399 | 0.001 | 0.000 | 0.000 | 0.004 | 0.000 | 0.006 | 0.001 | 0.006 | 690 | 25 |
| 14.8 | 0.102 | 0.000 | 0.000 | 0.000 | 0.001 | 0.000 | 0.002 | 0.000 | 0.001 | 295 | 10.7 |
| 15.0 | 0.007 | 0.000 | 0.000 | 0.000 | 0.000 | 0.000 | 0.000 | 0.000 | 0.000 | 84.8 | 3.09 |
| 28.6 | 0.000 | 0.000 | 0.000 | 0.009 | 0.000 | 0.000 | 0.000 | 0.000 | 0.000 | 218 | 8.68 |
| 28.8 | 0.000 | 0.000 | 0.000 | 0.219 | 0.000 | 0.000 | 0.000 | 0.000 | 0.000 | 665 | 26.5 |
| 29.0 | 0.000 | 0.000 | 0.000 | 0.923 | 0.000 | 0.000 | 0.000 | 0.000 | 0.000 | 1100 | 43.6 |
| 29.2 | 0.000 | 0.000 | 0.000 | 0.658 | 0.000 | 0.000 | 0.000 | 0.000 | 0.000 | 974 | 38.7 |
| 29.4 | 0.000 | 0.000 | 0.000 | 0.079 | 0.000 | 0.000 | 0.000 | 0.000 | 0.000 | 468 | 18.6 |
| 29.6 | 0.000 | 0.000 | 0.000 | 0.002 | 0.000 | 0.000 | 0.000 | 0.000 | 0.000 | 121 | 4.83 |

The peaks at 1.5 keV are below. A peak's place in LAK is the energy that has the same share of the electrons above it.

| Phase | Binding energy (eV) | In LAK (eV) | Height (b/eV per atom) | Made of |
| --- | --- | --- | --- | --- |
| KHgCl3 | 1.2 ± <0.1 | 1.2 | 708 | Cl p 69%, Hg d 28% |
| KHgCl3 | 5.2 ± <0.1 | 5.2 | 5290 | Hg d 99% |
| KHgCl3 | 11.8 ± 0.1 | 11.9 | 1420 | K p 98% |
| KHgCl3 | 14.2 ± 0.2 | 14.4 | 1300 | Cl s 96% |
| KHgCl3 | 29.1 ± 0.4 | 29.5 | 1120 | K s 100% |

### CsAuCl4, a competing phase

In r²SCAN, on a 5×5×3 mesh, the highest filled level is at 0.1929 eV. The settings and the last cycles are below, and then, as a sample of VASP's projections, those of the highest filled band at the first k-point. The atoms are 8 Cl, 2 Cs, 2 Au, in that order.

```
ENCUT = 500
ISMEAR = 0
SIGMA = 0.03
METAGGA = R2SCAN
LORBIT = 1
RWIGS = 1.1 1.45 1.36

       N       E                     dE             d eps       ncg     rms          rms(c)
DAV:   8    -0.215257430134E+03    0.22356E-04   -0.56943E-05  3416   0.169E-01    0.249E-02
DAV:   9    -0.215257421959E+03    0.81756E-05   -0.19577E-05  2512   0.666E-02
   1 F= -.21525742E+03 E0= -.21525742E+03  d E =-.262575E-74

band    56 # energy    0.06671187 # occ.  2.00000000
ion      s     py     pz     px    dxy    dyz    dz2    dxz  x2-y2  fy3x2   fxyz   fyz2    fz3   fxz2   fzx2    fx3    tot
    1  0.000  0.011  0.092  0.008  0.000  0.000  0.000  0.000  0.000  0.000  0.000  0.000  0.000  0.000  0.000  0.000  0.112
    2  0.000  0.011  0.092  0.008  0.000  0.000  0.000  0.000  0.000  0.000  0.000  0.000  0.000  0.000  0.000  0.000  0.112
    3  0.000  0.011  0.092  0.008  0.000  0.000  0.000  0.000  0.000  0.000  0.000  0.000  0.000  0.000  0.000  0.000  0.112
    4  0.000  0.011  0.092  0.008  0.000  0.000  0.000  0.000  0.000  0.000  0.000  0.000  0.000  0.000  0.000  0.000  0.112
    5  0.000  0.001  0.012  0.033  0.000  0.000  0.000  0.000  0.000  0.000  0.000  0.000  0.000  0.000  0.000  0.000  0.046
    6  0.000  0.001  0.012  0.033  0.000  0.000  0.000  0.000  0.000  0.000  0.000  0.000  0.000  0.000  0.000  0.000  0.046
    7  0.000  0.001  0.012  0.033  0.000  0.000  0.000  0.000  0.000  0.000  0.000  0.000  0.000  0.000  0.000  0.000  0.046
    8  0.000  0.001  0.012  0.033  0.000  0.000  0.000  0.000  0.000  0.000  0.000  0.000  0.000  0.000  0.000  0.000  0.046
    9  0.000  0.000  0.001  0.001  0.000  0.000  0.000  0.000  0.000  0.000  0.000  0.000  0.000  0.000  0.000  0.000  0.002
   10  0.000  0.000  0.001  0.001  0.000  0.000  0.000  0.000  0.000  0.000  0.000  0.000  0.000  0.000  0.000  0.000  0.002
   11  0.000  0.000  0.000  0.000  0.001  0.001  0.000  0.031  0.001  0.000  0.000  0.000  0.000  0.000  0.000  0.000  0.034
   12  0.000  0.000  0.000  0.000  0.001  0.001  0.000  0.031  0.001  0.000  0.000  0.000  0.000  0.000  0.000  0.000  0.034
tot    0.002  0.048  0.419  0.165  0.002  0.003  0.000  0.061  0.002  0.000  0.000  0.000  0.000  0.000  0.000  0.000  0.703
```

In LAK, on a 5×5×3 mesh, the highest filled level is at 0.1552 eV. The settings and the last cycles are below, and then, as a sample of VASP's projections, those of the highest filled band at the first k-point. The atoms are 8 Cl, 2 Cs, 2 Au, in that order.

```
ENCUT = 500
ISMEAR = 0
SIGMA = 0.03
METAGGA = LAK
LORBIT = 1
RWIGS = 1.1 1.45 1.36

       N       E                     dE             d eps       ncg     rms          rms(c)
DAV:   7     0.173727166290E+03   -0.19099E-04   -0.11070E-04  3796   0.151E-01    0.453E-02
DAV:   8     0.173727171042E+03    0.47515E-05   -0.41478E-05  2896   0.142E-01
   1 F= 0.17372717E+03 E0= 0.17372717E+03  d E =-.791424E-56

band    56 # energy    0.02028936 # occ.  2.00000000
ion      s     py     pz     px    dxy    dyz    dz2    dxz  x2-y2  fy3x2   fxyz   fyz2    fz3   fxz2   fzx2    fx3    tot
    1  0.000  0.010  0.096  0.007  0.000  0.000  0.000  0.000  0.000  0.000  0.000  0.000  0.000  0.000  0.000  0.000  0.114
    2  0.000  0.010  0.096  0.007  0.000  0.000  0.000  0.000  0.000  0.000  0.000  0.000  0.000  0.000  0.000  0.000  0.114
    3  0.000  0.010  0.096  0.007  0.000  0.000  0.000  0.000  0.000  0.000  0.000  0.000  0.000  0.000  0.000  0.000  0.114
    4  0.000  0.010  0.096  0.007  0.000  0.000  0.000  0.000  0.000  0.000  0.000  0.000  0.000  0.000  0.000  0.000  0.114
    5  0.000  0.001  0.011  0.030  0.000  0.000  0.000  0.000  0.000  0.000  0.000  0.000  0.000  0.000  0.000  0.000  0.042
    6  0.000  0.001  0.011  0.030  0.000  0.000  0.000  0.000  0.000  0.000  0.000  0.000  0.000  0.000  0.000  0.000  0.042
    7  0.000  0.001  0.011  0.030  0.000  0.000  0.000  0.000  0.000  0.000  0.000  0.000  0.000  0.000  0.000  0.000  0.042
    8  0.000  0.001  0.011  0.030  0.000  0.000  0.000  0.000  0.000  0.000  0.000  0.000  0.000  0.000  0.000  0.000  0.042
    9  0.000  0.000  0.001  0.001  0.000  0.000  0.000  0.000  0.000  0.000  0.000  0.000  0.000  0.000  0.000  0.000  0.002
   10  0.000  0.000  0.001  0.001  0.000  0.000  0.000  0.000  0.000  0.000  0.000  0.000  0.000  0.000  0.000  0.000  0.002
   11  0.001  0.000  0.000  0.000  0.001  0.001  0.000  0.034  0.001  0.000  0.000  0.000  0.000  0.000  0.000  0.000  0.037
   12  0.001  0.000  0.000  0.000  0.001  0.001  0.000  0.034  0.001  0.000  0.000  0.000  0.000  0.000  0.000  0.000  0.037
tot    0.002  0.044  0.431  0.152  0.002  0.002  0.000  0.068  0.002  0.000  0.000  0.000  0.000  0.000  0.000  0.000  0.704
```

The filled states of r²SCAN, per eV and atom, summed from VASP's projections with a Gaussian of standard deviation 0.15 eV, and the two spectra in barns per eV and atom, are below. Rows with next to no filled states are left out.

| Binding energy (eV) | Cl s | Cl p | Cl d | Cs s | Cs p | Au s | Au p | Au d | Au f | At 1.5 keV | At 6 keV |
| --- | --- | --- | --- | --- | --- | --- | --- | --- | --- | --- | --- |
| -0.4 | 0.000 | 0.001 | 0.000 | 0.000 | 0.000 | 0.000 | 0.000 | 0.000 | 0.000 | 46.3 | 1.21 |
| -0.2 | 0.000 | 0.043 | 0.000 | 0.000 | 0.000 | 0.000 | 0.000 | 0.013 | 0.000 | 193 | 4.99 |
| 0.0 | 0.000 | 0.337 | 0.000 | 0.000 | 0.002 | 0.001 | 0.001 | 0.092 | 0.000 | 499 | 12.6 |
| 0.2 | 0.001 | 0.843 | 0.001 | 0.000 | 0.006 | 0.001 | 0.001 | 0.190 | 0.001 | 862 | 21.5 |
| 0.4 | 0.001 | 1.097 | 0.001 | 0.000 | 0.011 | 0.001 | 0.002 | 0.216 | 0.002 | 1120 | 27.9 |
| 0.6 | 0.001 | 1.042 | 0.001 | 0.000 | 0.020 | 0.002 | 0.004 | 0.258 | 0.004 | 1220 | 30.4 |
| 0.8 | 0.002 | 1.129 | 0.001 | 0.001 | 0.025 | 0.003 | 0.006 | 0.223 | 0.009 | 1150 | 28 |
| 1.0 | 0.002 | 1.150 | 0.001 | 0.001 | 0.022 | 0.004 | 0.007 | 0.124 | 0.012 | 926 | 21.1 |
| 1.2 | 0.002 | 0.714 | 0.001 | 0.001 | 0.013 | 0.002 | 0.005 | 0.056 | 0.007 | 627 | 13.6 |
| 1.4 | 0.002 | 0.314 | 0.001 | 0.001 | 0.006 | 0.003 | 0.005 | 0.026 | 0.003 | 430 | 9.94 |
| 1.6 | 0.003 | 0.330 | 0.001 | 0.001 | 0.008 | 0.011 | 0.010 | 0.055 | 0.002 | 445 | 12.5 |
| 1.8 | 0.005 | 0.342 | 0.001 | 0.001 | 0.007 | 0.027 | 0.012 | 0.138 | 0.001 | 600 | 19.3 |
| 2.0 | 0.005 | 0.234 | 0.001 | 0.000 | 0.005 | 0.041 | 0.012 | 0.237 | 0.001 | 735 | 25.1 |
| 2.2 | 0.004 | 0.195 | 0.001 | 0.000 | 0.003 | 0.034 | 0.015 | 0.232 | 0.001 | 758 | 25.9 |
| 2.4 | 0.006 | 0.386 | 0.001 | 0.000 | 0.005 | 0.018 | 0.038 | 0.136 | 0.003 | 718 | 23.3 |
| 2.6 | 0.007 | 0.599 | 0.002 | 0.000 | 0.009 | 0.017 | 0.061 | 0.123 | 0.004 | 652 | 20.1 |
| 2.8 | 0.004 | 0.457 | 0.001 | 0.000 | 0.008 | 0.012 | 0.047 | 0.089 | 0.003 | 488 | 14.6 |
| 3.0 | 0.001 | 0.131 | 0.000 | 0.000 | 0.002 | 0.002 | 0.014 | 0.018 | 0.001 | 298 | 9.15 |
| 3.2 | 0.000 | 0.011 | 0.000 | 0.000 | 0.000 | 0.000 | 0.001 | 0.010 | 0.000 | 394 | 13.6 |
| 3.4 | 0.000 | 0.034 | 0.001 | 0.000 | 0.002 | 0.000 | 0.000 | 0.201 | 0.000 | 1030 | 37 |
| 3.6 | 0.001 | 0.162 | 0.006 | 0.000 | 0.011 | 0.001 | 0.001 | 0.915 | 0.000 | 1820 | 65.3 |
| 3.8 | 0.001 | 0.167 | 0.006 | 0.000 | 0.014 | 0.000 | 0.001 | 0.901 | 0.000 | 1820 | 65.1 |
| 4.0 | 0.000 | 0.036 | 0.001 | 0.000 | 0.003 | 0.000 | 0.000 | 0.188 | 0.000 | 1060 | 37.9 |
| 4.2 | 0.000 | 0.005 | 0.000 | 0.000 | 0.001 | 0.000 | 0.000 | 0.023 | 0.000 | 578 | 20.8 |
| 4.4 | 0.001 | 0.046 | 0.003 | 0.000 | 0.016 | 0.001 | 0.000 | 0.206 | 0.000 | 780 | 28.1 |
| 4.6 | 0.005 | 0.147 | 0.007 | 0.000 | 0.039 | 0.010 | 0.000 | 0.541 | 0.000 | 1160 | 41.9 |
| 4.8 | 0.027 | 0.240 | 0.007 | 0.000 | 0.033 | 0.053 | 0.000 | 0.378 | 0.000 | 1220 | 43.9 |
| 5.0 | 0.036 | 0.262 | 0.006 | 0.000 | 0.029 | 0.071 | 0.000 | 0.222 | 0.000 | 1070 | 38.4 |
| 5.2 | 0.025 | 0.169 | 0.005 | 0.000 | 0.043 | 0.021 | 0.000 | 0.256 | 0.000 | 1040 | 37.6 |
| 5.4 | 0.031 | 0.196 | 0.007 | 0.000 | 0.083 | 0.003 | 0.000 | 0.405 | 0.000 | 1100 | 41 |
| 5.6 | 0.012 | 0.075 | 0.003 | 0.000 | 0.186 | 0.001 | 0.000 | 0.151 | 0.000 | 1200 | 49.9 |
| 5.8 | 0.004 | 0.043 | 0.001 | 0.000 | 1.082 | 0.002 | 0.000 | 0.042 | 0.000 | 1490 | 68.1 |
| 6.0 | 0.005 | 0.075 | 0.001 | 0.000 | 1.586 | 0.005 | 0.001 | 0.066 | 0.000 | 1540 | 72.4 |
| 6.2 | 0.001 | 0.034 | 0.001 | 0.000 | 0.534 | 0.002 | 0.000 | 0.032 | 0.000 | 999 | 46.9 |
| 6.4 | 0.000 | 0.003 | 0.000 | 0.000 | 0.042 | 0.000 | 0.000 | 0.003 | 0.000 | 372 | 17.4 |
| 6.6 | 0.000 | 0.000 | 0.000 | 0.000 | 0.001 | 0.000 | 0.000 | 0.000 | 0.000 | 78.4 | 3.66 |
| 13.4 | 0.004 | 0.000 | 0.000 | 0.000 | 0.000 | 0.000 | 0.000 | 0.000 | 0.000 | 133 | 4.85 |
| 13.6 | 0.121 | 0.000 | 0.000 | 0.000 | 0.000 | 0.000 | 0.002 | 0.001 | 0.000 | 523 | 19.1 |
| 13.8 | 0.827 | 0.003 | 0.000 | 0.000 | 0.000 | 0.000 | 0.013 | 0.013 | 0.003 | 1200 | 43.9 |
| 14.0 | 1.569 | 0.006 | 0.000 | 0.000 | 0.000 | 0.001 | 0.020 | 0.042 | 0.004 | 1650 | 60.2 |
| 14.2 | 0.987 | 0.004 | 0.000 | 0.000 | 0.001 | 0.002 | 0.011 | 0.030 | 0.002 | 1440 | 52.5 |
| 14.4 | 0.356 | 0.002 | 0.000 | 0.000 | 0.000 | 0.008 | 0.002 | 0.009 | 0.001 | 980 | 35.9 |
| 14.6 | 0.561 | 0.006 | 0.001 | 0.001 | 0.000 | 0.026 | 0.000 | 0.015 | 0.000 | 723 | 26.7 |
| 14.8 | 0.371 | 0.004 | 0.000 | 0.001 | 0.000 | 0.017 | 0.000 | 0.010 | 0.000 | 500 | 18.6 |
| 15.0 | 0.051 | 0.001 | 0.000 | 0.000 | 0.000 | 0.002 | 0.000 | 0.001 | 0.000 | 228 | 8.45 |
| 15.2 | 0.001 | 0.000 | 0.000 | 0.000 | 0.000 | 0.000 | 0.000 | 0.000 | 0.000 | 59.6 | 2.21 |
| 18.8 | 0.000 | 0.000 | 0.000 | 0.001 | 0.000 | 0.000 | 0.000 | 0.000 | 0.000 | 53.9 | 3.74 |
| 19.0 | 0.000 | 0.000 | 0.000 | 0.040 | 0.000 | 0.000 | 0.000 | 0.000 | 0.000 | 227 | 15.7 |
| 19.2 | 0.000 | 0.000 | 0.000 | 0.425 | 0.000 | 0.000 | 0.000 | 0.000 | 0.000 | 514 | 35.7 |
| 19.4 | 0.000 | 0.000 | 0.000 | 0.763 | 0.000 | 0.000 | 0.000 | 0.000 | 0.000 | 630 | 43.7 |
| 19.6 | 0.000 | 0.000 | 0.000 | 0.232 | 0.000 | 0.000 | 0.000 | 0.000 | 0.000 | 417 | 28.9 |
| 19.8 | 0.000 | 0.000 | 0.000 | 0.012 | 0.000 | 0.000 | 0.000 | 0.000 | 0.000 | 149 | 10.3 |

The peaks at 1.5 keV are below. A peak's place in LAK is the energy that has the same share of the electrons above it.

| Phase | Binding energy (eV) | In LAK (eV) | Height (b/eV per atom) | Made of |
| --- | --- | --- | --- | --- |
| CsAuCl4 | 0.6 ± <0.1 | 0.6 | 1220 | Au d 51%, Cl p 46% |
| CsAuCl4 | 2.1 ± 0.1 | 2.0 | 760 | Au d 73%, Cl p 18% |
| CsAuCl4 | 3.7 ± 0.1 | 3.6 | 1950 | Au d 96% |
| CsAuCl4 | 4.7 ± 0.1 | 4.6 | 1240 | Au d 85% |
| CsAuCl4 | 5.9 ± 0.1 | 5.8 | 1590 | Cs p 85%, Au d 12% |
| CsAuCl4 | 14.0 ± 0.2 | 14.2 | 1650 | Cl s 94% |
| CsAuCl4 | 19.4 ± 0.1 | 19.3 | 630 | Cs s 100% |

### KAuCl4, a competing phase

In r²SCAN, on a 5×3×3 mesh, the highest filled level is at 0.6075 eV. The settings and the last cycles are below, and then, as a sample of VASP's projections, those of the highest filled band at the first k-point. The atoms are 16 Cl, 4 K, 4 Au, in that order.

```
ENCUT = 500
ISMEAR = 0
SIGMA = 0.03
METAGGA = R2SCAN
LORBIT = 1
RWIGS = 1.1 1.45 1.36

       N       E                     dE             d eps       ncg     rms          rms(c)
DAV:   7    -0.356638684561E+03    0.65200E-04   -0.31051E-04  5704   0.204E-01    0.578E-02
DAV:   8    -0.356638688711E+03   -0.41500E-05   -0.15575E-04  3968   0.619E-02
   1 F= -.35663869E+03 E0= -.35663869E+03  d E =-.335197E-64

band   112 # energy    0.60746316 # occ.  2.00000000
ion      s     py     pz     px    dxy    dyz    dz2    dxz  x2-y2  fy3x2   fxyz   fyz2    fz3   fxz2   fzx2    fx3    tot
    1  0.000  0.001  0.012  0.000  0.000  0.000  0.000  0.000  0.000  0.000  0.000  0.000  0.000  0.000  0.000  0.000  0.014
    2  0.000  0.001  0.012  0.000  0.000  0.000  0.000  0.000  0.000  0.000  0.000  0.000  0.000  0.000  0.000  0.000  0.014
    3  0.000  0.001  0.012  0.000  0.000  0.000  0.000  0.000  0.000  0.000  0.000  0.000  0.000  0.000  0.000  0.000  0.014
    4  0.000  0.001  0.012  0.000  0.000  0.000  0.000  0.000  0.000  0.000  0.000  0.000  0.000  0.000  0.000  0.000  0.014
    5  0.000  0.084  0.019  0.023  0.000  0.000  0.000  0.000  0.000  0.000  0.000  0.000  0.000  0.000  0.000  0.000  0.126
    6  0.000  0.084  0.019  0.023  0.000  0.000  0.000  0.000  0.000  0.000  0.000  0.000  0.000  0.000  0.000  0.000  0.126
    7  0.000  0.084  0.019  0.023  0.000  0.000  0.000  0.000  0.000  0.000  0.000  0.000  0.000  0.000  0.000  0.000  0.126
    8  0.000  0.084  0.019  0.023  0.000  0.000  0.000  0.000  0.000  0.000  0.000  0.000  0.000  0.000  0.000  0.000  0.126
    9  0.000  0.001  0.001  0.002  0.000  0.000  0.000  0.000  0.000  0.000  0.000  0.000  0.000  0.000  0.000  0.000  0.004
   10  0.000  0.001  0.001  0.002  0.000  0.000  0.000  0.000  0.000  0.000  0.000  0.000  0.000  0.000  0.000  0.000  0.004
   11  0.000  0.001  0.001  0.002  0.000  0.000  0.000  0.000  0.000  0.000  0.000  0.000  0.000  0.000  0.000  0.000  0.004
   12  0.000  0.001  0.001  0.002  0.000  0.000  0.000  0.000  0.000  0.000  0.000  0.000  0.000  0.000  0.000  0.000  0.004
   13  0.000  0.001  0.000  0.002  0.000  0.000  0.000  0.000  0.000  0.000  0.000  0.000  0.000  0.000  0.000  0.000  0.003
   14  0.000  0.001  0.000  0.002  0.000  0.000  0.000  0.000  0.000  0.000  0.000  0.000  0.000  0.000  0.000  0.000  0.003
   15  0.000  0.001  0.000  0.002  0.000  0.000  0.000  0.000  0.000  0.000  0.000  0.000  0.000  0.000  0.000  0.000  0.003
   16  0.000  0.001  0.000  0.002  0.000  0.000  0.000  0.000  0.000  0.000  0.000  0.000  0.000  0.000  0.000  0.000  0.003
   17  0.000  0.000  0.000  0.000  0.000  0.000  0.000  0.000  0.000  0.000  0.000  0.000  0.000  0.000  0.000  0.000  0.000
   18  0.000  0.000  0.000  0.000  0.000  0.000  0.000  0.000  0.000  0.000  0.000  0.000  0.000  0.000  0.000  0.000  0.000
   19  0.000  0.000  0.000  0.000  0.000  0.000  0.000  0.000  0.000  0.000  0.000  0.000  0.000  0.000  0.000  0.000  0.000
   20  0.000  0.000  0.000  0.000  0.000  0.000  0.000  0.000  0.000  0.000  0.000  0.000  0.000  0.000  0.000  0.000  0.000
   21  0.000  0.000  0.000  0.000  0.004  0.016  0.007  0.023  0.010  0.000  0.000  0.000  0.000  0.000  0.000  0.000  0.061
   22  0.000  0.000  0.000  0.000  0.004  0.016  0.007  0.023  0.010  0.000  0.000  0.000  0.000  0.000  0.000  0.000  0.061
   23  0.000  0.000  0.000  0.000  0.000  0.000  0.000  0.002  0.001  0.000  0.000  0.000  0.000  0.000  0.000  0.000  0.004
   24  0.000  0.000  0.000  0.000  0.000  0.000  0.000  0.002  0.001  0.000  0.000  0.000  0.000  0.000  0.000  0.000  0.004
tot    0.000  0.348  0.129  0.109  0.009  0.032  0.015  0.051  0.024  0.000  0.000  0.000  0.000  0.000  0.000  0.000  0.717
```

In LAK, on a 5×3×3 mesh, the highest filled level is at 0.5584 eV. The settings and the last cycles are below, and then, as a sample of VASP's projections, those of the highest filled band at the first k-point. The atoms are 16 Cl, 4 K, 4 Au, in that order.

```
ENCUT = 500
ISMEAR = 0
SIGMA = 0.03
METAGGA = LAK
LORBIT = 1
RWIGS = 1.1 1.45 1.36

       N       E                     dE             d eps       ncg     rms          rms(c)
DAV:   7     0.207544321767E+03   -0.52233E-04   -0.50196E-04  6440   0.237E-01    0.809E-02
DAV:   8     0.207544326110E+03    0.43428E-05   -0.24954E-05  3000   0.681E-02
   1 F= 0.20754433E+03 E0= 0.20754433E+03  d E =-.298595E-39

band   112 # energy    0.55843497 # occ.  2.00000000
ion      s     py     pz     px    dxy    dyz    dz2    dxz  x2-y2  fy3x2   fxyz   fyz2    fz3   fxz2   fzx2    fx3    tot
    1  0.000  0.001  0.012  0.000  0.000  0.000  0.000  0.000  0.000  0.000  0.000  0.000  0.000  0.000  0.000  0.000  0.013
    2  0.000  0.001  0.012  0.000  0.000  0.000  0.000  0.000  0.000  0.000  0.000  0.000  0.000  0.000  0.000  0.000  0.013
    3  0.000  0.001  0.012  0.000  0.000  0.000  0.000  0.000  0.000  0.000  0.000  0.000  0.000  0.000  0.000  0.000  0.013
    4  0.000  0.001  0.012  0.000  0.000  0.000  0.000  0.000  0.000  0.000  0.000  0.000  0.000  0.000  0.000  0.000  0.013
    5  0.000  0.083  0.019  0.024  0.000  0.000  0.000  0.000  0.000  0.000  0.000  0.000  0.000  0.000  0.000  0.000  0.125
    6  0.000  0.083  0.019  0.024  0.000  0.000  0.000  0.000  0.000  0.000  0.000  0.000  0.000  0.000  0.000  0.000  0.125
    7  0.000  0.083  0.019  0.024  0.000  0.000  0.000  0.000  0.000  0.000  0.000  0.000  0.000  0.000  0.000  0.000  0.125
    8  0.000  0.083  0.019  0.024  0.000  0.000  0.000  0.000  0.000  0.000  0.000  0.000  0.000  0.000  0.000  0.000  0.125
    9  0.000  0.001  0.001  0.002  0.000  0.000  0.000  0.000  0.000  0.000  0.000  0.000  0.000  0.000  0.000  0.000  0.004
   10  0.000  0.001  0.001  0.002  0.000  0.000  0.000  0.000  0.000  0.000  0.000  0.000  0.000  0.000  0.000  0.000  0.004
   11  0.000  0.001  0.001  0.002  0.000  0.000  0.000  0.000  0.000  0.000  0.000  0.000  0.000  0.000  0.000  0.000  0.004
   12  0.000  0.001  0.001  0.002  0.000  0.000  0.000  0.000  0.000  0.000  0.000  0.000  0.000  0.000  0.000  0.000  0.004
   13  0.000  0.001  0.000  0.002  0.000  0.000  0.000  0.000  0.000  0.000  0.000  0.000  0.000  0.000  0.000  0.000  0.003
   14  0.000  0.001  0.000  0.002  0.000  0.000  0.000  0.000  0.000  0.000  0.000  0.000  0.000  0.000  0.000  0.000  0.003
   15  0.000  0.001  0.000  0.002  0.000  0.000  0.000  0.000  0.000  0.000  0.000  0.000  0.000  0.000  0.000  0.000  0.003
   16  0.000  0.001  0.000  0.002  0.000  0.000  0.000  0.000  0.000  0.000  0.000  0.000  0.000  0.000  0.000  0.000  0.003
   17  0.000  0.000  0.000  0.000  0.000  0.000  0.000  0.000  0.000  0.000  0.000  0.000  0.000  0.000  0.000  0.000  0.000
   18  0.000  0.000  0.000  0.000  0.000  0.000  0.000  0.000  0.000  0.000  0.000  0.000  0.000  0.000  0.000  0.000  0.000
   19  0.000  0.000  0.000  0.000  0.000  0.000  0.000  0.000  0.000  0.000  0.000  0.000  0.000  0.000  0.000  0.000  0.000
   20  0.000  0.000  0.000  0.000  0.000  0.000  0.000  0.000  0.000  0.000  0.000  0.000  0.000  0.000  0.000  0.000  0.000
   21  0.000  0.000  0.000  0.000  0.005  0.016  0.007  0.024  0.011  0.000  0.000  0.000  0.000  0.000  0.000  0.000  0.062
   22  0.000  0.000  0.000  0.000  0.005  0.016  0.007  0.024  0.011  0.000  0.000  0.000  0.000  0.000  0.000  0.000  0.062
   23  0.000  0.000  0.000  0.000  0.000  0.000  0.000  0.002  0.001  0.000  0.000  0.000  0.000  0.000  0.000  0.000  0.004
   24  0.000  0.000  0.000  0.000  0.000  0.000  0.000  0.002  0.001  0.000  0.000  0.000  0.000  0.000  0.000  0.000  0.004
tot    0.000  0.346  0.126  0.112  0.009  0.032  0.015  0.053  0.024  0.000  0.000  0.000  0.000  0.000  0.000  0.000  0.717
```

The filled states of r²SCAN, per eV and atom, summed from VASP's projections with a Gaussian of standard deviation 0.15 eV, and the two spectra in barns per eV and atom, are below. Rows with next to no filled states are left out.

| Binding energy (eV) | Cl s | Cl p | Cl d | K s | K p | K d | Au s | Au p | Au d | Au f | At 1.5 keV | At 6 keV |
| --- | --- | --- | --- | --- | --- | --- | --- | --- | --- | --- | --- | --- |
| -0.4 | 0.000 | 0.001 | 0.000 | 0.000 | 0.000 | 0.000 | 0.000 | 0.000 | 0.000 | 0.000 | 24.8 | 0.642 |
| -0.2 | 0.000 | 0.024 | 0.000 | 0.000 | 0.000 | 0.000 | 0.000 | 0.000 | 0.006 | 0.000 | 108 | 2.8 |
| 0.0 | 0.000 | 0.177 | 0.000 | 0.000 | 0.000 | 0.000 | 0.000 | 0.000 | 0.049 | 0.000 | 301 | 7.77 |
| 0.2 | 0.000 | 0.456 | 0.000 | 0.000 | 0.000 | 0.001 | 0.002 | 0.000 | 0.127 | 0.000 | 583 | 14.9 |
| 0.4 | 0.001 | 0.774 | 0.000 | 0.000 | 0.001 | 0.002 | 0.003 | 0.001 | 0.181 | 0.001 | 867 | 21.7 |
| 0.6 | 0.001 | 1.005 | 0.000 | 0.000 | 0.003 | 0.004 | 0.003 | 0.003 | 0.223 | 0.002 | 1060 | 26.2 |
| 0.8 | 0.002 | 1.079 | 0.001 | 0.001 | 0.005 | 0.004 | 0.004 | 0.005 | 0.223 | 0.005 | 1110 | 27 |
| 1.0 | 0.002 | 1.028 | 0.001 | 0.001 | 0.007 | 0.003 | 0.005 | 0.008 | 0.180 | 0.008 | 1040 | 24.7 |
| 1.2 | 0.003 | 0.907 | 0.001 | 0.002 | 0.006 | 0.003 | 0.005 | 0.008 | 0.148 | 0.008 | 894 | 20.9 |
| 1.4 | 0.003 | 0.764 | 0.001 | 0.002 | 0.004 | 0.002 | 0.005 | 0.006 | 0.114 | 0.007 | 712 | 16.5 |
| 1.6 | 0.003 | 0.509 | 0.000 | 0.002 | 0.003 | 0.001 | 0.004 | 0.005 | 0.072 | 0.005 | 532 | 12.9 |
| 1.8 | 0.001 | 0.217 | 0.000 | 0.001 | 0.001 | 0.000 | 0.006 | 0.003 | 0.062 | 0.002 | 454 | 12.9 |
| 2.0 | 0.001 | 0.143 | 0.000 | 0.001 | 0.001 | 0.000 | 0.020 | 0.004 | 0.150 | 0.001 | 547 | 17.9 |
| 2.2 | 0.004 | 0.231 | 0.001 | 0.000 | 0.001 | 0.000 | 0.031 | 0.015 | 0.204 | 0.001 | 733 | 24.6 |
| 2.4 | 0.009 | 0.480 | 0.002 | 0.000 | 0.002 | 0.001 | 0.038 | 0.039 | 0.241 | 0.003 | 864 | 28.3 |
| 2.6 | 0.008 | 0.551 | 0.002 | 0.000 | 0.002 | 0.001 | 0.029 | 0.046 | 0.199 | 0.003 | 814 | 25.8 |
| 2.8 | 0.006 | 0.445 | 0.001 | 0.000 | 0.002 | 0.001 | 0.013 | 0.040 | 0.102 | 0.003 | 607 | 18.4 |
| 3.0 | 0.004 | 0.332 | 0.001 | 0.000 | 0.001 | 0.001 | 0.003 | 0.032 | 0.039 | 0.002 | 393 | 11.4 |
| 3.2 | 0.002 | 0.179 | 0.000 | 0.000 | 0.000 | 0.000 | 0.000 | 0.018 | 0.017 | 0.001 | 338 | 10.4 |
| 3.4 | 0.000 | 0.059 | 0.001 | 0.000 | 0.000 | 0.000 | 0.000 | 0.005 | 0.086 | 0.000 | 617 | 21.3 |
| 3.6 | 0.000 | 0.087 | 0.003 | 0.000 | 0.000 | 0.000 | 0.001 | 0.001 | 0.455 | 0.000 | 1200 | 42.7 |
| 3.8 | 0.000 | 0.143 | 0.004 | 0.000 | 0.001 | 0.000 | 0.001 | 0.001 | 0.723 | 0.000 | 1640 | 58.4 |
| 4.0 | 0.000 | 0.138 | 0.004 | 0.000 | 0.001 | 0.000 | 0.001 | 0.001 | 0.660 | 0.000 | 1490 | 53.1 |
| 4.2 | 0.000 | 0.050 | 0.001 | 0.000 | 0.000 | 0.000 | 0.000 | 0.000 | 0.234 | 0.000 | 935 | 33.3 |
| 4.4 | 0.000 | 0.013 | 0.001 | 0.000 | 0.000 | 0.000 | 0.000 | 0.000 | 0.052 | 0.000 | 598 | 21.3 |
| 4.6 | 0.002 | 0.069 | 0.003 | 0.000 | 0.001 | 0.000 | 0.004 | 0.000 | 0.231 | 0.000 | 771 | 27.3 |
| 4.8 | 0.013 | 0.186 | 0.007 | 0.000 | 0.002 | 0.000 | 0.025 | 0.000 | 0.448 | 0.000 | 1110 | 39.1 |
| 5.0 | 0.026 | 0.260 | 0.007 | 0.000 | 0.002 | 0.000 | 0.052 | 0.000 | 0.419 | 0.000 | 1190 | 42.1 |
| 5.2 | 0.027 | 0.222 | 0.005 | 0.000 | 0.001 | 0.000 | 0.049 | 0.000 | 0.255 | 0.000 | 1070 | 37.7 |
| 5.4 | 0.027 | 0.208 | 0.006 | 0.000 | 0.001 | 0.000 | 0.027 | 0.000 | 0.300 | 0.000 | 976 | 34 |
| 5.6 | 0.023 | 0.176 | 0.005 | 0.000 | 0.001 | 0.000 | 0.009 | 0.000 | 0.313 | 0.000 | 856 | 29.6 |
| 5.8 | 0.013 | 0.110 | 0.003 | 0.000 | 0.000 | 0.000 | 0.003 | 0.000 | 0.205 | 0.000 | 592 | 20.4 |
| 6.0 | 0.003 | 0.025 | 0.001 | 0.000 | 0.000 | 0.000 | 0.001 | 0.000 | 0.047 | 0.000 | 280 | 9.65 |
| 6.2 | 0.000 | 0.001 | 0.000 | 0.000 | 0.000 | 0.000 | 0.000 | 0.000 | 0.002 | 0.000 | 82.7 | 2.85 |
| 11.0 | 0.000 | 0.000 | 0.000 | 0.000 | 0.010 | 0.000 | 0.000 | 0.000 | 0.000 | 0.000 | 169 | 2.05 |
| 11.2 | 0.003 | 0.000 | 0.000 | 0.000 | 0.319 | 0.000 | 0.000 | 0.000 | 0.000 | 0.000 | 583 | 7.04 |
| 11.4 | 0.015 | 0.002 | 0.000 | 0.000 | 1.883 | 0.000 | 0.000 | 0.000 | 0.001 | 0.000 | 1090 | 13.2 |
| 11.6 | 0.014 | 0.002 | 0.000 | 0.000 | 1.997 | 0.000 | 0.000 | 0.000 | 0.000 | 0.000 | 1110 | 13.4 |
| 11.8 | 0.002 | 0.000 | 0.000 | 0.000 | 0.379 | 0.000 | 0.000 | 0.000 | 0.000 | 0.000 | 618 | 7.43 |
| 12.0 | 0.000 | 0.000 | 0.000 | 0.000 | 0.013 | 0.000 | 0.000 | 0.000 | 0.000 | 0.000 | 186 | 2.24 |
| 13.6 | 0.016 | 0.000 | 0.000 | 0.000 | 0.000 | 0.000 | 0.000 | 0.000 | 0.000 | 0.000 | 194 | 7.06 |
| 13.8 | 0.247 | 0.001 | 0.000 | 0.000 | 0.002 | 0.000 | 0.000 | 0.004 | 0.003 | 0.001 | 613 | 22.3 |
| 14.0 | 0.937 | 0.003 | 0.000 | 0.000 | 0.006 | 0.000 | 0.000 | 0.013 | 0.020 | 0.003 | 1190 | 43.1 |
| 14.2 | 1.197 | 0.005 | 0.000 | 0.000 | 0.007 | 0.000 | 0.001 | 0.015 | 0.031 | 0.003 | 1510 | 54.8 |
| 14.4 | 0.980 | 0.004 | 0.000 | 0.000 | 0.006 | 0.000 | 0.004 | 0.011 | 0.027 | 0.002 | 1390 | 50.4 |
| 14.6 | 0.601 | 0.004 | 0.000 | 0.000 | 0.004 | 0.000 | 0.013 | 0.004 | 0.017 | 0.001 | 1030 | 37.8 |
| 14.8 | 0.414 | 0.004 | 0.000 | 0.000 | 0.003 | 0.000 | 0.018 | 0.000 | 0.010 | 0.000 | 709 | 26 |
| 15.0 | 0.322 | 0.003 | 0.000 | 0.000 | 0.002 | 0.000 | 0.015 | 0.000 | 0.007 | 0.000 | 453 | 16.7 |
| 15.2 | 0.099 | 0.001 | 0.000 | 0.000 | 0.001 | 0.000 | 0.005 | 0.000 | 0.002 | 0.000 | 228 | 8.43 |
| 15.4 | 0.007 | 0.000 | 0.000 | 0.000 | 0.000 | 0.000 | 0.000 | 0.000 | 0.000 | 0.000 | 75 | 2.78 |
| 28.4 | 0.000 | 0.000 | 0.000 | 0.027 | 0.000 | 0.000 | 0.000 | 0.000 | 0.000 | 0.000 | 284 | 11.3 |
| 28.6 | 0.000 | 0.000 | 0.000 | 0.363 | 0.000 | 0.000 | 0.000 | 0.000 | 0.000 | 0.000 | 703 | 28 |
| 28.8 | 0.000 | 0.000 | 0.000 | 0.837 | 0.000 | 0.000 | 0.000 | 0.000 | 0.000 | 0.000 | 940 | 37.4 |
| 29.0 | 0.000 | 0.000 | 0.000 | 0.327 | 0.000 | 0.000 | 0.000 | 0.000 | 0.000 | 0.000 | 678 | 27 |
| 29.2 | 0.000 | 0.000 | 0.000 | 0.022 | 0.000 | 0.000 | 0.000 | 0.000 | 0.000 | 0.000 | 264 | 10.5 |

The peaks at 1.5 keV are below. A peak's place in LAK is the energy that has the same share of the electrons above it.

| Phase | Binding energy (eV) | In LAK (eV) | Height (b/eV per atom) | Made of |
| --- | --- | --- | --- | --- |
| KAuCl4 | 0.8 ± <0.1 | 0.8 | 1110 | Au d 51%, Cl p 48% |
| KAuCl4 | 2.5 ± <0.1 | 2.5 | 865 | Au d 63%, Cl p 28% |
| KAuCl4 | 3.9 ± <0.1 | 3.9 | 1640 | Au d 96% |
| KAuCl4 | 5.0 ± 0.1 | 4.9 | 1190 | Au d 85% |
| KAuCl4 | 11.5 ± 0.1 | 11.6 | 1190 | K p 99% |
| KAuCl4 | 14.2 ± 0.2 | 14.4 | 1510 | Cl s 94% |
| KAuCl4 | 28.8 ± 0.4 | 29.2 | 940 | K s 100% |

### Au, a competing phase

In r²SCAN, on a 16×16×16 mesh, the Fermi level is at 8.4047 eV. The settings and the last cycles are below, and then, as a sample of VASP's projections, those of the highest filled band at the first k-point. The atoms are 1 Au, in that order.

```
ENCUT = 500
ISMEAR = 0
SIGMA = 0.1
METAGGA = R2SCAN
LORBIT = 1
RWIGS = 1.36

       N       E                     dE             d eps       ncg     rms          rms(c)
DAV:   6    -0.498871971854E+02   -0.29804E-05   -0.64011E-07  5946   0.197E-02    0.153E-03
DAV:   7    -0.498871972837E+02   -0.98318E-07   -0.12760E-07  3398   0.582E-03
   1 F= -.49887197E+02 E0= -.49886600E+02  d E =-.119536E-02

band    10 # energy    5.03746334 # occ.  2.00000000
ion      s     py     pz     px    dxy    dyz    dz2    dxz  x2-y2  fy3x2   fxyz   fyz2    fz3   fxz2   fzx2    fx3    tot
    1  0.000  0.000  0.000  0.000  0.000  0.000  0.000  0.000  0.933  0.000  0.000  0.000  0.000  0.000  0.000  0.000  0.933
```

In LAK, on a 16×16×16 mesh, the Fermi level is at 8.8358 eV. The settings and the last cycles are below, and then, as a sample of VASP's projections, those of the highest filled band at the first k-point. The atoms are 1 Au, in that order.

```
ENCUT = 500
ISMEAR = 0
SIGMA = 0.1
METAGGA = LAK
LORBIT = 1
RWIGS = 1.36

       N       E                     dE             d eps       ncg     rms          rms(c)
DAV:   6     0.565319689829E+02   -0.15733E-04   -0.30050E-05  7846   0.782E-02    0.436E-03
DAV:   7     0.565319690933E+02    0.11040E-06   -0.21239E-07  3816   0.165E-02
   1 F= 0.56531969E+02 E0= 0.56532593E+02  d E =-.124794E-02

band    10 # energy    5.32889078 # occ.  2.00000000
ion      s     py     pz     px    dxy    dyz    dz2    dxz  x2-y2  fy3x2   fxyz   fyz2    fz3   fxz2   fzx2    fx3    tot
    1  0.000  0.000  0.000  0.000  0.000  0.000  0.845  0.000  0.089  0.000  0.000  0.000  0.000  0.000  0.000  0.000  0.934
```

The filled states of r²SCAN, per eV and atom, summed from VASP's projections with a Gaussian of standard deviation 0.15 eV, and the two spectra in barns per eV and atom, are below. Rows with next to no filled states are left out.

| Binding energy (eV) | Au s | Au p | Au d | Au f | At 1.5 keV | At 6 keV |
| --- | --- | --- | --- | --- | --- | --- |
| -0.4 | 0.000 | 0.000 | 0.001 | 0.000 | 30.7 | 1.31 |
| -0.2 | 0.004 | 0.003 | 0.014 | 0.000 | 118 | 5.04 |
| 0.0 | 0.022 | 0.018 | 0.077 | 0.000 | 286 | 12.2 |
| 0.2 | 0.049 | 0.044 | 0.183 | 0.001 | 437 | 18.7 |
| 0.4 | 0.044 | 0.042 | 0.156 | 0.001 | 435 | 18.6 |
| 0.6 | 0.021 | 0.024 | 0.072 | 0.001 | 339 | 14.5 |
| 0.8 | 0.014 | 0.013 | 0.058 | 0.000 | 346 | 14.4 |
| 1.0 | 0.032 | 0.022 | 0.167 | 0.001 | 511 | 20.7 |
| 1.2 | 0.046 | 0.028 | 0.290 | 0.001 | 647 | 25.9 |
| 1.4 | 0.027 | 0.021 | 0.193 | 0.000 | 672 | 26.4 |
| 1.6 | 0.009 | 0.010 | 0.121 | 0.000 | 1010 | 38.3 |
| 1.8 | 0.011 | 0.009 | 0.552 | 0.001 | 2240 | 83.3 |
| 2.0 | 0.028 | 0.019 | 1.650 | 0.003 | 4070 | 151 |
| 2.2 | 0.022 | 0.017 | 2.299 | 0.004 | 5300 | 195 |
| 2.4 | 0.009 | 0.013 | 1.968 | 0.005 | 5320 | 196 |
| 2.6 | 0.008 | 0.017 | 1.671 | 0.005 | 4750 | 175 |
| 2.8 | 0.011 | 0.020 | 1.398 | 0.005 | 4360 | 161 |
| 3.0 | 0.017 | 0.028 | 1.611 | 0.007 | 4360 | 161 |
| 3.2 | 0.017 | 0.032 | 1.552 | 0.006 | 4540 | 168 |
| 3.4 | 0.021 | 0.039 | 1.767 | 0.008 | 4740 | 176 |
| 3.6 | 0.019 | 0.038 | 1.814 | 0.008 | 4700 | 174 |
| 3.8 | 0.014 | 0.038 | 1.477 | 0.006 | 4400 | 164 |
| 4.0 | 0.023 | 0.050 | 1.419 | 0.006 | 4310 | 161 |
| 4.2 | 0.036 | 0.058 | 1.544 | 0.006 | 4730 | 177 |
| 4.4 | 0.033 | 0.064 | 2.048 | 0.007 | 5460 | 203 |
| 4.6 | 0.031 | 0.062 | 2.290 | 0.007 | 5820 | 217 |
| 4.8 | 0.038 | 0.060 | 1.992 | 0.006 | 5520 | 206 |
| 5.0 | 0.033 | 0.050 | 1.682 | 0.006 | 4950 | 184 |
| 5.2 | 0.022 | 0.045 | 1.590 | 0.006 | 4490 | 167 |
| 5.4 | 0.016 | 0.048 | 1.501 | 0.005 | 4070 | 152 |
| 5.6 | 0.015 | 0.046 | 1.261 | 0.004 | 3600 | 134 |
| 5.8 | 0.022 | 0.039 | 1.060 | 0.003 | 3230 | 121 |
| 6.0 | 0.039 | 0.034 | 1.058 | 0.003 | 3160 | 119 |
| 6.2 | 0.070 | 0.033 | 1.172 | 0.003 | 3310 | 125 |
| 6.4 | 0.112 | 0.035 | 1.261 | 0.003 | 3420 | 131 |
| 6.6 | 0.145 | 0.033 | 1.204 | 0.003 | 3220 | 124 |
| 6.8 | 0.166 | 0.031 | 0.939 | 0.002 | 2640 | 103 |
| 7.0 | 0.162 | 0.025 | 0.560 | 0.001 | 1860 | 74.8 |
| 7.2 | 0.150 | 0.020 | 0.331 | 0.001 | 1170 | 48.9 |
| 7.4 | 0.112 | 0.013 | 0.168 | 0.000 | 677 | 29.7 |
| 7.6 | 0.096 | 0.012 | 0.063 | 0.000 | 363 | 17.3 |
| 7.8 | 0.080 | 0.010 | 0.026 | 0.000 | 193 | 10.3 |
| 8.0 | 0.052 | 0.006 | 0.010 | 0.000 | 114 | 6.82 |
| 8.2 | 0.060 | 0.006 | 0.008 | 0.000 | 83.1 | 5.41 |
| 8.4 | 0.058 | 0.005 | 0.005 | 0.000 | 67.5 | 4.6 |
| 8.6 | 0.040 | 0.003 | 0.002 | 0.000 | 53.8 | 3.8 |
| 8.8 | 0.042 | 0.003 | 0.001 | 0.000 | 44.6 | 3.25 |
| 9.0 | 0.040 | 0.002 | 0.001 | 0.000 | 37.7 | 2.8 |
| 9.2 | 0.028 | 0.001 | 0.000 | 0.000 | 30.3 | 2.29 |
| 9.4 | 0.027 | 0.001 | 0.000 | 0.000 | 23.4 | 1.78 |
| 9.6 | 0.017 | 0.000 | 0.000 | 0.000 | 16.1 | 1.24 |

The peaks at 1.5 keV are below. A peak's place in LAK is the energy that has the same share of the electrons above it.

| Phase | Binding energy (eV) | In LAK (eV) | Height (b/eV per atom) | Made of |
| --- | --- | --- | --- | --- |
| Au | 2.3 ± 0.1 | 2.4 | 5440 | Au d 99% |
| Au | 3.5 ± 0.1 | 3.6 | 4770 | Au d 99% |
| Au | 4.6 ± 0.1 | 4.7 | 5820 | Au d 98% |

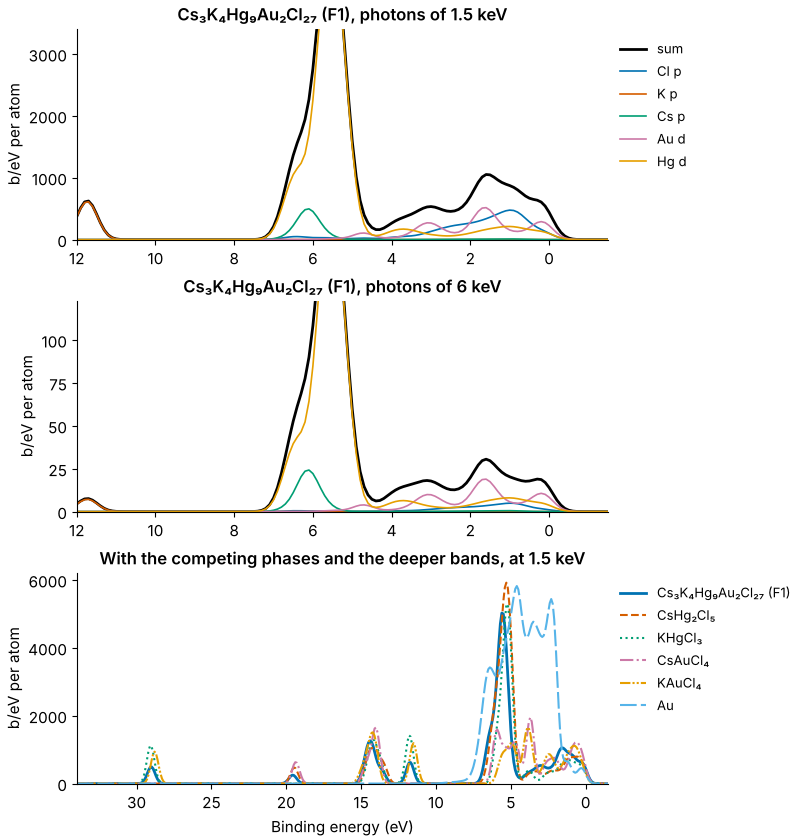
The valence photoemission of Cs3K4Hg9Au2Cl27 (F1) in r²SCAN without spin–orbit coupling, by orbital at two photon energies, and beside its competing phases. Each crystal's energies are counted from its own valence top, or Fermi level if it has no gap, and lines are drawn 0.6 eV wide. The first two panels are scaled to the upper band, so a deeper peak may run off them.

### Wall times

Each is the whole time from the start to the converged result. Like runs can differ several times over from one machine to another.

```
VASP, r²SCAN, valence states, Cs3K4Hg9Au2Cl27 (F1-1), 45 atoms, 500 eV, 3×3×2 k-points: 24.6 min on 60 virtual CPU cores (Intel(R) Xeon(R) Processor)
VASP, LAK, valence states, Cs3K4Hg9Au2Cl27 (F1-1), 45 atoms, 500 eV, 3×3×2 k-points: 5.2 min on 60 virtual CPU cores (AMD EPYC)
VASP, r²SCAN, valence states, Cs3K4Hg9Au2Cl27 (F1-2), 45 atoms, 500 eV, 3×3×2 k-points: 10.6 min on 60 virtual CPU cores (AMD EPYC)
VASP, LAK, valence states, Cs3K4Hg9Au2Cl27 (F1-2), 45 atoms, 500 eV, 3×3×2 k-points: 12.2 min on 60 virtual CPU cores (Intel(R) Xeon(R) Processor)
VASP, r²SCAN, valence states, CsHg2Cl5, 16 atoms, 500 eV, 5×4×3 k-points: 3.1 min on 16 virtual CPU cores (AMD EPYC)
VASP, LAK, valence states, CsHg2Cl5, 16 atoms, 500 eV, 5×4×3 k-points: 3.8 min on 16 virtual CPU cores (AMD EPYC)
VASP, r²SCAN, valence states, KHgCl3, 20 atoms, 500 eV, 6×3×2 k-points: 3.7 min on 16 virtual CPU cores (AMD EPYC)
VASP, LAK, valence states, KHgCl3, 20 atoms, 500 eV, 6×3×2 k-points: 2.9 min on 16 virtual CPU cores (AMD EPYC)
VASP, r²SCAN, valence states, CsAuCl4, 12 atoms, 500 eV, 5×5×3 k-points: 0.65 min on 16 virtual CPU cores (AMD EPYC)
VASP, LAK, valence states, CsAuCl4, 12 atoms, 500 eV, 5×5×3 k-points: 1.5 min on 16 virtual CPU cores (Intel(R) Xeon(R) Processor)
VASP, r²SCAN, valence states, KAuCl4, 24 atoms, 500 eV, 5×3×3 k-points: 4.7 min on 16 virtual CPU cores (AMD EPYC)
VASP, LAK, valence states, KAuCl4, 24 atoms, 500 eV, 5×3×3 k-points: 3.9 min on 16 virtual CPU cores (AMD EPYC)
VASP, r²SCAN, valence states, Au, 1 atoms, 500 eV, 16×16×16 k-points: 0.23 min on 16 virtual CPU cores (AMD EPYC)
VASP, LAK, valence states, Au, 1 atoms, 500 eV, 16×16×16 k-points: 0.47 min on 16 virtual CPU cores (Intel(R) Xeon(R) Processor @ 2.80GHz)
```

## X-ray absorption at the K edges of Cs3K4Hg9Au2Cl27, polymorph F1

At a K edge an X-ray lifts a 1s electron into the empty states that have p character at the same atom. The edge's place follows the atom's charge, and its shape the neighbours' arrangement, so it is a fingerprint of the site that needs no long-range order. An electron-loss spectrum at small angles has the same shape.

The hole pulls those states down, so it is put in. For each absorbing site a supercell is converged in r²SCAN at a cutoff of 450 eV, with the atoms held and one electron taken from that atom's 1s shell. With that density held, many more bands are found on a mesh at least as fine, and VASP sums the dipole transitions into the imaginary permittivity ε₂. It prints that multiplied by the factor CH_AMPLIFICATION, and the cross-section is σ = ωε₂V/c, with V the supercell's volume.

A transition's energy is the cost of making the hole, plus the empty level's own energy, which in a metal is counted from the Fermi level. That holds a constant of the absorber's PAW file, so only differences between crystals have meaning. The absorbing atom can have a fuller PAW file than the others, with its hole or without, so one supercell's energy and count of electrons can differ from one absorbing element to the next. The holes are made on sites that are picked to differ in the ground state's core levels and in neighbours, and each stands for the sites that are most like it in both. Quadrupole transitions, spin–orbit coupling, vibrations, multiplets and the hole's lifetime are left out.

Orderings of polymorph F1: F1-1, P1, 45 atoms, standing for orderings with 51% of the polymorph's weight at 300 K; F1-2, P1, 45 atoms, standing for orderings with 38% of the polymorph's weight at 300 K. Taken as metals: Au.

For reference, CsHg2Cl5, KHgCl3, CsAuCl4, KAuCl4 and Au are relaxed in the same way and put through the same calculation. They made up the lowest mixture of competing phases at 0 K in the learned potential of the structure search. DFT may favour another mixture, so a sample that split could hold other phases, with other spectra.

### Cs3K4Hg9Au2Cl27, polymorph F1, ordering F1-1

Within 0.02 Å its space group is P1, and its cell of 45 atoms has these vectors in Å, which fix x, y and z: a₁ = (9.2098, -0.0250, 0.0514); a₂ = (-0.3194, 9.3211, -0.0048); a₃ = (-2.0331, -3.1685, 15.0963). Each atom's number in VASP's tables for this cell (a supercell has its own), its site and its fractional coordinates are:

(This output is printed above, under “Field gradients at the nuclei of Cs3K4Hg9Au2Cl27, polymorph F1”.)

(This table is printed above, under “NMR shieldings of Cs3K4Hg9Au2Cl27, polymorph F1”.)

Its holes are made in a supercell of 90 atoms, in which a hole's images lie at least 12.9 Å away. The electron leaves the cell, whose charge a uniform background cancels.

With this electronic permittivity, from r²SCAN for independent particles, the images' energy is 0.406 eV.

```
  frequency dependent      REAL DIELECTRIC FUNCTION (independent particle, no local field effects) density-density
     E(ev)        X           Y           Z
  ------------------------------------------------
    0.000000    3.911942    3.461047    3.551711
```

Only the diagonal is shown and used.

A hole in Cl2's 1s shell, on a 2×2×1 mesh. The settings with the hole are below, and then the last cycles without it and with it.

```
ENCUT = 450
LREAL = Auto
NBANDS = 388
ISMEAR = 0
SIGMA = 0.03
METAGGA = R2SCAN
ICORELEVEL = 2
CLNT = 1
CLN = 1
CLL = 0
CLZ = 1
NELECT = 748.0

       N       E                     dE             d eps       ncg     rms          rms(c)
DAV:   5    -0.172281536740E+04   -0.88241E-03   -0.62756E-03  3405   0.174E-01    0.169E-01
DAV:   6    -0.172281537695E+04   -0.95494E-05   -0.73065E-04  3135   0.578E-02
   1 F= -.17228154E+04 E0= -.17228154E+04  d E =-.106589E-13
the core state eigenenergies are
   1-  1s  -2776.9291  2s   -254.9546  2p   -193.8450

       N       E                     dE             d eps       ncg     rms          rms(c)
DAV:  15    -0.169694848201E+04   -0.50396E-04   -0.15638E-03  3300   0.697E-02    0.592E-02
DAV:  16    -0.169694845409E+04    0.27922E-04   -0.22298E-04  2280   0.377E-02
   1 F= -.16969485E+04 E0= -.16969485E+04  d E =-.190397E-17
```

The transitions use 1860 bands on a 2×2×2 mesh, and are amplified 300000 times. These are VASP's rows round the strongest, with the energy in eV on its own scale and ε₂ along xx, yy and zz, cut of the off-diagonal columns, which aren't used:

```
   2756.061904007394      0.061985343902      0.129629856348      0.142549163753
   2756.084904863275      0.048297592026      0.136457848812      0.101924897263
   2756.107905719156      0.050373566260      0.184166431445      0.097993200293
   2756.130906575038      0.070522002955      0.248294743688      0.135170777575
   2756.153907430919      0.115262518360      0.336752123287      0.226179517185
   2756.176908286800      0.182108081236      0.437442973688      0.362622947413
   2756.199909142681      0.241413229414      0.461972202427      0.475258342892
   2756.222909998562      0.255946843370      0.359407072901      0.487486275394
   2756.245910854444      0.223993539066      0.208571623103      0.409851065865
   2756.268911710325      0.178939742061      0.112781821422      0.317276417781
   2756.291912566206      0.146387427935      0.091504580887      0.247102007323
   2756.314913422087      0.127335682179      0.104220816046      0.187654669547
   2756.337914277968      0.110902720777      0.111611415457      0.130750339277
```

In the strongest row the mean of xx, yy and zz is 0.393, so before any further broadening σ = 2756.2 eV × (0.393/300000) × 2593 Å³/(ħc = 1973.3 eV Å) = 0.474 Mb, as 1 Å² is 100 Mb. The table's scale differs from the bands' by a constant, and on theirs that row is at 4.98 eV.

With the PAW file's arbitrary constant, the hole changes the energy by (-1696.948) − (-1722.815) = 25.867 eV, and the lowest empty level is at 1.753 eV. So on the scale with that constant, which isn't the photon's energy, the transitions begin at 27.620 eV. This site stands for Cl2.

A hole in Cl3's 1s shell, on a 2×2×1 mesh. The settings with the hole are below, and then the last cycles without it and with it.

```
ENCUT = 450
LREAL = Auto
NBANDS = 388
ISMEAR = 0
SIGMA = 0.03
METAGGA = R2SCAN
ICORELEVEL = 2
CLNT = 1
CLN = 1
CLL = 0
CLZ = 1
NELECT = 748.0

       N       E                     dE             d eps       ncg     rms          rms(c)
DAV:   5    -0.172280743058E+04   -0.87378E-03   -0.62995E-03  3405   0.175E-01    0.170E-01
DAV:   6    -0.172280743839E+04   -0.78168E-05   -0.73355E-04  3120   0.577E-02
   1 F= -.17228074E+04 E0= -.17228074E+04  d E =-.375051E-12
the core state eigenenergies are
   1-  1s  -2777.5456  2s   -255.5096  2p   -194.4052

       N       E                     dE             d eps       ncg     rms          rms(c)
DAV:  15    -0.169616578917E+04    0.22324E-03   -0.16034E-03  3765   0.116E-01    0.702E-02
DAV:  16    -0.169616579193E+04   -0.27609E-05   -0.70510E-04  3045   0.565E-02
   1 F= -.16961658E+04 E0= -.16961658E+04  d E =-.133315E-14
```

The transitions use 1860 bands on a 2×2×2 mesh, and are amplified 300000 times. These are VASP's rows round the strongest, with the energy in eV on its own scale and ε₂ along xx, yy and zz, cut of the off-diagonal columns, which aren't used:

```
   2752.682568935538      0.015965404571      0.025241187439      0.001526777501
   2752.705617859097      0.067088524355      0.106189091603      0.006442119629
   2752.728666782657      0.198866381875      0.315266658486      0.019207814844
   2752.751715706216      0.429053548333      0.681632641081      0.041769518229
   2752.774764629776      0.705126836492      1.123529536172      0.069360305169
   2752.797813553335      0.943232973793      1.508986393441      0.093966260176
   2752.820862476894      1.090640289317      1.752732626169      0.110031544388
   2752.843911400454      1.076706269223      1.736616690808      0.109604816229
   2752.866960324014      0.833660044540      1.347481657873      0.085258763615
   2752.890009247573      0.465204542513      0.752746702859      0.047669500205
   2752.913058171132      0.178008811848      0.288195657774      0.018253350807
   2752.936107094692      0.045627265630      0.073893966932      0.004679590088
   2752.959156018252      0.007754423254      0.012561097702      0.000795295456
```

In the strongest row the mean of xx, yy and zz is 0.984, so before any further broadening σ = 2752.8 eV × (0.984/300000) × 2593 Å³/(ħc = 1973.3 eV Å) = 1.19 Mb, as 1 Å² is 100 Mb. The table's scale differs from the bands' by a constant, and on theirs that row is at 1.60 eV.

With the PAW file's arbitrary constant, the hole changes the energy by (-1696.166) − (-1722.807) = 26.642 eV, and the lowest empty level is at 1.546 eV. So on the scale with that constant, which isn't the photon's energy, the transitions begin at 28.188 eV. This site stands for Cl3, Cl6, Cl24.

A hole in Cl7's 1s shell, on a 2×2×1 mesh. The settings with the hole are below, and then the last cycles without it and with it.

```
ENCUT = 450
LREAL = Auto
NBANDS = 388
ISMEAR = 0
SIGMA = 0.03
METAGGA = R2SCAN
ICORELEVEL = 2
CLNT = 1
CLN = 1
CLL = 0
CLZ = 1
NELECT = 748.0

       N       E                     dE             d eps       ncg     rms          rms(c)
DAV:   5    -0.172281009176E+04   -0.88527E-03   -0.63179E-03  3420   0.175E-01    0.169E-01
DAV:   6    -0.172281009983E+04   -0.80709E-05   -0.73613E-04  3165   0.580E-02
   1 F= -.17228101E+04 E0= -.17228101E+04  d E =-.314837E-12
the core state eigenenergies are
   1-  1s  -2777.4825  2s   -255.5017  2p   -194.3925

       N       E                     dE             d eps       ncg     rms          rms(c)
DAV:  14    -0.169624782896E+04    0.24900E-03   -0.32936E-03  3675   0.144E-01    0.119E-01
DAV:  15    -0.169624786241E+04   -0.33447E-04   -0.73799E-04  3240   0.524E-02
   1 F= -.16962479E+04 E0= -.16962479E+04  d E =-.845956E-24
```

The transitions use 1860 bands on a 2×2×2 mesh, and are amplified 300000 times. These are VASP's rows round the strongest, with the energy in eV on its own scale and ε₂ along xx, yy and zz, cut of the off-diagonal columns, which aren't used:

```
   2752.144355147840      0.006388158261      0.000042249651      0.002523311749
   2752.167413021956      0.047126425473      0.000312656891      0.018603897045
   2752.190470896073      0.232022984390      0.001545286809      0.091519744939
   2752.213528770190      0.767916576716      0.005137935520      0.302569724990
   2752.236586644306      1.722032839061      0.011581450234      0.677582872811
   2752.259644518424      2.635272752512      0.017818853544      1.035290931780
   2752.282702392540      2.764849266080      0.018789323142      1.084381310108
   2752.305760266657      1.989991461862      0.013579993512      0.779218201029
   2752.328818140774      0.979079360316      0.006701169152      0.382828442542
   2752.351876014890      0.327125636353      0.002242725664      0.127759403242
   2752.374933889007      0.073648180062      0.000505196221      0.028737624438
   2752.397991763124      0.011090064691      0.000076047491      0.004324523377
   2752.421049637241      0.001110023990      0.000007604396      0.000432648343
```

In the strongest row the mean of xx, yy and zz is 1.29, so before any further broadening σ = 2752.3 eV × (1.29/300000) × 2593 Å³/(ħc = 1973.3 eV Å) = 1.55 Mb, as 1 Å² is 100 Mb. The table's scale differs from the bands' by a constant, and on theirs that row is at 1.07 eV.

With the PAW file's arbitrary constant, the hole changes the energy by (-1696.248) − (-1722.810) = 26.562 eV, and the lowest empty level is at 1.042 eV. So on the scale with that constant, which isn't the photon's energy, the transitions begin at 27.605 eV. This site stands for Cl4, Cl7, Cl10, Cl13, Cl14, Cl16, Cl26.

A hole in Cl8's 1s shell, on a 2×2×1 mesh. The settings with the hole are below, and then the last cycles without it and with it.

```
ENCUT = 450
LREAL = Auto
NBANDS = 388
ISMEAR = 0
SIGMA = 0.03
METAGGA = R2SCAN
ICORELEVEL = 2
CLNT = 1
CLN = 1
CLL = 0
CLZ = 1
NELECT = 748.0

       N       E                     dE             d eps       ncg     rms          rms(c)
DAV:   5    -0.172280702106E+04   -0.87427E-03   -0.62606E-03  3435   0.174E-01    0.170E-01
DAV:   6    -0.172280702813E+04   -0.70736E-05   -0.73118E-04  3135   0.576E-02
   1 F= -.17228070E+04 E0= -.17228070E+04  d E =-.204318E-13
the core state eigenenergies are
   1-  1s  -2777.6613  2s   -255.6663  2p   -194.5584

       N       E                     dE             d eps       ncg     rms          rms(c)
DAV:  16    -0.169596405315E+04    0.28988E-03   -0.99538E-04  3300   0.131E-01    0.505E-02
DAV:  17    -0.169596404171E+04    0.11441E-04   -0.76007E-04  3180   0.524E-02
   1 F= -.16959640E+04 E0= -.16959640E+04  d E =-.386029E-18
```

The transitions use 1860 bands on a 2×2×2 mesh, and are amplified 300000 times. These are VASP's rows round the strongest, with the energy in eV on its own scale and ε₂ along xx, yy and zz, cut of the off-diagonal columns, which aren't used:

```
   2752.092677917809      0.005186740054      0.002924272913      0.004482730626
   2752.115756535728      0.037158781202      0.020933069899      0.032098124875
   2752.138835153648      0.180296003997      0.101479277894      0.155634671587
   2752.161913771567      0.595168407307      0.334685742676      0.513331074483
   2752.184992389487      1.340747010156      0.753279095476      1.155294643664
   2752.208071007406      2.062780345026      1.157977199001      1.775676944371
   2752.231149625325      2.163676079591      1.213724845008      1.860696555292
   2752.254228243244      1.541074785187      0.863943163715      1.324078198320
   2752.277306861163      0.741274891658      0.415363248932      0.636396551458
   2752.300385479083      0.239371191117      0.134077851886      0.205370502208
   2752.323464097002      0.051597448596      0.028892878254      0.044245550169
   2752.346542714921      0.007387321512      0.004135797711      0.006332197574
   2752.369621332840      0.000699637111      0.000391632920      0.000599526788
```

In the strongest row the mean of xx, yy and zz is 1.75, so before any further broadening σ = 2752.2 eV × (1.75/300000) × 2593 Å³/(ħc = 1973.3 eV Å) = 2.11 Mb, as 1 Å² is 100 Mb. The table's scale differs from the bands' by a constant, and on theirs that row is at 1.01 eV.

With the PAW file's arbitrary constant, the hole changes the energy by (-1695.964) − (-1722.807) = 26.843 eV, and the lowest empty level is at 0.984 eV. So on the scale with that constant, which isn't the photon's energy, the transitions begin at 27.827 eV. This site stands for Cl8, Cl9, Cl11, Cl15, Cl27.

A hole in Cl19's 1s shell, on a 2×2×1 mesh. The settings with the hole are below, and then the last cycles without it and with it.

```
ENCUT = 450
LREAL = Auto
NBANDS = 388
ISMEAR = 0
SIGMA = 0.03
METAGGA = R2SCAN
ICORELEVEL = 2
CLNT = 1
CLN = 1
CLL = 0
CLZ = 1
NELECT = 748.0

       N       E                     dE             d eps       ncg     rms          rms(c)
DAV:   5    -0.172281576609E+04   -0.88129E-03   -0.62810E-03  3420   0.174E-01    0.169E-01
DAV:   6    -0.172281577495E+04   -0.88601E-05   -0.73164E-04  3120   0.578E-02
   1 F= -.17228158E+04 E0= -.17228158E+04  d E =-.126651E-13
the core state eigenenergies are
   1-  1s  -2776.7539  2s   -254.7656  2p   -193.6572

       N       E                     dE             d eps       ncg     rms          rms(c)
DAV:  13    -0.169717699722E+04    0.65741E-04   -0.23993E-03  3465   0.115E-01    0.125E-01
DAV:  14    -0.169717700964E+04   -0.12418E-04   -0.52307E-04  3120   0.420E-02
   1 F= -.16971770E+04 E0= -.16971770E+04  d E =-.256693E-18
```

The transitions use 1860 bands on a 2×2×2 mesh, and are amplified 300000 times. These are VASP's rows round the strongest, with the energy in eV on its own scale and ε₂ along xx, yy and zz, cut of the off-diagonal columns, which aren't used:

```
   2753.302450022311      0.011458263170      0.041534237027      0.020394622235
   2753.325428053130      0.021532643300      0.084894518045      0.038566008009
   2753.348406083949      0.031660787316      0.149774967999      0.057835383704
   2753.371384114768      0.041198617556      0.255218990485      0.078350764464
   2753.394362145587      0.051205778824      0.405838132815      0.102209140177
   2753.417340176406      0.059384993766      0.540444213382      0.122765750026
   2753.440318207225      0.060403307074      0.562009872979      0.126942684183
   2753.463296238044      0.051630240879      0.444137337253      0.109074420093
   2753.486274268863      0.037880429606      0.265110363147      0.079862944487
   2753.509252299682      0.030965576236      0.121417312269      0.062834223538
   2753.532230330501      0.041910796957      0.048494836718      0.079253635354
   2753.555208361320      0.070218069797      0.031867406079      0.130135028304
   2753.578186392139      0.102154745502      0.047051554089      0.191586197884
```

In the strongest row the mean of xx, yy and zz is 0.25, so before any further broadening σ = 2753.4 eV × (0.25/300000) × 2593 Å³/(ħc = 1973.3 eV Å) = 0.301 Mb, as 1 Å² is 100 Mb. The table's scale differs from the bands' by a constant, and on theirs that row is at 2.22 eV.

With the PAW file's arbitrary constant, the hole changes the energy by (-1697.177) − (-1722.816) = 25.639 eV, and the lowest empty level is at 1.745 eV. So on the scale with that constant, which isn't the photon's energy, the transitions begin at 27.384 eV. This site stands for Cl1, Cl12, Cl19.

A hole in Cl20's 1s shell, on a 2×2×1 mesh. The settings with the hole are below, and then the last cycles without it and with it.

```
ENCUT = 450
LREAL = Auto
NBANDS = 388
ISMEAR = 0
SIGMA = 0.03
METAGGA = R2SCAN
ICORELEVEL = 2
CLNT = 1
CLN = 1
CLL = 0
CLZ = 1
NELECT = 748.0

       N       E                     dE             d eps       ncg     rms          rms(c)
DAV:   5    -0.172280821648E+04   -0.87360E-03   -0.62783E-03  3450   0.174E-01    0.169E-01
DAV:   6    -0.172280822488E+04   -0.83919E-05   -0.72803E-04  3120   0.576E-02
   1 F= -.17228082E+04 E0= -.17228082E+04  d E =-.113710E-13
the core state eigenenergies are
   1-  1s  -2777.4737  2s   -255.4385  2p   -194.3341

       N       E                     dE             d eps       ncg     rms          rms(c)
DAV:  15    -0.169622064997E+04    0.29750E-03   -0.13280E-03  3510   0.130E-01    0.803E-02
DAV:  16    -0.169622063746E+04    0.12510E-04   -0.77056E-04  3150   0.548E-02
   1 F= -.16962206E+04 E0= -.16962206E+04  d E =-.318786E-17
```

The transitions use 1860 bands on a 2×2×2 mesh, and are amplified 300000 times. These are VASP's rows round the strongest, with the energy in eV on its own scale and ε₂ along xx, yy and zz, cut of the off-diagonal columns, which aren't used:

```
   2752.675176872147      0.038173231079      0.056876212302      0.001164645994
   2752.698225179701      0.133002161723      0.198662335109      0.004072931880
   2752.721273487255      0.331556263354      0.496949368589      0.010204854753
   2752.744321794809      0.613717869971      0.924233821466      0.019000672071
   2752.767370102364      0.892040788146      1.352143421934      0.027761054132
   2752.790418409918      1.089635119086      1.664867389753      0.033995302142
   2752.813466717472      1.148149567794      1.767258340228      0.035799005283
   2752.836515025026      0.985820492984      1.524972018500      0.030677396233
   2752.859563332580      0.630657354096      0.978285095645      0.019589905839
   2752.882611640135      0.281856315185      0.437887446365      0.008743832454
   2752.905659947689      0.085132911887      0.132384219128      0.002638561333
   2752.928708255243      0.017119342196      0.026638540356      0.000530208744
   2752.951756562797      0.002276678503      0.003544459806      0.000070470767
```

In the strongest row the mean of xx, yy and zz is 0.984, so before any further broadening σ = 2752.8 eV × (0.984/300000) × 2593 Å³/(ħc = 1973.3 eV Å) = 1.19 Mb, as 1 Å² is 100 Mb. The table's scale differs from the bands' by a constant, and on theirs that row is at 1.60 eV.

With the PAW file's arbitrary constant, the hole changes the energy by (-1696.221) − (-1722.808) = 26.588 eV, and the lowest empty level is at 1.527 eV. So on the scale with that constant, which isn't the photon's energy, the transitions begin at 28.114 eV. This site stands for Cl20.

A hole in Cl22's 1s shell, on a 2×2×1 mesh. The settings with the hole are below, and then the last cycles without it and with it.

```
ENCUT = 450
LREAL = Auto
NBANDS = 388
ISMEAR = 0
SIGMA = 0.03
METAGGA = R2SCAN
ICORELEVEL = 2
CLNT = 1
CLN = 1
CLL = 0
CLZ = 1
NELECT = 748.0

       N       E                     dE             d eps       ncg     rms          rms(c)
DAV:   5    -0.172280766086E+04   -0.88413E-03   -0.62976E-03  3405   0.174E-01    0.169E-01
DAV:   6    -0.172280766894E+04   -0.80778E-05   -0.73214E-04  3120   0.577E-02
   1 F= -.17228077E+04 E0= -.17228077E+04  d E =-.182093E-13
the core state eigenenergies are
   1-  1s  -2777.3651  2s   -255.3774  2p   -194.2688

       N       E                     dE             d eps       ncg     rms          rms(c)
DAV:  16    -0.169630025944E+04    0.37243E-03   -0.12316E-03  3480   0.141E-01    0.802E-02
DAV:  17    -0.169630023086E+04    0.28576E-04   -0.79977E-04  3330   0.526E-02
   1 F= -.16963002E+04 E0= -.16963002E+04  d E =-.523563E-13
```

The transitions use 1860 bands on a 2×2×2 mesh, and are amplified 300000 times. These are VASP's rows round the strongest, with the energy in eV on its own scale and ε₂ along xx, yy and zz, cut of the off-diagonal columns, which aren't used:

```
   2752.237601174442      0.002521512884      0.000001430061      0.000973002982
   2752.260653358677      0.020765303635      0.000011682803      0.008012690337
   2752.283705542912      0.115940395865      0.000064742034      0.044731291404
   2752.306757727147      0.444599552786      0.000247039544      0.171478466027
   2752.329809911382      1.190878169128      0.000661879626      0.459072005510
   2752.352862095618      2.269651393493      0.001271087647      0.874290342414
   2752.375914279853      3.121405354857      0.001773735743      1.201365211507
   2752.398966464088      3.105297580709      0.001796544186      1.194160785452
   2752.422018648323      2.209623432600      0.001299952407      0.849126684813
   2752.445070832558      1.102626719287      0.000656920539      0.423504657785
   2752.468123016793      0.378038178624      0.000226996882      0.145148860296
   2752.491175201028      0.087589322872      0.000052793735      0.033622566880
   2752.514227385263      0.013556169465      0.000008178023      0.005202994791
```

In the strongest row the mean of xx, yy and zz is 1.44, so before any further broadening σ = 2752.4 eV × (1.44/300000) × 2593 Å³/(ħc = 1973.3 eV Å) = 1.74 Mb, as 1 Å² is 100 Mb. The table's scale differs from the bands' by a constant, and on theirs that row is at 1.16 eV.

With the PAW file's arbitrary constant, the hole changes the energy by (-1696.300) − (-1722.808) = 26.507 eV, and the lowest empty level is at 1.139 eV. So on the scale with that constant, which isn't the photon's energy, the transitions begin at 27.647 eV. This site stands for Cl17, Cl18, Cl21, Cl22, Cl23.

A hole in Cl25's 1s shell, on a 2×2×1 mesh. The settings with the hole are below, and then the last cycles without it and with it.

```
ENCUT = 450
LREAL = Auto
NBANDS = 388
ISMEAR = 0
SIGMA = 0.03
METAGGA = R2SCAN
ICORELEVEL = 2
CLNT = 1
CLN = 1
CLL = 0
CLZ = 1
NELECT = 748.0

       N       E                     dE             d eps       ncg     rms          rms(c)
DAV:   5    -0.172281101030E+04   -0.87585E-03   -0.63003E-03  3435   0.175E-01    0.170E-01
DAV:   6    -0.172281101828E+04   -0.79879E-05   -0.73649E-04  3120   0.579E-02
   1 F= -.17228110E+04 E0= -.17228110E+04  d E =-.299563E-13
the core state eigenenergies are
   1-  1s  -2777.6020  2s   -255.6151  2p   -194.5064

       N       E                     dE             d eps       ncg     rms          rms(c)
DAV:  16    -0.169616709862E+04    0.14312E-03   -0.57365E-04  3120   0.824E-02    0.599E-02
DAV:  17    -0.169616702317E+04    0.75458E-04   -0.45748E-04  2895   0.587E-02
   1 F= -.16961670E+04 E0= -.16961670E+04  d E =-.126118E-23
```

The transitions use 1860 bands on a 2×2×2 mesh, and are amplified 300000 times. These are VASP's rows round the strongest, with the energy in eV on its own scale and ε₂ along xx, yy and zz, cut of the off-diagonal columns, which aren't used:

```
   2752.105409008615      0.000937961155      0.000000199022      0.000426075949
   2752.128467481697      0.009603475997      0.000002006614      0.004362413534
   2752.151525954778      0.065254024940      0.000013354241      0.029641269209
   2752.174584427860      0.295640117285      0.000058864675      0.134288074075
   2752.197642900941      0.897743523009      0.000172580757      0.407758702592
   2752.220701374023      1.836431803843      0.000338151497      0.834054564597
   2752.243759847105      2.540927984311      0.000444992462      1.153913391089
   2752.266818320186      2.383063083459      0.000395005958      1.082111558833
   2752.289876793268      1.514500794189      0.000237206503      0.687636472579
   2752.312935266350      0.650478689507      0.000096441622      0.295308248155
   2752.335993739431      0.187988411378      0.000026506820      0.085335400949
   2752.359052212512      0.036369612164      0.000004908090      0.016508073693
   2752.382110685594      0.004686631734      0.000000609453      0.002127073558
```

In the strongest row the mean of xx, yy and zz is 1.23, so before any further broadening σ = 2752.2 eV × (1.23/300000) × 2593 Å³/(ħc = 1973.3 eV Å) = 1.49 Mb, as 1 Å² is 100 Mb. The table's scale differs from the bands' by a constant, and on theirs that row is at 1.03 eV.

With the PAW file's arbitrary constant, the hole changes the energy by (-1696.167) − (-1722.811) = 26.644 eV, and the lowest empty level is at 1.023 eV. So on the scale with that constant, which isn't the photon's energy, the transitions begin at 27.667 eV. This site stands for Cl5, Cl25.

A hole in K1's 1s shell, on a 2×2×1 mesh. The settings with the hole are below, and then the last cycles without it and with it.

```
ENCUT = 450
LREAL = Auto
NBANDS = 389
ISMEAR = 0
SIGMA = 0.03
NELECT = 750.0
METAGGA = R2SCAN
ICORELEVEL = 2
CLNT = 2
CLN = 1
CLL = 0
CLZ = 1

       N       E                     dE             d eps       ncg     rms          rms(c)
DAV:   6    -0.172532593104E+04    0.16981E-03   -0.15158E-03  4110   0.916E-02    0.159E-01
DAV:   7    -0.172532590552E+04    0.25520E-04   -0.66367E-04  3105   0.476E-02
   1 F= -.17253259E+04 E0= -.17253259E+04  d E =-.592562E-11
the core state eigenenergies are
  55-  1s  -3553.7393  2s   -358.2464  2p   -285.2001

       N       E                     dE             d eps       ncg     rms          rms(c)
DAV:  21    -0.174198151741E+04    0.20655E-03   -0.55854E-04  2985   0.811E-02    0.301E-01
DAV:  22    -0.174198149499E+04    0.22423E-04   -0.46855E-04  2805   0.464E-02
   1 F= -.17419815E+04 E0= -.17419815E+04  d E =-.297026E-22
```

The transitions use 1860 bands on a 2×2×2 mesh, and are amplified 500000 times. These are VASP's rows round the strongest, with the energy in eV on its own scale and ε₂ along xx, yy and zz, cut of the off-diagonal columns, which aren't used:

```
   3532.417574750732      0.121175632443      0.124506873292      0.183901094594
   3532.442326128530      0.115139664243      0.090265078074      0.165355819208
   3532.467077506328      0.106976347292      0.074183527778      0.174820806411
   3532.491828884126      0.107388550651      0.085156379675      0.209201620668
   3532.516580261924      0.114576344698      0.109209794753      0.251078546595
   3532.541331639722      0.129594491645      0.129599702890      0.270385874876
   3532.566083017520      0.156845150696      0.140819083890      0.249441402265
   3532.590834395318      0.184411447370      0.147128774447      0.208295159153
   3532.615585773116      0.187240161147      0.146129971646      0.179783509328
   3532.640337150914      0.167223562130      0.132472669746      0.177699006792
   3532.665088528712      0.156004475752      0.117059651940      0.200655224225
   3532.689839906510      0.163547325480      0.114106879724      0.229302983065
   3532.714591284308      0.167102382256      0.116663883187      0.233291498610
```

In the strongest row the mean of xx, yy and zz is 0.182, so before any further broadening σ = 3532.6 eV × (0.182/500000) × 2593 Å³/(ħc = 1973.3 eV Å) = 0.169 Mb, as 1 Å² is 100 Mb. The table's scale differs from the bands' by a constant, and on theirs that row is at 8.35 eV.

With the PAW file's arbitrary constant, the hole changes the energy by (-1741.981) − (-1725.326) = -16.656 eV, and the lowest empty level is at 1.982 eV. So on the scale with that constant, which isn't the photon's energy, the transitions begin at -14.673 eV. This site stands for K1, K3, K4.

A hole in K2's 1s shell, on a 2×2×1 mesh. The settings with the hole are below, and then the last cycles without it and with it.

```
ENCUT = 450
LREAL = Auto
NBANDS = 389
ISMEAR = 0
SIGMA = 0.03
NELECT = 750.0
METAGGA = R2SCAN
ICORELEVEL = 2
CLNT = 2
CLN = 1
CLL = 0
CLZ = 1

       N       E                     dE             d eps       ncg     rms          rms(c)
DAV:   6    -0.172533408911E+04    0.23048E-03   -0.16347E-03  4200   0.964E-02    0.162E-01
DAV:   7    -0.172533403517E+04    0.53947E-04   -0.72134E-04  2985   0.515E-02
   1 F= -.17253340E+04 E0= -.17253340E+04  d E =-.206017E-11
the core state eigenenergies are
  55-  1s  -3553.6131  2s   -358.1260  2p   -285.0791

       N       E                     dE             d eps       ncg     rms          rms(c)
DAV:  18    -0.174211333505E+04    0.35863E-03   -0.10231E-03  3735   0.130E-01    0.185E-01
DAV:  19    -0.174211331728E+04    0.17772E-04   -0.66585E-04  3045   0.434E-02
   1 F= -.17421133E+04 E0= -.17421133E+04  d E =-.233410E-24
```

The transitions use 1860 bands on a 2×2×2 mesh, and are amplified 500000 times. These are VASP's rows round the strongest, with the energy in eV on its own scale and ε₂ along xx, yy and zz, cut of the off-diagonal columns, which aren't used:

```
   3530.730298288367      0.089567247468      0.332714417684      0.074529537788
   3530.755042552675      0.173289651895      0.226361596279      0.080895092752
   3530.779786816983      0.275121667399      0.186175441227      0.100590949485
   3530.804531081292      0.352226868834      0.170515601133      0.114462768570
   3530.829275345600      0.418487703488      0.169206932617      0.129647600648
   3530.854019609908      0.484327411839      0.179640617560      0.156825771593
   3530.878763874216      0.491672456773      0.191118750561      0.180733194648
   3530.903508138525      0.420979464004      0.185235362899      0.181019858184
   3530.928252402833      0.329105881129      0.147506029001      0.169076023314
   3530.952996667141      0.257781849769      0.102198828968      0.176255630824
   3530.977740931449      0.211123762448      0.088719958171      0.209619497999
   3531.002485195757      0.191283815293      0.107314814962      0.242048963190
   3531.027229460065      0.189180466732      0.126955732055      0.235308051288
```

In the strongest row the mean of xx, yy and zz is 0.288, so before any further broadening σ = 3530.9 eV × (0.288/500000) × 2593 Å³/(ħc = 1973.3 eV Å) = 0.267 Mb, as 1 Å² is 100 Mb. The table's scale differs from the bands' by a constant, and on theirs that row is at 6.67 eV.

With the PAW file's arbitrary constant, the hole changes the energy by (-1742.113) − (-1725.334) = -16.779 eV, and the lowest empty level is at 1.993 eV. So on the scale with that constant, which isn't the photon's energy, the transitions begin at -14.786 eV. This site stands for K2.

A hole in Cs1's 1s shell, on a 2×2×1 mesh. The settings with the hole are below, and then the last cycles without it and with it.

```
ENCUT = 450
LREAL = Auto
NBANDS = 388
ISMEAR = 0
SIGMA = 0.03
METAGGA = R2SCAN
ICORELEVEL = 2
CLNT = 3
CLN = 1
CLL = 0
CLZ = 1
NELECT = 748.0

       N       E                     dE             d eps       ncg     rms          rms(c)
DAV:   6    -0.172450223417E+04    0.11074E-04   -0.96012E-04  3390   0.695E-02    0.947E-02
DAV:   7    -0.172450228949E+04   -0.55326E-04   -0.18113E-04  2055   0.252E-02
   1 F= -.17245023E+04 E0= -.17245023E+04  d E =-.905539E-13
the core state eigenenergies are
  63-  1s -35916.9781  2s  -5657.0614  2p  -5080.6980  3s  -1182.9334  3p   -996.2844
       3d   -722.6511  4s   -223.2964  4p   -163.0245  4d    -74.7263

       N       E                     dE             d eps       ncg     rms          rms(c)
DAV:  34    -0.114409372903E+04    0.15060E-03   -0.50416E-04  2715   0.498E-02    0.600E-01
DAV:  35    -0.114409371455E+04    0.14479E-04   -0.16001E-04  2280   0.242E-02
   1 F= -.11440937E+04 E0= -.11440937E+04  d E =-.136158E-18
```

The transitions use 1860 bands on a 2×2×2 mesh, and are amplified 5e+07 times. These are VASP's rows round the strongest, with the energy in eV on its own scale and ε₂ along xx, yy and zz, cut of the off-diagonal columns, which aren't used:

```
  35799.241930800054      0.233618392733      0.133941165237      0.126523025081
  35799.266722566099      0.215121229788      0.115445592677      0.139300042663
  35799.291514332152      0.184101571164      0.107139006938      0.140980280861
  35799.316306098197      0.168878274382      0.122796728523      0.142194200516
  35799.341097864250      0.181830332494      0.153103413535      0.161995620337
  35799.365889630302      0.211100011417      0.170868823008      0.185440965940
  35799.390681396348      0.229115007486      0.163880414279      0.181043480468
  35799.415473162400      0.225050474483      0.143164882295      0.150504295656
  35799.440264928446      0.210734362936      0.124181138972      0.118216285361
  35799.465056694498      0.186917970666      0.118551673132      0.096006887201
  35799.489848460544      0.151114215990      0.129776963731      0.084019600984
  35799.514640226596      0.120836151759      0.145642369790      0.077923105786
  35799.539431992649      0.117437911892      0.144215815492      0.076229118432
```

In the strongest row the mean of xx, yy and zz is 0.191, so before any further broadening σ = 35799.4 eV × (0.191/5e+07) × 2593 Å³/(ħc = 1973.3 eV Å) = 0.018 Mb, as 1 Å² is 100 Mb. The table's scale differs from the bands' by a constant, and on theirs that row is at 8.78 eV.

With the PAW file's arbitrary constant, the hole changes the energy by (-1144.094) − (-1724.502) = 580.409 eV, and the lowest empty level is at 2.018 eV. So on the scale with that constant, which isn't the photon's energy, the transitions begin at 582.427 eV. This site stands for Cs1, Cs2.

A hole in Cs3's 1s shell, on a 2×2×1 mesh. The settings with the hole are below, and then the last cycles without it and with it.

```
ENCUT = 450
LREAL = Auto
NBANDS = 388
ISMEAR = 0
SIGMA = 0.03
METAGGA = R2SCAN
ICORELEVEL = 2
CLNT = 3
CLN = 1
CLL = 0
CLZ = 1
NELECT = 748.0

       N       E                     dE             d eps       ncg     rms          rms(c)
DAV:   6    -0.172450427507E+04    0.25413E-04   -0.99737E-04  3315   0.709E-02    0.100E-01
DAV:   7    -0.172450432539E+04   -0.50321E-04   -0.19417E-04  2100   0.257E-02
   1 F= -.17245043E+04 E0= -.17245043E+04  d E =-.129512E-13
the core state eigenenergies are
  63-  1s -35916.8478  2s  -5656.9340  2p  -5080.5701  3s  -1182.8118  3p   -996.1627
       3d   -722.5288  4s   -223.1847  4p   -162.9138  4d    -74.6180

       N       E                     dE             d eps       ncg     rms          rms(c)
DAV:  25    -0.114430725756E+04    0.46131E-03   -0.13228E-03  3060   0.581E-02    0.431E-01
DAV:  26    -0.114430726673E+04   -0.91647E-05   -0.25900E-04  2400   0.367E-02
   1 F= -.11443073E+04 E0= -.11443073E+04  d E =-.208253E-28
```

The transitions use 1860 bands on a 2×2×2 mesh, and are amplified 5e+07 times. These are VASP's rows round the strongest, with the energy in eV on its own scale and ε₂ along xx, yy and zz, cut of the off-diagonal columns, which aren't used:

```
  35800.066733576663      0.128380037348      0.155388505956      0.189319079150
  35800.091523504911      0.145614950615      0.172779391986      0.181612319824
  35800.116313433158      0.149655992179      0.201685122723      0.183034245936
  35800.141103361399      0.135605555896      0.234242539769      0.184688261867
  35800.165893289646      0.126838301481      0.255199224221      0.178092766769
  35800.190683217894      0.142354717785      0.258566914970      0.178609647368
  35800.215473146141      0.168977978436      0.240063518263      0.192682361797
  35800.240263074382      0.189513648417      0.205526204716      0.194010566883
  35800.265053002629      0.207540921942      0.176582169223      0.166322043705
  35800.289842930877      0.221154506305      0.163894911648      0.131066935852
  35800.314632859125      0.215882059585      0.162019174262      0.112514657604
  35800.339422787372      0.199575590034      0.166467594137      0.111688591759
  35800.364212715613      0.198453145009      0.179851964713      0.119332332552
```

In the strongest row the mean of xx, yy and zz is 0.201, so before any further broadening σ = 35800.2 eV × (0.201/5e+07) × 2593 Å³/(ħc = 1973.3 eV Å) = 0.0189 Mb, as 1 Å² is 100 Mb. The table's scale differs from the bands' by a constant, and on theirs that row is at 9.60 eV.

With the PAW file's arbitrary constant, the hole changes the energy by (-1144.307) − (-1724.504) = 580.197 eV, and the lowest empty level is at 2.008 eV. So on the scale with that constant, which isn't the photon's energy, the transitions begin at 582.205 eV. This site stands for Cs3.

### Cs3K4Hg9Au2Cl27, polymorph F1, ordering F1-2

Within 0.02 Å its space group is P1, and its cell of 45 atoms has these vectors in Å, which fix x, y and z: a₁ = (9.2127, -0.0263, 0.0526); a₂ = (-0.3444, 9.3067, -0.0083); a₃ = (-2.0838, -3.1568, 15.1302). Each atom's number in VASP's tables for this cell (a supercell has its own), its site and its fractional coordinates are:

(This output is printed above, under “Field gradients at the nuclei of Cs3K4Hg9Au2Cl27, polymorph F1”.)

(This table is printed above, under “NMR shieldings of Cs3K4Hg9Au2Cl27, polymorph F1”.)

Its holes are made in a supercell of 90 atoms, in which a hole's images lie at least 12.8 Å away. The electron leaves the cell, whose charge a uniform background cancels.

With this electronic permittivity, from r²SCAN for independent particles, the images' energy is 0.406 eV.

```
  frequency dependent      REAL DIELECTRIC FUNCTION (independent particle, no local field effects) density-density
     E(ev)        X           Y           Z
  ------------------------------------------------
    0.000000    3.910311    3.460207    3.543625
```

Only the diagonal is shown and used.

A hole in Cl1's 1s shell, on a 2×2×1 mesh. The settings with the hole are below, and then the last cycles without it and with it.

```
ENCUT = 450
LREAL = Auto
NBANDS = 388
ISMEAR = 0
SIGMA = 0.03
METAGGA = R2SCAN
ICORELEVEL = 2
CLNT = 1
CLN = 1
CLL = 0
CLZ = 1
NELECT = 748.0

       N       E                     dE             d eps       ncg     rms          rms(c)
DAV:   5    -0.172281638390E+04   -0.85471E-03   -0.63495E-03  3435   0.175E-01    0.175E-01
DAV:   6    -0.172281638721E+04   -0.33050E-05   -0.74106E-04  3150   0.582E-02
   1 F= -.17228164E+04 E0= -.17228164E+04  d E =-.115304E-13
the core state eigenenergies are
   1-  1s  -2776.7570  2s   -254.7724  2p   -193.6637

       N       E                     dE             d eps       ncg     rms          rms(c)
DAV:  15    -0.169713967056E+04    0.34139E-04   -0.11053E-03  3330   0.735E-02    0.516E-02
DAV:  16    -0.169713965359E+04    0.16965E-04   -0.26585E-04  2595   0.365E-02
   1 F= -.16971397E+04 E0= -.16971397E+04  d E =-.222391E-21
```

The transitions use 1860 bands on a 2×2×2 mesh, and are amplified 300000 times. These are VASP's rows round the strongest, with the energy in eV on its own scale and ε₂ along xx, yy and zz, cut of the off-diagonal columns, which aren't used:

```
   2753.251562078995      0.003321295761      0.014512739326      0.005809000054
   2753.274543511488      0.001680798078      0.004158932269      0.002790643497
   2753.297524943980      0.006135651785      0.007054251801      0.009888911153
   2753.320506376472      0.024975880646      0.027055720162      0.040534072358
   2753.343487808965      0.070944329763      0.075844685189      0.116030271060
   2753.366469241457      0.138544321685      0.146985749483      0.228118368410
   2753.389450673949      0.185271328890      0.197040622118      0.306792223685
   2753.412432106441      0.168853684624      0.184802116240      0.281202778074
   2753.435413538934      0.104758384219      0.126879895998      0.176178538831
   2753.458394971426      0.044845912227      0.072177076461      0.077571802121
   2753.481376403919      0.014082431806      0.043947262247      0.026709434437
   2753.504357836411      0.004082980116      0.042252965142      0.009783796065
   2753.527339268903      0.002267336113      0.065077181768      0.006446893971
```

In the strongest row the mean of xx, yy and zz is 0.23, so before any further broadening σ = 2753.4 eV × (0.23/300000) × 2596 Å³/(ħc = 1973.3 eV Å) = 0.277 Mb, as 1 Å² is 100 Mb. The table's scale differs from the bands' by a constant, and on theirs that row is at 2.17 eV.

With the PAW file's arbitrary constant, the hole changes the energy by (-1697.140) − (-1722.816) = 25.677 eV, and the lowest empty level is at 1.801 eV. So on the scale with that constant, which isn't the photon's energy, the transitions begin at 27.478 eV. This site stands for Cl1, Cl19.

A hole in Cl2's 1s shell, on a 2×2×1 mesh. The settings with the hole are below, and then the last cycles without it and with it.

```
ENCUT = 450
LREAL = Auto
NBANDS = 388
ISMEAR = 0
SIGMA = 0.03
METAGGA = R2SCAN
ICORELEVEL = 2
CLNT = 1
CLN = 1
CLL = 0
CLZ = 1
NELECT = 748.0

       N       E                     dE             d eps       ncg     rms          rms(c)
DAV:   5    -0.172281608232E+04   -0.85339E-03   -0.63543E-03  3435   0.175E-01    0.175E-01
DAV:   6    -0.172281608641E+04   -0.40834E-05   -0.74599E-04  3165   0.583E-02
   1 F= -.17228161E+04 E0= -.17228161E+04  d E =-.153498E-13
the core state eigenenergies are
   1-  1s  -2776.9394  2s   -254.9646  2p   -193.8550

       N       E                     dE             d eps       ncg     rms          rms(c)
DAV:  15    -0.169693845811E+04   -0.20756E-04   -0.14102E-03  3240   0.734E-02    0.577E-02
DAV:  16    -0.169693844522E+04    0.12882E-04   -0.29724E-04  2685   0.362E-02
   1 F= -.16969384E+04 E0= -.16969384E+04  d E =-.734588E-14
```

The transitions use 1860 bands on a 2×2×2 mesh, and are amplified 300000 times. These are VASP's rows round the strongest, with the energy in eV on its own scale and ε₂ along xx, yy and zz, cut of the off-diagonal columns, which aren't used:

```
   2756.059397005076      0.092945627087      0.212300856302      0.213845966142
   2756.082395765512      0.075374406065      0.217724278576      0.163353545664
   2756.105394525948      0.058940538232      0.209475252588      0.114718711146
   2756.128393286383      0.069545334841      0.213994106546      0.126067839424
   2756.151392046819      0.128439829817      0.286899431423      0.241997906317
   2756.174390807255      0.217688564932      0.413491545952      0.426371511179
   2756.197389567691      0.278325662492      0.478927882887      0.551210722516
   2756.220388328126      0.277830868018      0.400503637063      0.536021395288
   2756.243387088562      0.239337121363      0.241720394144      0.434609636659
   2756.266385848997      0.186693326802      0.118501377040      0.317712266032
   2756.289384609433      0.131053474708      0.071713167982      0.205044961897
   2756.312383369869      0.093923499766      0.079442271017      0.119738671233
   2756.335382130304      0.081643865370      0.103227291933      0.079151785460
```

In the strongest row the mean of xx, yy and zz is 0.436, so before any further broadening σ = 2756.2 eV × (0.436/300000) × 2596 Å³/(ħc = 1973.3 eV Å) = 0.527 Mb, as 1 Å² is 100 Mb. The table's scale differs from the bands' by a constant, and on theirs that row is at 4.98 eV.

With the PAW file's arbitrary constant, the hole changes the energy by (-1696.938) − (-1722.816) = 25.878 eV, and the lowest empty level is at 1.739 eV. So on the scale with that constant, which isn't the photon's energy, the transitions begin at 27.617 eV. This site stands for Cl2.

A hole in Cl3's 1s shell, on a 2×2×1 mesh. The settings with the hole are below, and then the last cycles without it and with it.

```
ENCUT = 450
LREAL = Auto
NBANDS = 388
ISMEAR = 0
SIGMA = 0.03
METAGGA = R2SCAN
ICORELEVEL = 2
CLNT = 1
CLN = 1
CLL = 0
CLZ = 1
NELECT = 748.0

       N       E                     dE             d eps       ncg     rms          rms(c)
DAV:   5    -0.172280853922E+04   -0.84175E-03   -0.63534E-03  3435   0.175E-01    0.175E-01
DAV:   6    -0.172280854295E+04   -0.37265E-05   -0.75064E-04  3195   0.582E-02
   1 F= -.17228085E+04 E0= -.17228085E+04  d E =-.817328E-14
the core state eigenenergies are
   1-  1s  -2777.5322  2s   -255.4983  2p   -194.3937

       N       E                     dE             d eps       ncg     rms          rms(c)
DAV:  15    -0.169617145627E+04    0.22544E-03   -0.14803E-03  3555   0.118E-01    0.863E-02
DAV:  16    -0.169617144498E+04    0.11289E-04   -0.73641E-04  3225   0.556E-02
   1 F= -.16961714E+04 E0= -.16961714E+04  d E =-.298233E-12
```

The transitions use 1860 bands on a 2×2×2 mesh, and are amplified 300000 times. These are VASP's rows round the strongest, with the energy in eV on its own scale and ε₂ along xx, yy and zz, cut of the off-diagonal columns, which aren't used:

```
   2752.693267482142      0.066019551284      0.081700860514      0.002848061236
   2752.716313456251      0.203624348662      0.252545250668      0.008845362175
   2752.739359430360      0.452307297783      0.562618653726      0.019822141760
   2752.762405404470      0.750455672807      0.937334487455      0.033240085186
   2752.785451378579      0.993089166005      1.248193339762      0.044536623345
   2752.808497352688      1.149960027253      1.457526466619      0.052225961366
   2752.831543326798      1.204792253633      1.538613005254      0.055212977789
   2752.854589300907      1.046778457171      1.342822295303      0.048176611108
   2752.877635275016      0.672563823280      0.864590183340      0.030997575290
   2752.900681249126      0.298390146403      0.383956735719      0.013755903132
   2752.923727223235      0.088734997455      0.114239664949      0.004090126783
   2752.946773197345      0.017483419320      0.022516226906      0.000805658399
   2752.969819171454      0.002271932305      0.002926707797      0.000104662037
```

In the strongest row the mean of xx, yy and zz is 0.933, so before any further broadening σ = 2752.8 eV × (0.933/300000) × 2596 Å³/(ħc = 1973.3 eV Å) = 1.13 Mb, as 1 Å² is 100 Mb. The table's scale differs from the bands' by a constant, and on theirs that row is at 1.61 eV.

With the PAW file's arbitrary constant, the hole changes the energy by (-1696.171) − (-1722.809) = 26.637 eV, and the lowest empty level is at 1.537 eV. So on the scale with that constant, which isn't the photon's energy, the transitions begin at 28.174 eV. This site stands for Cl3, Cl6, Cl24.

A hole in Cl12's 1s shell, on a 2×2×1 mesh. The settings with the hole are below, and then the last cycles without it and with it.

```
ENCUT = 450
LREAL = Auto
NBANDS = 388
ISMEAR = 0
SIGMA = 0.03
METAGGA = R2SCAN
ICORELEVEL = 2
CLNT = 1
CLN = 1
CLL = 0
CLZ = 1
NELECT = 748.0

       N       E                     dE             d eps       ncg     rms          rms(c)
DAV:   5    -0.172281635908E+04   -0.85545E-03   -0.63496E-03  3450   0.175E-01    0.175E-01
DAV:   6    -0.172281636242E+04   -0.33423E-05   -0.73702E-04  3165   0.581E-02
   1 F= -.17228164E+04 E0= -.17228164E+04  d E =-.399423E-14
the core state eigenenergies are
   1-  1s  -2776.8191  2s   -254.8432  2p   -193.7337

       N       E                     dE             d eps       ncg     rms          rms(c)
DAV:  15    -0.169706822279E+04    0.18588E-03   -0.87504E-04  3420   0.866E-02    0.828E-02
DAV:  16    -0.169706822013E+04    0.26595E-05   -0.56822E-04  3165   0.501E-02
   1 F= -.16970682E+04 E0= -.16970682E+04  d E =-.466757E-17
```

The transitions use 1860 bands on a 2×2×2 mesh, and are amplified 300000 times. These are VASP's rows round the strongest, with the energy in eV on its own scale and ε₂ along xx, yy and zz, cut of the off-diagonal columns, which aren't used:

```
   2753.283317197156      0.000624527415      0.013831475744      0.001818486348
   2753.306306981595      0.001302978783      0.003849993957      0.002294196372
   2753.329296766033      0.006716802219      0.005428843061      0.011015396271
   2753.352286550472      0.026120110898      0.018759248085      0.042885799782
   2753.375276334910      0.071500742496      0.049421470554      0.117644205569
   2753.398266119349      0.137391322920      0.093315861807      0.226279648655
   2753.421255903787      0.184322986830      0.127237880757      0.303541463773
   2753.444245688226      0.172219546408      0.128968381747      0.283023526608
   2753.467235472664      0.114741274922      0.108884534708      0.186384112940
   2753.490225257103      0.062645355042      0.099848948097      0.096159404573
   2753.513215041542      0.040933569499      0.113341613684      0.054480572042
   2753.536204825980      0.036598918667      0.127268749763      0.043690653943
   2753.559194610419      0.031799578710      0.119141609902      0.036990805113
```

In the strongest row the mean of xx, yy and zz is 0.205, so before any further broadening σ = 2753.4 eV × (0.205/300000) × 2596 Å³/(ħc = 1973.3 eV Å) = 0.248 Mb, as 1 Å² is 100 Mb. The table's scale differs from the bands' by a constant, and on theirs that row is at 2.20 eV.

With the PAW file's arbitrary constant, the hole changes the energy by (-1697.068) − (-1722.816) = 25.748 eV, and the lowest empty level is at 1.813 eV. So on the scale with that constant, which isn't the photon's energy, the transitions begin at 27.561 eV. This site stands for Cl12, Cl21.

A hole in Cl20's 1s shell, on a 2×2×1 mesh. The settings with the hole are below, and then the last cycles without it and with it.

```
ENCUT = 450
LREAL = Auto
NBANDS = 388
ISMEAR = 0
SIGMA = 0.03
METAGGA = R2SCAN
ICORELEVEL = 2
CLNT = 1
CLN = 1
CLL = 0
CLZ = 1
NELECT = 748.0

       N       E                     dE             d eps       ncg     rms          rms(c)
DAV:   5    -0.172280785495E+04   -0.84353E-03   -0.63671E-03  3435   0.175E-01    0.175E-01
DAV:   6    -0.172280785834E+04   -0.33893E-05   -0.74697E-04  3180   0.581E-02
   1 F= -.17228079E+04 E0= -.17228079E+04  d E =-.113404E-13
the core state eigenenergies are
   1-  1s  -2777.5071  2s   -255.4708  2p   -194.3664

       N       E                     dE             d eps       ncg     rms          rms(c)
DAV:  15    -0.169619666625E+04    0.19058E-03   -0.15365E-03  3705   0.107E-01    0.759E-02
DAV:  16    -0.169619665345E+04    0.12808E-04   -0.62561E-04  3135   0.549E-02
   1 F= -.16961967E+04 E0= -.16961967E+04  d E =-.896449E-13
```

The transitions use 1860 bands on a 2×2×2 mesh, and are amplified 300000 times. These are VASP's rows round the strongest, with the energy in eV on its own scale and ε₂ along xx, yy and zz, cut of the off-diagonal columns, which aren't used:

```
   2752.691012555430      0.044462432965      0.080079042140      0.003444722102
   2752.714060261982      0.143137938110      0.258509183894      0.011121426515
   2752.737107968535      0.333170100105      0.604021226529      0.025993128214
   2752.760155675087      0.585784279104      1.067557112691      0.045938928162
   2752.783203381639      0.826128138423      1.515819069222      0.065136929083
   2752.806251088191      0.988633365378      1.827650228141      0.078269364814
   2752.829298794744      1.003085288146      1.866048226764      0.079567821943
   2752.852346501296      0.805083034944      1.503787290547      0.063885349685
   2752.875394207848      0.471560977650      0.882853099021      0.037409424837
   2752.898441914401      0.191155397412      0.358363995854      0.015158159231
   2752.921489620953      0.052193971613      0.097935883607      0.004137129946
   2752.944537327505      0.009478985324      0.017797839592      0.000751063239
   2752.967585034057      0.001138308653      0.002138430971      0.000090163465
```

In the strongest row the mean of xx, yy and zz is 0.983, so before any further broadening σ = 2752.8 eV × (0.983/300000) × 2596 Å³/(ħc = 1973.3 eV Å) = 1.19 Mb, as 1 Å² is 100 Mb. The table's scale differs from the bands' by a constant, and on theirs that row is at 1.61 eV.

With the PAW file's arbitrary constant, the hole changes the energy by (-1696.197) − (-1722.808) = 26.611 eV, and the lowest empty level is at 1.538 eV. So on the scale with that constant, which isn't the photon's energy, the transitions begin at 28.149 eV. This site stands for Cl20.

A hole in Cl22's 1s shell, on a 2×2×1 mesh. The settings with the hole are below, and then the last cycles without it and with it.

```
ENCUT = 450
LREAL = Auto
NBANDS = 388
ISMEAR = 0
SIGMA = 0.03
METAGGA = R2SCAN
ICORELEVEL = 2
CLNT = 1
CLN = 1
CLL = 0
CLZ = 1
NELECT = 748.0

       N       E                     dE             d eps       ncg     rms          rms(c)
DAV:   5    -0.172280857888E+04   -0.83914E-03   -0.64087E-03  3450   0.176E-01    0.177E-01
DAV:   6    -0.172280858194E+04   -0.30599E-05   -0.76058E-04  3195   0.587E-02
   1 F= -.17228086E+04 E0= -.17228086E+04  d E =-.202050E-13
the core state eigenenergies are
   1-  1s  -2777.3568  2s   -255.3680  2p   -194.2595

       N       E                     dE             d eps       ncg     rms          rms(c)
DAV:  17    -0.169632054995E+04   -0.14522E-04   -0.10186E-03  3360   0.530E-02    0.971E-02
DAV:  18    -0.169632054474E+04    0.52164E-05   -0.52879E-05  1830   0.124E-02
   1 F= -.16963205E+04 E0= -.16963205E+04  d E =-.374901E-11
```

The transitions use 1860 bands on a 2×2×2 mesh, and are amplified 300000 times. These are VASP's rows round the strongest, with the energy in eV on its own scale and ε₂ along xx, yy and zz, cut of the off-diagonal columns, which aren't used:

```
   2752.236955926348      0.004578557248      0.000007208621      0.001691889271
   2752.260004208604      0.033975958533      0.000053269429      0.012554269649
   2752.283052490860      0.171352817782      0.000267774437      0.063304322240
   2752.306100773115      0.595437473123      0.000929662341      0.219898252950
   2752.329149055371      1.450867031939      0.002272618731      0.535498462798
   2752.352197337626      2.524726497650      0.003987934397      0.931098885533
   2752.375245619882      3.176097672551      0.005079807587      1.170240508990
   2752.398293902138      2.886313935076      0.004679872341      1.062530633001
   2752.421342184393      1.868250060507      0.003065257830      0.687258875188
   2752.444390466649      0.843537867301      0.001395767643      0.310145331934
   2752.467438748904      0.260388411381      0.000433042871      0.095704828230
   2752.490487031160      0.054106852740      0.000090197818      0.019882495184
   2752.513535313416      0.007488924389      0.000012490741      0.002751567125
```

In the strongest row the mean of xx, yy and zz is 1.45, so before any further broadening σ = 2752.4 eV × (1.45/300000) × 2596 Å³/(ħc = 1973.3 eV Å) = 1.75 Mb, as 1 Å² is 100 Mb. The table's scale differs from the bands' by a constant, and on theirs that row is at 1.16 eV.

With the PAW file's arbitrary constant, the hole changes the energy by (-1696.321) − (-1722.809) = 26.488 eV, and the lowest empty level is at 1.133 eV. So on the scale with that constant, which isn't the photon's energy, the transitions begin at 27.621 eV. This site stands for Cl4, Cl7, Cl8, Cl11, Cl15, Cl17, Cl22, Cl27.

A hole in Cl23's 1s shell, on a 2×2×1 mesh. The settings with the hole are below, and then the last cycles without it and with it.

```
ENCUT = 450
LREAL = Auto
NBANDS = 388
ISMEAR = 0
SIGMA = 0.03
METAGGA = R2SCAN
ICORELEVEL = 2
CLNT = 1
CLN = 1
CLL = 0
CLZ = 1
NELECT = 748.0

       N       E                     dE             d eps       ncg     rms          rms(c)
DAV:   5    -0.172281006904E+04   -0.83823E-03   -0.63966E-03  3435   0.176E-01    0.176E-01
DAV:   6    -0.172281007260E+04   -0.35530E-05   -0.76234E-04  3180   0.587E-02
   1 F= -.17228101E+04 E0= -.17228101E+04  d E =-.826748E-14
the core state eigenenergies are
   1-  1s  -2777.4740  2s   -255.4894  2p   -194.3806

       N       E                     dE             d eps       ncg     rms          rms(c)
DAV:  17    -0.169627408496E+04    0.10880E-03   -0.65597E-04  3195   0.732E-02    0.575E-02
DAV:  18    -0.169627409670E+04   -0.11746E-04   -0.26522E-04  2220   0.337E-02
   1 F= -.16962741E+04 E0= -.16962741E+04  d E =-.129794E-10
```

The transitions use 1860 bands on a 2×2×2 mesh, and are amplified 300000 times. These are VASP's rows round the strongest, with the energy in eV on its own scale and ε₂ along xx, yy and zz, cut of the off-diagonal columns, which aren't used:

```
   2752.068497694090      0.003566707446      0.000016207094      0.001509986538
   2752.091547306674      0.029523034413      0.000134548176      0.012492510828
   2752.114596919258      0.162637152502      0.000743777397      0.068773708305
   2752.137646531843      0.599177659645      0.002751047075      0.253160560311
   2752.160696144427      1.483690830411      0.006841623138      0.626249654805
   2752.183745757011      2.480244686213      0.011487631377      1.045690188038
   2752.206795369596      2.807200049710      0.013056750268      1.182101618203
   2752.229844982180      2.152761181442      0.010049543716      0.905428442135
   2752.252894594764      1.116732783519      0.005228114885      0.469161325357
   2752.275944207348      0.390457682874      0.001831573258      0.163879145023
   2752.298993819933      0.091583428605      0.000430071970      0.038407546152
   2752.322043432517      0.014338549058      0.000067355456      0.006009346882
   2752.345093045102      0.001491507908      0.000007004433      0.000624790229
```

In the strongest row the mean of xx, yy and zz is 1.33, so before any further broadening σ = 2752.2 eV × (1.33/300000) × 2596 Å³/(ħc = 1973.3 eV Å) = 1.61 Mb, as 1 Å² is 100 Mb. The table's scale differs from the bands' by a constant, and on theirs that row is at 0.99 eV.

With the PAW file's arbitrary constant, the hole changes the energy by (-1696.274) − (-1722.810) = 26.536 eV, and the lowest empty level is at 0.973 eV. So on the scale with that constant, which isn't the photon's energy, the transitions begin at 27.509 eV. This site stands for Cl9, Cl10, Cl13, Cl14, Cl16, Cl18, Cl23, Cl26.

A hole in Cl25's 1s shell, on a 2×2×1 mesh. The settings with the hole are below, and then the last cycles without it and with it.

```
ENCUT = 450
LREAL = Auto
NBANDS = 388
ISMEAR = 0
SIGMA = 0.03
METAGGA = R2SCAN
ICORELEVEL = 2
CLNT = 1
CLN = 1
CLL = 0
CLZ = 1
NELECT = 748.0

       N       E                     dE             d eps       ncg     rms          rms(c)
DAV:   5    -0.172281159562E+04   -0.83903E-03   -0.64383E-03  3435   0.177E-01    0.177E-01
DAV:   6    -0.172281159841E+04   -0.27921E-05   -0.76663E-04  3195   0.590E-02
   1 F= -.17228116E+04 E0= -.17228116E+04  d E =-.134028E-13
the core state eigenenergies are
   1-  1s  -2777.6749  2s   -255.6865  2p   -194.5780

       N       E                     dE             d eps       ncg     rms          rms(c)
DAV:  16    -0.169608587544E+04    0.18086E-03   -0.66148E-04  3060   0.942E-02    0.426E-02
DAV:  17    -0.169608585375E+04    0.21688E-04   -0.59171E-04  3180   0.537E-02
   1 F= -.16960859E+04 E0= -.16960859E+04  d E =-.264429E-19
```

The transitions use 1860 bands on a 2×2×2 mesh, and are amplified 300000 times. These are VASP's rows round the strongest, with the energy in eV on its own scale and ε₂ along xx, yy and zz, cut of the off-diagonal columns, which aren't used:

```
   2752.068588515624      0.005636463772      0.000001272119      0.002388194970
   2752.091651619609      0.042695100218      0.000009426390      0.018088723281
   2752.114714723595      0.215374723990      0.000046172007      0.091238045903
   2752.137777827581      0.727485415403      0.000150092863      0.308133501520
   2752.160840931566      1.654665395368      0.000325370799      0.700711971854
   2752.183904035552      2.546708275832      0.000472878833      1.078218740866
   2752.206967139538      2.660619715061      0.000463169414      1.126154342027
   2752.230030243524      1.887786340946      0.000307020077      0.798826026648
   2752.253093347510      0.907701647968      0.000138036547      0.384000131775
   2752.276156451495      0.294502091437      0.000042081095      0.124559258299
   2752.299219555481      0.064127630771      0.000008674717      0.027117253286
   2752.322282659467      0.009320134286      0.000001203814      0.003940482638
   2752.345345763453      0.000899650389      0.000000111874      0.000380312255
```

In the strongest row the mean of xx, yy and zz is 1.26, so before any further broadening σ = 2752.2 eV × (1.26/300000) × 2596 Å³/(ħc = 1973.3 eV Å) = 1.52 Mb, as 1 Å² is 100 Mb. The table's scale differs from the bands' by a constant, and on theirs that row is at 0.99 eV.

With the PAW file's arbitrary constant, the hole changes the energy by (-1696.086) − (-1722.812) = 26.726 eV, and the lowest empty level is at 0.969 eV. So on the scale with that constant, which isn't the photon's energy, the transitions begin at 27.695 eV. This site stands for Cl5, Cl25.

A hole in K2's 1s shell, on a 2×2×1 mesh. The settings with the hole are below, and then the last cycles without it and with it.

```
ENCUT = 450
LREAL = Auto
NBANDS = 389
ISMEAR = 0
SIGMA = 0.03
NELECT = 750.0
METAGGA = R2SCAN
ICORELEVEL = 2
CLNT = 2
CLN = 1
CLL = 0
CLZ = 1

       N       E                     dE             d eps       ncg     rms          rms(c)
DAV:   6    -0.172533582724E+04    0.22065E-03   -0.16294E-03  4080   0.951E-02    0.158E-01
DAV:   7    -0.172533578381E+04    0.43425E-04   -0.65686E-04  3000   0.495E-02
   1 F= -.17253358E+04 E0= -.17253358E+04  d E =-.242756E-29
the core state eigenenergies are
  55-  1s  -3553.6049  2s   -358.1184  2p   -285.0714

       N       E                     dE             d eps       ncg     rms          rms(c)
DAV:  18    -0.174211892680E+04    0.14961E-03   -0.76226E-04  3300   0.769E-02    0.242E-01
DAV:  19    -0.174211896044E+04   -0.33641E-04   -0.28182E-04  2280   0.317E-02
   1 F= -.17421190E+04 E0= -.17421190E+04  d E =-.371492E-21
```

The transitions use 1860 bands on a 2×2×2 mesh, and are amplified 500000 times. These are VASP's rows round the strongest, with the energy in eV on its own scale and ε₂ along xx, yy and zz, cut of the off-diagonal columns, which aren't used:

```
   3530.473817535671      0.166772204059      0.484169292512      0.032362554074
   3530.498562883536      0.134477774824      0.482882558658      0.038427772571
   3530.523308231401      0.086113683676      0.404576959604      0.040665277505
   3530.548053579265      0.053904482281      0.341107291966      0.041437780375
   3530.572798927130      0.047144522698      0.382947625079      0.048600399564
   3530.597544274995      0.054760308009      0.530997638503      0.059992940110
   3530.622289622860      0.070239408301      0.666768013923      0.063487891154
   3530.647034970725      0.100781548266      0.640735822364      0.053987433747
   3530.671780318590      0.138201280963      0.447446896773      0.043409067863
   3530.696525666455      0.156761580159      0.238475548346      0.050489721557
   3530.721271014320      0.167655733446      0.119429581255      0.077218616684
   3530.746016362185      0.211567129748      0.072745852448      0.098990867885
   3530.770761710050      0.282979409965      0.053054812317      0.092990550870
```

In the strongest row the mean of xx, yy and zz is 0.267, so before any further broadening σ = 3530.6 eV × (0.267/500000) × 2596 Å³/(ħc = 1973.3 eV Å) = 0.248 Mb, as 1 Å² is 100 Mb. The table's scale differs from the bands' by a constant, and on theirs that row is at 6.41 eV.

With the PAW file's arbitrary constant, the hole changes the energy by (-1742.119) − (-1725.336) = -16.783 eV, and the lowest empty level is at 1.985 eV. So on the scale with that constant, which isn't the photon's energy, the transitions begin at -14.798 eV. This site stands for K2.

A hole in K4's 1s shell, on a 2×2×1 mesh. The settings with the hole are below, and then the last cycles without it and with it.

```
ENCUT = 450
LREAL = Auto
NBANDS = 389
ISMEAR = 0
SIGMA = 0.03
NELECT = 750.0
METAGGA = R2SCAN
ICORELEVEL = 2
CLNT = 2
CLN = 1
CLL = 0
CLZ = 1

       N       E                     dE             d eps       ncg     rms          rms(c)
DAV:   6    -0.172531983124E+04    0.19349E-03   -0.14107E-03  3975   0.899E-02    0.160E-01
DAV:   7    -0.172531979888E+04    0.32355E-04   -0.69955E-04  3045   0.479E-02
   1 F= -.17253198E+04 E0= -.17253198E+04  d E =-.340833E-28
the core state eigenenergies are
  55-  1s  -3553.7411  2s   -358.2438  2p   -285.1979

       N       E                     dE             d eps       ncg     rms          rms(c)
DAV:  18    -0.174192560871E+04   -0.40500E-04   -0.91987E-04  3150   0.454E-02    0.929E-02
DAV:  19    -0.174192561557E+04   -0.68584E-05   -0.43543E-05  1740   0.178E-02
   1 F= -.17419256E+04 E0= -.17419256E+04  d E =-.641588E-39
```

The transitions use 1860 bands on a 2×2×2 mesh, and are amplified 500000 times. These are VASP's rows round the strongest, with the energy in eV on its own scale and ε₂ along xx, yy and zz, cut of the off-diagonal columns, which aren't used:

```
   3530.831088593767      0.130656845355      0.194975497888      0.238027981877
   3530.855843219274      0.168520983955      0.198895260746      0.225021062623
   3530.880597844782      0.192630317463      0.239436137247      0.216604672264
   3530.905352470289      0.200523319531      0.271472517693      0.221025393706
   3530.930107095796      0.212443349859      0.250097056328      0.242901614752
   3530.954861721304      0.242062459551      0.187750054240      0.287929189983
   3530.979616346811      0.271011240279      0.126678025382      0.338618070532
   3531.004370972319      0.248889149163      0.085046281571      0.339980945086
   3531.029125597826      0.170702712657      0.059237949120      0.266584247202
   3531.053880223334      0.104350281513      0.047350289250      0.169578407323
   3531.078634848841      0.102323459195      0.052779913025      0.113291057642
   3531.103389474349      0.150574200272      0.077094676722      0.111257733796
   3531.128144099856      0.192923623432      0.108145055793      0.137671128544
```

In the strongest row the mean of xx, yy and zz is 0.245, so before any further broadening σ = 3531.0 eV × (0.245/500000) × 2596 Å³/(ħc = 1973.3 eV Å) = 0.228 Mb, as 1 Å² is 100 Mb. The table's scale differs from the bands' by a constant, and on theirs that row is at 6.77 eV.

With the PAW file's arbitrary constant, the hole changes the energy by (-1741.926) − (-1725.320) = -16.606 eV, and the lowest empty level is at 2.015 eV. So on the scale with that constant, which isn't the photon's energy, the transitions begin at -14.591 eV. This site stands for K1, K3, K4.

A hole in Cs1's 1s shell, on a 2×2×1 mesh. The settings with the hole are below, and then the last cycles without it and with it.

```
ENCUT = 450
LREAL = Auto
NBANDS = 388
ISMEAR = 0
SIGMA = 0.03
METAGGA = R2SCAN
ICORELEVEL = 2
CLNT = 3
CLN = 1
CLL = 0
CLZ = 1
NELECT = 748.0

       N       E                     dE             d eps       ncg     rms          rms(c)
DAV:   6    -0.172450489374E+04    0.31854E-04   -0.10013E-03  3330   0.724E-02    0.107E-01
DAV:   7    -0.172450493914E+04   -0.45402E-04   -0.21408E-04  2205   0.273E-02
   1 F= -.17245049E+04 E0= -.17245049E+04  d E =-.170576E-13
the core state eigenenergies are
  63-  1s -35916.8210  2s  -5656.9074  2p  -5080.5435  3s  -1182.7853  3p   -996.1362
       3d   -722.5023  4s   -223.1585  4p   -162.8877  4d    -74.5919

       N       E                     dE             d eps       ncg     rms          rms(c)
DAV:  24    -0.114433549029E+04    0.12264E-03   -0.38281E-03  3330   0.102E-01    0.254E-01
DAV:  25    -0.114433557718E+04   -0.86887E-04   -0.54538E-04  3015   0.366E-02
   1 F= -.11443356E+04 E0= -.11443356E+04  d E =-.157291E-13
```

The transitions use 1860 bands on a 2×2×2 mesh, and are amplified 5e+07 times. These are VASP's rows round the strongest, with the energy in eV on its own scale and ε₂ along xx, yy and zz, cut of the off-diagonal columns, which aren't used:

```
  35800.193408704821      0.131091350812      0.207377136605      0.206894731279
  35800.218197282004      0.139774614925      0.173927549761      0.183406448291
  35800.242985859186      0.153611860921      0.161239293144      0.179495033843
  35800.267774436361      0.173721587875      0.182969507233      0.187048943985
  35800.292563013543      0.198416081265      0.208133941362      0.183990226078
  35800.317351590718      0.225387039876      0.220723738480      0.165435643713
  35800.342140167901      0.239671110076      0.231686845195      0.149014516046
  35800.366928745076      0.229404114710      0.244944658776      0.144342832626
  35800.391717322258      0.214282306674      0.244715906200      0.138636158853
  35800.416505899433      0.218318284952      0.217884585075      0.123926085221
  35800.441294476615      0.225212920300      0.176098286584      0.110681554269
  35800.466083053798      0.208741046894      0.143290160358      0.105939445092
  35800.490871630973      0.185522903224      0.134158317628      0.112502637362
```

In the strongest row the mean of xx, yy and zz is 0.207, so before any further broadening σ = 35800.3 eV × (0.207/5e+07) × 2596 Å³/(ħc = 1973.3 eV Å) = 0.0195 Mb, as 1 Å² is 100 Mb. The table's scale differs from the bands' by a constant, and on theirs that row is at 9.73 eV.

With the PAW file's arbitrary constant, the hole changes the energy by (-1144.336) − (-1724.505) = 580.169 eV, and the lowest empty level is at 2.005 eV. So on the scale with that constant, which isn't the photon's energy, the transitions begin at 582.174 eV. This site stands for Cs1.

A hole in Cs3's 1s shell, on a 2×2×1 mesh. The settings with the hole are below, and then the last cycles without it and with it.

```
ENCUT = 450
LREAL = Auto
NBANDS = 388
ISMEAR = 0
SIGMA = 0.03
METAGGA = R2SCAN
ICORELEVEL = 2
CLNT = 3
CLN = 1
CLL = 0
CLZ = 1
NELECT = 748.0

       N       E                     dE             d eps       ncg     rms          rms(c)
DAV:   6    -0.172450271085E+04    0.13717E-04   -0.94756E-04  3390   0.697E-02    0.911E-02
DAV:   7    -0.172450276706E+04   -0.56215E-04   -0.16448E-04  2040   0.241E-02
   1 F= -.17245028E+04 E0= -.17245028E+04  d E =-.470288E-12
the core state eigenenergies are
  63-  1s -35916.9934  2s  -5657.0767  2p  -5080.7133  3s  -1182.9487  3p   -996.2997
       3d   -722.6664  4s   -223.3115  4p   -163.0396  4d    -74.7414

       N       E                     dE             d eps       ncg     rms          rms(c)
DAV:  25    -0.114407749561E+04   -0.13282E-03   -0.16825E-03  3525   0.923E-02    0.143E-01
DAV:  26    -0.114407750163E+04   -0.60144E-05   -0.20853E-04  1980   0.326E-02
   1 F= -.11440775E+04 E0= -.11440775E+04  d E =-.749712E-22
```

The transitions use 1860 bands on a 2×2×2 mesh, and are amplified 5e+07 times. These are VASP's rows round the strongest, with the energy in eV on its own scale and ε₂ along xx, yy and zz, cut of the off-diagonal columns, which aren't used:

```
  35799.258074281417      0.220266771665      0.087535950859      0.141153450689
  35799.282866159025      0.207385681691      0.087056874562      0.104729230391
  35799.307658036625      0.197453804914      0.088198800178      0.085678224177
  35799.332449914233      0.208323355007      0.093749005930      0.095438966383
  35799.357241791833      0.243057998508      0.113796208723      0.134004414975
  35799.382033669441      0.283509459465      0.143015745018      0.182474089889
  35799.406825547048      0.304331531027      0.160219730490      0.205210763636
  35799.431617424649      0.289539889388      0.161228406035      0.188977794794
  35799.456409302256      0.242224432407      0.160538682615      0.159736041671
  35799.481201179857      0.186412337803      0.156807893169      0.140302624632
  35799.505993057464      0.151731643391      0.139350504685      0.128947157388
  35799.530784935065      0.155446022079      0.121602977157      0.124886452264
  35799.555576812672      0.191708847356      0.123980050592      0.133873178376
```

In the strongest row the mean of xx, yy and zz is 0.223, so before any further broadening σ = 35799.4 eV × (0.223/5e+07) × 2596 Å³/(ħc = 1973.3 eV Å) = 0.021 Mb, as 1 Å² is 100 Mb. The table's scale differs from the bands' by a constant, and on theirs that row is at 8.79 eV.

With the PAW file's arbitrary constant, the hole changes the energy by (-1144.078) − (-1724.503) = 580.425 eV, and the lowest empty level is at 2.012 eV. So on the scale with that constant, which isn't the photon's energy, the transitions begin at 582.437 eV. This site stands for Cs2, Cs3.

### CsHg2Cl5, a competing phase

Within 0.02 Å its space group is P21/m, and its cell of 16 atoms has these vectors in Å, which fix x, y and z: a₁ = (0.0000, -6.0465, 0.0000); a₂ = (-8.2185, 0.0000, 0.0134); a₃ = (2.0736, 0.0000, -9.3585). Each atom's number in VASP's tables for this cell (a supercell has its own), its site and its fractional coordinates are:

(This output is printed above, under “NMR shieldings of Cs3K4Hg9Au2Cl27, polymorph F1”.)

(This table is printed above, under “NMR shieldings of Cs3K4Hg9Au2Cl27, polymorph F1”.)

Its holes are made in a supercell of 32 atoms, in which a hole's images lie at least 10.2 Å away. The electron leaves the cell, whose charge a uniform background cancels.

With this electronic permittivity, from r²SCAN for independent particles, the images' energy is 0.575 eV.

(This output is printed above, under “Core-level photoemission of Cs3K4Hg9Au2Cl27, polymorph F1”.)

A hole in Cl1's 1s shell, on a 2×2×2 mesh. The settings with the hole are below, and then the last cycles without it and with it.

```
ENCUT = 450
LREAL = Auto
NBANDS = 144
ISMEAR = 0
SIGMA = 0.03
METAGGA = R2SCAN
ICORELEVEL = 2
CLNT = 1
CLN = 1
CLL = 0
CLZ = 1
NELECT = 272.0

       N       E                     dE             d eps       ncg     rms          rms(c)
DAV:   5    -0.653176908469E+03   -0.13277E-03   -0.11299E-03  1965   0.116E-01    0.889E-02
DAV:   6    -0.653176920011E+03   -0.11542E-04   -0.10251E-04  1545   0.356E-02
   1 F= -.65317692E+03 E0= -.65317692E+03  d E =-.180564E-13
the core state eigenenergies are
   1-  1s  -2776.5403  2s   -254.5460  2p   -193.4381

       N       E                     dE             d eps       ncg     rms          rms(c)
DAV:  12    -0.627911167942E+03   -0.10873E-03   -0.38225E-04  2040   0.803E-02    0.394E-02
DAV:  13    -0.627911188625E+03   -0.20684E-04   -0.83711E-05  1515   0.279E-02
   1 F= -.62791119E+03 E0= -.62791119E+03  d E =-.104520E-19
```

The transitions use 660 bands on a 3×3×3 mesh, and are amplified 300000 times. These are VASP's rows round the strongest, with the energy in eV on its own scale and ε₂ along xx, yy and zz, cut of the off-diagonal columns, which aren't used:

```
   2757.372767559712      0.020967606482      0.376997464032      0.270888428899
   2757.395695280721      0.017202553091      0.248517469356      0.212548120184
   2757.418623001730      0.027409376157      0.133490212036      0.309387119503
   2757.441550722739      0.063886830177      0.071627296652      0.712446306355
   2757.464478443748      0.120466237876      0.075470145975      1.353920833427
   2757.487406164757      0.169828241712      0.127388333989      1.875316842175
   2757.510333885766      0.187814814093      0.187104048373      1.907229895399
   2757.533261606775      0.176626739832      0.214271887278      1.457211514090
   2757.556189327784      0.160782009954      0.203216297258      0.910444246426
   2757.579117048793      0.158377895423      0.176352248192      0.633466978541
   2757.602044769802      0.161910304160      0.151573423183      0.657014727517
   2757.624972490811      0.160422546578      0.138093898191      0.769778490164
   2757.647900211820      0.160177467730      0.138695420173      0.835101710675
```

In the strongest row the mean of xx, yy and zz is 0.761, so before any further broadening σ = 2757.5 eV × (0.761/300000) × 930 Å³/(ħc = 1973.3 eV Å) = 0.329 Mb, as 1 Å² is 100 Mb. The table's scale differs from the bands' by a constant, and on theirs that row is at 6.29 eV.

With the PAW file's arbitrary constant, the hole changes the energy by (-627.911) − (-653.177) = 25.266 eV, and the lowest empty level is at 2.176 eV. So on the scale with that constant, which isn't the photon's energy, the transitions begin at 27.442 eV. This site stands for Cl1.

A hole in Cl2's 1s shell, on a 2×2×2 mesh. The settings with the hole are below, and then the last cycles without it and with it.

```
ENCUT = 450
LREAL = Auto
NBANDS = 144
ISMEAR = 0
SIGMA = 0.03
METAGGA = R2SCAN
ICORELEVEL = 2
CLNT = 1
CLN = 1
CLL = 0
CLZ = 1
NELECT = 272.0

       N       E                     dE             d eps       ncg     rms          rms(c)
DAV:   5    -0.653169919445E+03   -0.12908E-03   -0.11314E-03  1965   0.116E-01    0.879E-02
DAV:   6    -0.653169931452E+03   -0.12007E-04   -0.10601E-04  1560   0.359E-02
   1 F= -.65316993E+03 E0= -.65316993E+03  d E =-.277325E-15
the core state eigenenergies are
   1-  1s  -2776.8471  2s   -254.8538  2p   -193.7458

       N       E                     dE             d eps       ncg     rms          rms(c)
DAV:  13    -0.627425396559E+03   -0.91361E-04   -0.11911E-04  1755   0.341E-02    0.425E-02
DAV:  14    -0.627425392885E+03    0.36733E-05   -0.28271E-05  1260   0.227E-02
   1 F= -.62742539E+03 E0= -.62742539E+03  d E =-.462910E-20
```

The transitions use 660 bands on a 3×3×3 mesh, and are amplified 300000 times. These are VASP's rows round the strongest, with the energy in eV on its own scale and ε₂ along xx, yy and zz, cut of the off-diagonal columns, which aren't used:

```
   2752.866869146080      0.500187344316      0.000008239495      0.057938194326
   2752.889839631840      0.768817404807      0.000047603767      0.093468309191
   2752.912810117601      1.542748765704      0.000184688481      0.187850618684
   2752.935780603361      3.017150385469      0.000488356518      0.358884067964
   2752.958751089121      4.833977577902      0.000904233047      0.565538530380
   2752.981721574881      6.224848635554      0.001226810972      0.724664526205
   2753.004692060641      6.758817679659      0.001297553501      0.786401664317
   2753.027662546402      6.675222599246      0.001128830316      0.773105666242
   2753.050633032162      6.154719062462      0.000813239681      0.706234765137
   2753.073603517922      4.916955208552      0.000463868170      0.559477900839
   2753.096574003682      3.055171752923      0.000196962721      0.345985165322
   2753.119544489442      1.369447698453      0.000059211330      0.154841617614
   2753.142514975203      0.425456280032      0.000012195991      0.048131884648
```

In the strongest row the mean of xx, yy and zz is 2.52, so before any further broadening σ = 2753.0 eV × (2.52/300000) × 930 Å³/(ħc = 1973.3 eV Å) = 1.09 Mb, as 1 Å² is 100 Mb. The table's scale differs from the bands' by a constant, and on theirs that row is at 1.79 eV.

With the PAW file's arbitrary constant, the hole changes the energy by (-627.425) − (-653.170) = 25.745 eV, and the lowest empty level is at 1.640 eV. So on the scale with that constant, which isn't the photon's energy, the transitions begin at 27.385 eV. This site stands for Cl2.

A hole in Cl3's 1s shell, on a 2×2×2 mesh. The settings with the hole are below, and then the last cycles without it and with it.

```
ENCUT = 450
LREAL = Auto
NBANDS = 144
ISMEAR = 0
SIGMA = 0.03
METAGGA = R2SCAN
ICORELEVEL = 2
CLNT = 1
CLN = 1
CLL = 0
CLZ = 1
NELECT = 272.0

       N       E                     dE             d eps       ncg     rms          rms(c)
DAV:   5    -0.653169877043E+03   -0.13580E-03   -0.11477E-03  1965   0.117E-01    0.877E-02
DAV:   6    -0.653169888328E+03   -0.11285E-04   -0.10016E-04  1530   0.354E-02
   1 F= -.65316989E+03 E0= -.65316989E+03  d E =-.183356E-13
the core state eigenenergies are
   1-  1s  -2777.1237  2s   -255.1291  2p   -194.0211

       N       E                     dE             d eps       ncg     rms          rms(c)
DAV:  14    -0.627078518516E+03   -0.54265E-04   -0.42106E-05  1425   0.249E-02    0.243E-02
DAV:  15    -0.627078528577E+03   -0.10061E-04   -0.27600E-05  1170   0.176E-02
   1 F= -.62707853E+03 E0= -.62707853E+03  d E =-.420307E-15
```

The transitions use 660 bands on a 3×3×3 mesh, and are amplified 300000 times. These are VASP's rows round the strongest, with the energy in eV on its own scale and ε₂ along xx, yy and zz, cut of the off-diagonal columns, which aren't used:

```
   2752.833302984606      0.915392352416      0.000057170797      0.017079145466
   2752.856301224178      1.872611922644      0.000217500893      0.032672932266
   2752.879299463749      3.487531825507      0.000572290683      0.059005811974
   2752.902297703321      5.393942541892      0.001081675488      0.087117334709
   2752.925295942892      6.963673855093      0.001554114807      0.104842309797
   2752.948294182464      7.877991653684      0.001802360856      0.108728676840
   2752.971292422035      8.128911846638      0.001731955314      0.103101891276
   2752.994290661607      7.404870590533      0.001340282018      0.088117324002
   2753.017288901178      5.451746892645      0.000787846468      0.062190985827
   2753.040287140749      2.989730105407      0.000333082079      0.033104024152
   2753.063285380320      1.159925678593      0.000097475933      0.012528069965
   2753.086283619892      0.309528631960      0.000019283914      0.003264960174
   2753.109281859463      0.055961133548      0.000002543503      0.000576442840
```

In the strongest row the mean of xx, yy and zz is 2.74, so before any further broadening σ = 2753.0 eV × (2.74/300000) × 930 Å³/(ħc = 1973.3 eV Å) = 1.19 Mb, as 1 Å² is 100 Mb. The table's scale differs from the bands' by a constant, and on theirs that row is at 1.75 eV.

With the PAW file's arbitrary constant, the hole changes the energy by (-627.079) − (-653.170) = 26.091 eV, and the lowest empty level is at 1.566 eV. So on the scale with that constant, which isn't the photon's energy, the transitions begin at 27.657 eV. This site stands for Cl3, Cl4.

A hole in Cl5's 1s shell, on a 2×2×2 mesh. The settings with the hole are below, and then the last cycles without it and with it.

```
ENCUT = 450
LREAL = Auto
NBANDS = 144
ISMEAR = 0
SIGMA = 0.03
METAGGA = R2SCAN
ICORELEVEL = 2
CLNT = 1
CLN = 1
CLL = 0
CLZ = 1
NELECT = 272.0

       N       E                     dE             d eps       ncg     rms          rms(c)
DAV:   5    -0.653172384684E+03   -0.12369E-03   -0.11247E-03  1965   0.115E-01    0.888E-02
DAV:   6    -0.653172397024E+03   -0.12340E-04   -0.10948E-04  1560   0.361E-02
   1 F= -.65317240E+03 E0= -.65317240E+03  d E =-.374510E-15
the core state eigenenergies are
   1-  1s  -2777.5440  2s   -255.5418  2p   -194.4347

       N       E                     dE             d eps       ncg     rms          rms(c)
DAV:  14    -0.626937620489E+03   -0.32668E-04   -0.42106E-05  1350   0.219E-02    0.202E-02
DAV:  15    -0.626937621271E+03   -0.78187E-06   -0.10846E-05  1170   0.114E-02
   1 F= -.62693762E+03 E0= -.62693762E+03  d E =-.174077E-14
```

The transitions use 660 bands on a 3×3×3 mesh, and are amplified 300000 times. These are VASP's rows round the strongest, with the energy in eV on its own scale and ε₂ along xx, yy and zz, cut of the off-diagonal columns, which aren't used:

```
   2753.023097327031      0.472248078615      0.000008076180      0.012746480125
   2753.046088411390      0.756252627110      0.000046258035      0.021048706947
   2753.069079495749      1.457722346948      0.000180741306      0.041245256304
   2753.092070580108      2.694714012152      0.000496970861      0.076728711449
   2753.115061664467      4.255433358123      0.001012316710      0.121559352305
   2753.138052748826      5.529200991736      0.001624458023      0.158332640931
   2753.161043833185      6.027555203717      0.002127381026      0.173034010551
   2753.184034917545      5.915273151938      0.002237635346      0.170181055803
   2753.207026001904      5.511995838358      0.001808443081      0.158672458434
   2753.230017086263      4.650307479050      0.001077999904      0.133696037595
   2753.253008170622      3.183143548641      0.000459842150      0.091323735439
   2753.275999254981      1.617236420203      0.000137109624      0.046304984616
   2753.298990339340      0.579404945373      0.000028032483      0.016563017612
```

In the strongest row the mean of xx, yy and zz is 2.07, so before any further broadening σ = 2753.2 eV × (2.07/300000) × 930 Å³/(ħc = 1973.3 eV Å) = 0.894 Mb, as 1 Å² is 100 Mb. The table's scale differs from the bands' by a constant, and on theirs that row is at 1.94 eV.

With the PAW file's arbitrary constant, the hole changes the energy by (-626.938) − (-653.172) = 26.235 eV, and the lowest empty level is at 1.788 eV. So on the scale with that constant, which isn't the photon's energy, the transitions begin at 28.022 eV. This site stands for Cl5.

A hole in Cs1's 1s shell, on a 2×2×2 mesh. The settings with the hole are below, and then the last cycles without it and with it.

```
ENCUT = 450
LREAL = Auto
NBANDS = 144
ISMEAR = 0
SIGMA = 0.03
METAGGA = R2SCAN
ICORELEVEL = 2
CLNT = 2
CLN = 1
CLL = 0
CLZ = 1
NELECT = 272.0

       N       E                     dE             d eps       ncg     rms          rms(c)
DAV:   5    -0.654862840361E+03   -0.12505E-03   -0.15087E-03  1965   0.133E-01    0.957E-02
DAV:   6    -0.654862848578E+03   -0.82173E-05   -0.13849E-04  1725   0.431E-02
   1 F= -.65486285E+03 E0= -.65486285E+03  d E =-.179839E-13
the core state eigenenergies are
  21-  1s -35916.6782  2s  -5656.7597  2p  -5080.3965  3s  -1182.6284  3p   -995.9794
       3d   -722.3465  4s   -222.9857  4p   -162.7132  4d    -74.4136

       N       E                     dE             d eps       ncg     rms          rms(c)
DAV:  20    -0.749513142427E+02    0.17417E-03   -0.91905E-04  2160   0.727E-02    0.102E-01
DAV:  21    -0.749513226957E+02   -0.84531E-05   -0.15724E-04  1650   0.295E-02
   1 F= -.74951323E+02 E0= -.74951323E+02  d E =-.493994E-19
```

The transitions use 660 bands on a 3×3×3 mesh, and are amplified 5e+07 times. These are VASP's rows round the strongest, with the energy in eV on its own scale and ε₂ along xx, yy and zz, cut of the off-diagonal columns, which aren't used:

```
  35800.765870204166      0.188257620836      0.577789140096      0.842160772863
  35800.790656229663      0.168474600919      0.557084172591      0.614658803123
  35800.815442255152      0.157603690727      0.566607615151      0.588177015633
  35800.840228280649      0.167208985538      0.672000879932      0.726731922113
  35800.865014306146      0.184681039588      0.813056786910      0.863775047378
  35800.889800331635      0.195106517413      0.914837951763      0.914085272171
  35800.914586357132      0.187075059370      0.976055173445      0.879290085611
  35800.939372382622      0.157430748578      0.964970749009      0.772319709545
  35800.964158408118      0.119712396076      0.786200206070      0.644181617933
  35800.988944433615      0.102997049565      0.486554924529      0.537717604558
  35801.013730459104      0.130430318830      0.257661306719      0.448422049224
  35801.038516484601      0.183207856784      0.207845605231      0.387374932467
  35801.063302510098      0.214889961658      0.317734214131      0.398280542255
```

In the strongest row the mean of xx, yy and zz is 0.681, so before any further broadening σ = 35800.9 eV × (0.681/5e+07) × 930 Å³/(ħc = 1973.3 eV Å) = 0.023 Mb, as 1 Å² is 100 Mb. The table's scale differs from the bands' by a constant, and on theirs that row is at 10.30 eV.

With the PAW file's arbitrary constant, the hole changes the energy by (-74.951) − (-654.863) = 579.912 eV, and the lowest empty level is at 2.442 eV. So on the scale with that constant, which isn't the photon's energy, the transitions begin at 582.354 eV. This site stands for Cs1.

### KHgCl3, a competing phase

Within 0.02 Å its space group is Pnma, and its cell of 20 atoms has these vectors in Å, which fix x, y and z: a₁ = (0.0000, -4.2698, 0.0000); a₂ = (-8.7513, 0.0000, 0.0000); a₃ = (0.0000, 0.0000, -13.9725). Each atom's number in VASP's tables for this cell (a supercell has its own), its site and its fractional coordinates are:

(This output is printed above, under “NMR shieldings of Cs3K4Hg9Au2Cl27, polymorph F1”.)

(This table is printed above, under “NMR shieldings of Cs3K4Hg9Au2Cl27, polymorph F1”.)

Its holes are made in a supercell of 60 atoms, in which a hole's images lie at least 9.7 Å away. The electron leaves the cell, whose charge a uniform background cancels.

With this electronic permittivity, from r²SCAN for independent particles, the images' energy is 0.475 eV.

(This output is printed above, under “Core-level photoemission of Cs3K4Hg9Au2Cl27, polymorph F1”.)

A hole in Cl1's 1s shell, on a 2×2×2 mesh. The settings with the hole are below, and then the last cycles without it and with it.

```
ENCUT = 450
LREAL = Auto
NBANDS = 249
ISMEAR = 0
SIGMA = 0.03
METAGGA = R2SCAN
ICORELEVEL = 2
CLNT = 1
CLN = 1
CLL = 0
CLZ = 1
NELECT = 480.0

       N       E                     dE             d eps       ncg     rms          rms(c)
DAV:   7    -0.963459229910E+03   -0.65041E-04   -0.21631E-05  2370   0.139E-02    0.277E-02
DAV:   8    -0.963459275590E+03   -0.45679E-04   -0.14934E-05  2400   0.928E-03
   1 F= -.96345928E+03 E0= -.96345928E+03  d E =-.499575E-17
the core state eigenenergies are
   1-  1s  -2777.6490  2s   -255.6629  2p   -194.5543

       N       E                     dE             d eps       ncg     rms          rms(c)
DAV:  15    -0.937029731204E+03    0.11755E-03   -0.52851E-04  4215   0.724E-02    0.404E-02
DAV:  16    -0.937029723388E+03    0.78157E-05   -0.31417E-04  4020   0.419E-02
   1 F= -.93702972E+03 E0= -.93702972E+03  d E =-.556268E-16
```

The transitions use 1140 bands on a 3×3×2 mesh, and are amplified 300000 times. These are VASP's rows round the strongest, with the energy in eV on its own scale and ε₂ along xx, yy and zz, cut of the off-diagonal columns, which aren't used:

```
   2752.538270278234      0.013962500181      0.000030251623      0.068771985921
   2752.561245908558      0.036203301615      0.000080954624      0.173442079624
   2752.584221538882      0.080052513275      0.000179697949      0.358161460873
   2752.607197169206      0.179164963147      0.000376089483      0.722823574842
   2752.630172799530      0.392509167021      0.000743754571      1.455046701051
   2752.653148429853      0.707511512873      0.001230817097      2.496312838819
   2752.676124060177      0.940553237648      0.001528038700      3.218326370957
   2752.699099690501      0.887923116431      0.001347547279      2.967808630297
   2752.722075320825      0.589611069288      0.000826922069      1.931152872807
   2752.745050951149      0.274413977738      0.000351087558      0.883039907234
   2752.768026581472      0.089000597295      0.000103053763      0.282252394609
   2752.791002211796      0.019928345507      0.000020895196      0.062499340097
   2752.813977842120      0.003046493391      0.000002917422      0.009478907034
```

In the strongest row the mean of xx, yy and zz is 1.39, so before any further broadening σ = 2752.7 eV × (1.39/300000) × 1566 Å³/(ħc = 1973.3 eV Å) = 1.01 Mb, as 1 Å² is 100 Mb. The table's scale differs from the bands' by a constant, and on theirs that row is at 1.46 eV.

With the PAW file's arbitrary constant, the hole changes the energy by (-937.030) − (-963.459) = 26.430 eV, and the lowest empty level is at 1.374 eV. So on the scale with that constant, which isn't the photon's energy, the transitions begin at 27.804 eV. This site stands for Cl1.

A hole in Cl2's 1s shell, on a 2×2×2 mesh. The settings with the hole are below, and then the last cycles without it and with it.

```
ENCUT = 450
LREAL = Auto
NBANDS = 249
ISMEAR = 0
SIGMA = 0.03
METAGGA = R2SCAN
ICORELEVEL = 2
CLNT = 1
CLN = 1
CLL = 0
CLZ = 1
NELECT = 480.0

       N       E                     dE             d eps       ncg     rms          rms(c)
DAV:   7    -0.963461872730E+03   -0.66812E-04   -0.21870E-05  2370   0.139E-02    0.270E-02
DAV:   8    -0.963461917835E+03   -0.45105E-04   -0.14392E-05  2400   0.916E-03
   1 F= -.96346192E+03 E0= -.96346192E+03  d E =-.490253E-17
the core state eigenenergies are
   1-  1s  -2777.0239  2s   -255.0548  2p   -193.9446

       N       E                     dE             d eps       ncg     rms          rms(c)
DAV:  16    -0.937478258514E+03    0.14211E-03   -0.44205E-04  4425   0.807E-02    0.540E-02
DAV:  17    -0.937478266025E+03   -0.75114E-05   -0.42066E-04  4275   0.571E-02
   1 F= -.93747827E+03 E0= -.93747827E+03  d E =-.244975E-21
```

The transitions use 1140 bands on a 3×3×2 mesh, and are amplified 300000 times. These are VASP's rows round the strongest, with the energy in eV on its own scale and ε₂ along xx, yy and zz, cut of the off-diagonal columns, which aren't used:

```
   2753.067124783468      0.489903457345      0.037791233119      0.184140527382
   2753.090089018488      0.309528384258      0.032932301277      0.115345094506
   2753.113053253506      0.150527585021      0.091945411574      0.055707159250
   2753.136017488525      0.058875981131      0.346451656329      0.021568461505
   2753.158981723544      0.031892854753      0.944908633818      0.011311218112
   2753.181945958563      0.036117679559      1.766351326432      0.012482753275
   2753.204910193581      0.039431104828      2.307519536887      0.013514555289
   2753.227874428600      0.029750995477      2.171426854527      0.010142522134
   2753.250838663619      0.014916521903      1.507426121558      0.005058313557
   2753.273802898638      0.004975118604      0.773172184961      0.001676694447
   2753.296767133656      0.001114163194      0.286589514549      0.000372374235
   2753.319731368676      0.000171176273      0.074418584516      0.000056502795
   2753.342695603694      0.000030790206      0.013185686264      0.000010235232
```

In the strongest row the mean of xx, yy and zz is 0.787, so before any further broadening σ = 2753.2 eV × (0.787/300000) × 1566 Å³/(ħc = 1973.3 eV Å) = 0.573 Mb, as 1 Å² is 100 Mb. The table's scale differs from the bands' by a constant, and on theirs that row is at 1.99 eV.

With the PAW file's arbitrary constant, the hole changes the energy by (-937.478) − (-963.462) = 25.984 eV, and the lowest empty level is at 1.644 eV. So on the scale with that constant, which isn't the photon's energy, the transitions begin at 27.628 eV. This site stands for Cl2.

A hole in Cl3's 1s shell, on a 2×2×2 mesh. The settings with the hole are below, and then the last cycles without it and with it.

```
ENCUT = 450
LREAL = Auto
NBANDS = 249
ISMEAR = 0
SIGMA = 0.03
METAGGA = R2SCAN
ICORELEVEL = 2
CLNT = 1
CLN = 1
CLL = 0
CLZ = 1
NELECT = 480.0

       N       E                     dE             d eps       ncg     rms          rms(c)
DAV:   7    -0.963459073518E+03   -0.65037E-04   -0.21833E-05  2370   0.140E-02    0.274E-02
DAV:   8    -0.963459119131E+03   -0.45613E-04   -0.15005E-05  2400   0.930E-03
   1 F= -.96345912E+03 E0= -.96345912E+03  d E =-.531839E-17
the core state eigenenergies are
   1-  1s  -2777.5403  2s   -255.5449  2p   -194.4369

       N       E                     dE             d eps       ncg     rms          rms(c)
DAV:  13    -0.936866884535E+03   -0.52226E-04   -0.71266E-04  4290   0.613E-02    0.108E-01
DAV:  14    -0.936866874916E+03    0.96184E-05   -0.22190E-04  3555   0.532E-02
   1 F= -.93686687E+03 E0= -.93686687E+03  d E =-.107293E-19
```

The transitions use 1140 bands on a 3×3×2 mesh, and are amplified 300000 times. These are VASP's rows round the strongest, with the energy in eV on its own scale and ε₂ along xx, yy and zz, cut of the off-diagonal columns, which aren't used:

```
   2752.368780956039      0.009864191653      0.000000774407      0.062185392431
   2752.391784560930      0.033207464420      0.000003332064      0.209469303466
   2752.414788165820      0.089499963294      0.000012360394      0.564910304224
   2752.437791770711      0.207683337033      0.000037452362      1.311657248278
   2752.460795375601      0.407843099135      0.000085084875      2.577487710442
   2752.483798980491      0.625801729787      0.000137578939      3.957953081951
   2752.506802585382      0.701977378926      0.000155365529      4.443285988467
   2752.529806190272      0.556156072906      0.000122099317      3.522850033113
   2752.552809795163      0.306326938252      0.000066757309      1.941469628223
   2752.575813400053      0.116232650341      0.000025320475      0.736947586938
   2752.598817004944      0.030151062686      0.000006617324      0.191202154689
   2752.621820609834      0.005306993300      0.000001180465      0.033655451327
   2752.644824214724      0.000629298964      0.000000142337      0.003990582408
```

In the strongest row the mean of xx, yy and zz is 1.72, so before any further broadening σ = 2752.5 eV × (1.72/300000) × 1566 Å³/(ħc = 1973.3 eV Å) = 1.25 Mb, as 1 Å² is 100 Mb. The table's scale differs from the bands' by a constant, and on theirs that row is at 1.29 eV.

With the PAW file's arbitrary constant, the hole changes the energy by (-936.867) − (-963.459) = 26.592 eV, and the lowest empty level is at 1.217 eV. So on the scale with that constant, which isn't the photon's energy, the transitions begin at 27.809 eV. This site stands for Cl3.

A hole in K1's 1s shell, on a 2×2×2 mesh. The settings with the hole are below, and then the last cycles without it and with it.

```
ENCUT = 450
LREAL = Auto
NBANDS = 250
ISMEAR = 0
SIGMA = 0.03
NELECT = 482.0
METAGGA = R2SCAN
ICORELEVEL = 2
CLNT = 2
CLN = 1
CLL = 0
CLZ = 1

       N       E                     dE             d eps       ncg     rms          rms(c)
DAV:   6    -0.965966662157E+03    0.16146E-04   -0.94324E-04  5100   0.760E-02    0.968E-02
DAV:   7    -0.965966681224E+03   -0.19067E-04   -0.12809E-04  2670   0.442E-02
   1 F= -.96596668E+03 E0= -.96596668E+03  d E =-.797032E-17
the core state eigenenergies are
  37-  1s  -3553.8542  2s   -358.3581  2p   -285.3121

       N       E                     dE             d eps       ncg     rms          rms(c)
DAV:  14    -0.982608590656E+03    0.41240E-04   -0.16970E-03  4980   0.884E-02    0.163E-01
DAV:  15    -0.982608560704E+03    0.29952E-04   -0.10686E-04  2535   0.286E-02
   1 F= -.98260856E+03 E0= -.98260856E+03  d E =-.652759E-32
```

The transitions use 1140 bands on a 3×3×2 mesh, and are amplified 500000 times. These are VASP's rows round the strongest, with the energy in eV on its own scale and ε₂ along xx, yy and zz, cut of the off-diagonal columns, which aren't used:

```
   3530.204733223583      0.078929433917      0.318020671549      0.101328136010
   3530.229436148181      0.086941672579      0.517936196073      0.071234216311
   3530.254139072779      0.114606090364      0.755477433076      0.062711557380
   3530.278841997376      0.139364431724      1.046239739456      0.074485461301
   3530.303544921974      0.152526559631      1.468239653388      0.087619344041
   3530.328247846572      0.170018078997      1.874161657669      0.088627299124
   3530.352950771170      0.201697601175      1.923827250969      0.082405075696
   3530.377653695768      0.235162365661      1.535911934855      0.080261116256
   3530.402356620365      0.272649452681      0.967861976928      0.086045140465
   3530.427059544963      0.348568039730      0.492923459960      0.098818189646
   3530.451762469561      0.484808757045      0.215071571317      0.118790211221
   3530.476465394159      0.624565387465      0.097127328889      0.137978614597
   3530.501168318757      0.640765524597      0.055108913703      0.133473386172
```

In the strongest row the mean of xx, yy and zz is 0.736, so before any further broadening σ = 3530.4 eV × (0.736/500000) × 1566 Å³/(ħc = 1973.3 eV Å) = 0.412 Mb, as 1 Å² is 100 Mb. The table's scale differs from the bands' by a constant, and on theirs that row is at 6.14 eV.

With the PAW file's arbitrary constant, the hole changes the energy by (-982.609) − (-965.967) = -16.642 eV, and the lowest empty level is at 2.038 eV. So on the scale with that constant, which isn't the photon's energy, the transitions begin at -14.604 eV. This site stands for K1.

### CsAuCl4, a competing phase

Within 0.02 Å its space group is C2/c, and its cell of 12 atoms has these vectors in Å, which fix x, y and z: a₁ = (0.0000, -6.1589, 0.0000); a₂ = (-6.6397, 3.0795, 0.2059); a₃ = (2.7301, 0.0000, -8.9447). Each atom's number in VASP's tables for this cell (a supercell has its own), its site and its fractional coordinates are:

(This output is printed above, under “NMR shieldings of Cs3K4Hg9Au2Cl27, polymorph F1”.)

(This table is printed above, under “NMR shieldings of Cs3K4Hg9Au2Cl27, polymorph F1”.)

Its holes are made in a supercell of 36 atoms, in which a hole's images lie at least 10.1 Å away. The electron leaves the cell, whose charge a uniform background cancels.

With this electronic permittivity, from r²SCAN for independent particles, the images' energy is 0.498 eV.

(This output is printed above, under “Core-level photoemission of Cs3K4Hg9Au2Cl27, polymorph F1”.)

A hole in Cl2's 1s shell, on a 3×3×2 mesh. The settings with the hole are below, and then the last cycles without it and with it.

```
ENCUT = 450
LREAL = Auto
NBANDS = 152
ISMEAR = 0
SIGMA = 0.03
METAGGA = R2SCAN
ICORELEVEL = 2
CLNT = 1
CLN = 1
CLL = 0
CLZ = 1
NELECT = 288.0

       N       E                     dE             d eps       ncg     rms          rms(c)
DAV:   6    -0.639873576638E+03   -0.40514E-04   -0.22785E-04  3177   0.509E-02    0.292E-02
DAV:   7    -0.639873590777E+03   -0.14139E-04   -0.21094E-05  1800   0.163E-02
   1 F= -.63987359E+03 E0= -.63987359E+03  d E =-.355500E-13
the core state eigenenergies are
   1-  1s  -2776.9759  2s   -254.9512  2p   -193.8459

       N       E                     dE             d eps       ncg     rms          rms(c)
DAV:  13    -0.614046725211E+03   -0.10713E-03   -0.22627E-04  2970   0.456E-02    0.380E-02
DAV:  14    -0.614046741672E+03   -0.16461E-04   -0.47129E-05  1800   0.252E-02
   1 F= -.61404674E+03 E0= -.61404674E+03  d E =-.878164E-21
```

The transitions use 780 bands on a 3×3×3 mesh, and are amplified 300000 times. These are VASP's rows round the strongest, with the energy in eV on its own scale and ε₂ along xx, yy and zz, cut of the off-diagonal columns, which aren't used:

```
   2751.490913052385      0.000308092559      0.002109488155      0.000883123674
   2751.513941351309      0.003308540967      0.022656748466      0.009483722082
   2751.536969650233      0.023374671583      0.160091153701      0.067001537137
   2751.559997949157      0.108689034633      0.744497841483      0.311542977611
   2751.583026248080      0.332775806233      2.279712322494      0.953837513514
   2751.606054547004      0.671208306000      4.598650779792      1.923842619898
   2751.629082845928      0.892353592877      6.114326057665      2.557642985100
   2751.652111144852      0.782431730864      5.361542475600      2.242557383229
   2751.675139443776      0.452753163277      3.102623650571      1.297653281672
   2751.698167742700      0.173011161729      1.185654509555      0.495883663512
   2751.721196041624      0.043690382430      0.299418063046      0.125230730920
   2751.744224340548      0.007296209020      0.050002177457      0.020914851670
   2751.767252639471      0.000806295336      0.005525563587      0.002311526447
```

In the strongest row the mean of xx, yy and zz is 3.19, so before any further broadening σ = 2751.6 eV × (3.19/300000) × 1087 Å³/(ħc = 1973.3 eV Å) = 1.61 Mb, as 1 Å² is 100 Mb. The table's scale differs from the bands' by a constant, and on theirs that row is at 0.41 eV.

With the PAW file's arbitrary constant, the hole changes the energy by (-614.047) − (-639.874) = 25.827 eV, and the lowest empty level is at 0.410 eV. So on the scale with that constant, which isn't the photon's energy, the transitions begin at 26.237 eV. This site stands for Cl1, Cl2.

A hole in Cs1's 1s shell, on a 3×3×2 mesh. The settings with the hole are below, and then the last cycles without it and with it.

```
ENCUT = 450
LREAL = Auto
NBANDS = 152
ISMEAR = 0
SIGMA = 0.03
METAGGA = R2SCAN
ICORELEVEL = 2
CLNT = 2
CLN = 1
CLL = 0
CLZ = 1
NELECT = 288.0

       N       E                     dE             d eps       ncg     rms          rms(c)
DAV:   5    -0.641568268860E+03   -0.54213E-04   -0.18227E-03  3321   0.144E-01    0.121E-01
DAV:   6    -0.641568300734E+03   -0.31873E-04   -0.30182E-04  3240   0.626E-02
   1 F= -.64156830E+03 E0= -.64156830E+03  d E =-.967425E-13
the core state eigenenergies are
  25-  1s -35916.3544  2s  -5656.4376  2p  -5080.0742  3s  -1182.3091  3p   -995.6601
       3d   -722.0269  4s   -222.6710  4p   -162.3990  4d    -74.1006

       N       E                     dE             d eps       ncg     rms          rms(c)
DAV:   4    -0.619533114435E+02    0.10062E-06   -0.10088E-06  1800   0.480E-03    0.112E-02
DAV:   5    -0.619533115439E+02   -0.10037E-06   -0.63418E-07  1800   0.259E-03
   1 F= -.61953312E+02 E0= -.61953312E+02  d E =-.151560E-23
```

The transitions use 780 bands on a 3×3×3 mesh, and are amplified 5e+07 times. These are VASP's rows round the strongest, with the energy in eV on its own scale and ε₂ along xx, yy and zz, cut of the off-diagonal columns, which aren't used:

```
  35800.359347462618      0.378974415140      0.471902551495      0.454827586557
  35800.384137186025      0.314838101885      0.624596488022      0.472600409908
  35800.408926909426      0.283963153780      0.660068706497      0.430880376349
  35800.433716632826      0.271939319774      0.586455283092      0.402823489365
  35800.458506356226      0.281635441568      0.568347842179      0.454138071118
  35800.483296079634      0.299890211796      0.641191054519      0.550152781449
  35800.508085803034      0.295281925322      0.656955613003      0.601516170959
  35800.532875526435      0.267543320423      0.532060555960      0.580840373166
  35800.557665249842      0.265109216241      0.378442620247      0.586677104238
  35800.582454973242      0.314283029148      0.316324589174      0.692945030642
  35800.607244696643      0.369318964081      0.318252357388      0.782197664469
  35800.632034420050      0.372141191472      0.326090047184      0.714439623112
  35800.656824143451      0.330364344935      0.349819110213      0.551875470433
```

In the strongest row the mean of xx, yy and zz is 0.518, so before any further broadening σ = 35800.5 eV × (0.518/5e+07) × 1087 Å³/(ħc = 1973.3 eV Å) = 0.0204 Mb, as 1 Å² is 100 Mb. The table's scale differs from the bands' by a constant, and on theirs that row is at 9.90 eV.

With the PAW file's arbitrary constant, the hole changes the energy by (-61.953) − (-641.568) = 579.615 eV, and the lowest empty level is at 1.782 eV. So on the scale with that constant, which isn't the photon's energy, the transitions begin at 581.397 eV. This site stands for Cs1.

### KAuCl4, a competing phase

Within 0.02 Å its space group is P21/c, and its cell of 24 atoms has these vectors in Å, which fix x, y and z: a₁ = (0.0000, -6.2962, 0.0000); a₂ = (-8.5269, 0.0000, 0.0130); a₃ = (1.2828, 0.0000, -12.0004). Each atom's number in VASP's tables for this cell (a supercell has its own), its site and its fractional coordinates are:

(This output is printed above, under “NMR shieldings of Cs3K4Hg9Au2Cl27, polymorph F1”.)

(This table is printed above, under “NMR shieldings of Cs3K4Hg9Au2Cl27, polymorph F1”.)

Its holes are made in a supercell of 48 atoms, in which a hole's images lie at least 10.6 Å away. The electron leaves the cell, whose charge a uniform background cancels.

With this electronic permittivity, from r²SCAN for independent particles, the images' energy is 0.450 eV.

(This output is printed above, under “Core-level photoemission of Cs3K4Hg9Au2Cl27, polymorph F1”.)

A hole in Cl2's 1s shell, on a 3×2×2 mesh. The settings with the hole are below, and then the last cycles without it and with it.

```
ENCUT = 450
LREAL = Auto
NBANDS = 192
ISMEAR = 0
SIGMA = 0.03
METAGGA = R2SCAN
ICORELEVEL = 2
CLNT = 1
CLN = 1
CLL = 0
CLZ = 1
NELECT = 368.0

       N       E                     dE             d eps       ncg     rms          rms(c)
DAV:   6    -0.698836771153E+03   -0.98917E-04   -0.23627E-04  2660   0.428E-02    0.421E-02
DAV:   7    -0.698836809300E+03   -0.38148E-04   -0.26366E-05  1680   0.150E-02
   1 F= -.69883681E+03 E0= -.69883681E+03  d E =-.640563E-15
the core state eigenenergies are
   1-  1s  -2777.2339  2s   -255.2312  2p   -194.1239

       N       E                     dE             d eps       ncg     rms          rms(c)
DAV:  14    -0.672629852412E+03   -0.60684E-04   -0.21143E-04  2740   0.375E-02    0.418E-02
DAV:  15    -0.672629860077E+03   -0.76650E-05   -0.43959E-05  1770   0.243E-02
   1 F= -.67262986E+03 E0= -.67262986E+03  d E =-.286932E-19
```

The transitions use 960 bands on a 3×3×2 mesh, and are amplified 300000 times. These are VASP's rows round the strongest, with the energy in eV on its own scale and ε₂ along xx, yy and zz, cut of the off-diagonal columns, which aren't used:

```
   2751.058394186585      0.000006876042      0.000294307952      0.001196150077
   2751.081451872788      0.000081231094      0.003447801369      0.014021303318
   2751.104509558990      0.000633127172      0.026657314132      0.108469939916
   2751.127567245193      0.003254228136      0.135978938458      0.553594943748
   2751.150624931395      0.011024482937      0.457408232899      1.863072691794
   2751.173682617598      0.024601516484      1.014079318289      4.132181999197
   2751.196740303800      0.036139988606      1.480849573391      6.036372119185
   2751.219797990003      0.034927393301      1.423465144363      5.804244789118
   2751.242855676205      0.022194003193      0.900134233555      3.671279132626
   2751.265913362408      0.009267276246      0.374223336417      1.526621247179
   2751.288971048610      0.002541510642      0.102228870060      0.417104926845
   2751.312028734813      0.000457566615      0.018340564524      0.074840879387
   2751.335086421015      0.000054058239      0.002159976114      0.008814846410
```

In the strongest row the mean of xx, yy and zz is 2.52, so before any further broadening σ = 2751.2 eV × (2.52/300000) × 1288 Å³/(ħc = 1973.3 eV Å) = 1.51 Mb, as 1 Å² is 100 Mb. The table's scale differs from the bands' by a constant, and on theirs that row is at -0.02 eV.

With the PAW file's arbitrary constant, the hole changes the energy by (-672.630) − (-698.837) = 26.207 eV, and the lowest empty level is at -0.021 eV. So on the scale with that constant, which isn't the photon's energy, the transitions begin at 26.186 eV. This site stands for Cl1, Cl2.

A hole in Cl3's 1s shell, on a 3×2×2 mesh. The settings with the hole are below, and then the last cycles without it and with it.

```
ENCUT = 450
LREAL = Auto
NBANDS = 192
ISMEAR = 0
SIGMA = 0.03
METAGGA = R2SCAN
ICORELEVEL = 2
CLNT = 1
CLN = 1
CLL = 0
CLZ = 1
NELECT = 368.0

       N       E                     dE             d eps       ncg     rms          rms(c)
DAV:   6    -0.698836595307E+03   -0.99238E-04   -0.23662E-04  2720   0.428E-02    0.418E-02
DAV:   7    -0.698836633167E+03   -0.37860E-04   -0.25929E-05  1680   0.148E-02
   1 F= -.69883663E+03 E0= -.69883663E+03  d E =-.602800E-15
the core state eigenenergies are
   1-  1s  -2777.5295  2s   -255.5218  2p   -194.4150

       N       E                     dE             d eps       ncg     rms          rms(c)
DAV:  14    -0.672407665893E+03    0.38930E-04   -0.67607E-04  3280   0.970E-02    0.441E-02
DAV:  15    -0.672407660640E+03    0.52534E-05   -0.23065E-04  2880   0.397E-02
   1 F= -.67240766E+03 E0= -.67240766E+03  d E =-.125264E-14
```

The transitions use 960 bands on a 3×3×2 mesh, and are amplified 300000 times. These are VASP's rows round the strongest, with the energy in eV on its own scale and ε₂ along xx, yy and zz, cut of the off-diagonal columns, which aren't used:

```
   2750.963047193826      0.000590926415      0.001345769426      0.000137548379
   2750.986112357959      0.006490639129      0.014760982026      0.001514420629
   2751.009177522092      0.047289438946      0.107386727379      0.011058011143
   2751.032242686224      0.228428202311      0.517941383462      0.053523670481
   2751.055307850358      0.731045397802      1.655091803049      0.171621287214
   2751.078373014490      1.548775824552      3.501304396742      0.364262080666
   2751.101438178624      2.170150671949      4.899172472093      0.511331837973
   2751.124503342756      2.009308593143      4.530090888378      0.474302509143
   2751.147568506889      1.228193574343      2.765637269293      0.290466434337
   2751.170633671022      0.495200846843      1.113834545498      0.117345830126
   2751.193698835155      0.131598861637      0.295695752876      0.031249307865
   2751.216763999288      0.023034308730      0.051708620010      0.005481686628
   2751.239829163421      0.002653878059      0.005952536984      0.000633023345
```

In the strongest row the mean of xx, yy and zz is 2.53, so before any further broadening σ = 2751.1 eV × (2.53/300000) × 1288 Å³/(ħc = 1973.3 eV Å) = 1.51 Mb, as 1 Å² is 100 Mb. The table's scale differs from the bands' by a constant, and on theirs that row is at -0.12 eV.

With the PAW file's arbitrary constant, the hole changes the energy by (-672.408) − (-698.837) = 26.429 eV, and the lowest empty level is at -0.123 eV. So on the scale with that constant, which isn't the photon's energy, the transitions begin at 26.306 eV. This site stands for Cl3.

A hole in Cl4's 1s shell, on a 3×2×2 mesh. The settings with the hole are below, and then the last cycles without it and with it.

```
ENCUT = 450
LREAL = Auto
NBANDS = 192
ISMEAR = 0
SIGMA = 0.03
METAGGA = R2SCAN
ICORELEVEL = 2
CLNT = 1
CLN = 1
CLL = 0
CLZ = 1
NELECT = 368.0

       N       E                     dE             d eps       ncg     rms          rms(c)
DAV:   6    -0.698836965460E+03   -0.98906E-04   -0.23397E-04  2730   0.426E-02    0.422E-02
DAV:   7    -0.698837003451E+03   -0.37991E-04   -0.25877E-05  1680   0.147E-02
   1 F= -.69883700E+03 E0= -.69883700E+03  d E =-.613004E-15
the core state eigenenergies are
   1-  1s  -2777.5995  2s   -255.5905  2p   -194.4838

       N       E                     dE             d eps       ncg     rms          rms(c)
DAV:  13    -0.672301523664E+03   -0.28823E-03   -0.80289E-04  3200   0.759E-02    0.522E-02
DAV:  14    -0.672301549599E+03   -0.25936E-04   -0.10499E-04  2150   0.332E-02
   1 F= -.67230155E+03 E0= -.67230155E+03  d E =-.434868E-19
```

The transitions use 960 bands on a 3×3×2 mesh, and are amplified 300000 times. These are VASP's rows round the strongest, with the energy in eV on its own scale and ε₂ along xx, yy and zz, cut of the off-diagonal columns, which aren't used:

```
   2750.967688523506      0.000151024515      0.000049031507      0.002018793010
   2750.990761821777      0.001668726575      0.000541128095      0.022315336404
   2751.013835120048      0.012139751472      0.003932543506      0.162403799249
   2751.036908418318      0.058132341211      0.018814311230      0.777977271890
   2751.059981716589      0.183204002384      0.059246843071      2.452685983083
   2751.083055014860      0.379944965945      0.122788590746      5.088403611799
   2751.106128313131      0.518525719220      0.167477322777      6.946752708967
   2751.129201611402      0.465708810859      0.150343219580      6.241289074846
   2751.152274909673      0.275306458163      0.088838034064      3.690820097141
   2751.175348207944      0.107143741881      0.034561014761      1.436874234337
   2751.198421506215      0.027458477407      0.008854259620      0.368360424289
   2751.221494804486      0.004635183529      0.001494216098      0.062202390612
   2751.244568102757      0.000515537165      0.000166145227      0.006920579668
```

In the strongest row the mean of xx, yy and zz is 2.54, so before any further broadening σ = 2751.1 eV × (2.54/300000) × 1288 Å³/(ħc = 1973.3 eV Å) = 1.52 Mb, as 1 Å² is 100 Mb. The table's scale differs from the bands' by a constant, and on theirs that row is at -0.11 eV.

With the PAW file's arbitrary constant, the hole changes the energy by (-672.302) − (-698.837) = 26.535 eV, and the lowest empty level is at -0.117 eV. So on the scale with that constant, which isn't the photon's energy, the transitions begin at 26.418 eV. This site stands for Cl4.

A hole in K1's 1s shell, on a 3×2×2 mesh. The settings with the hole are below, and then the last cycles without it and with it.

```
ENCUT = 450
LREAL = Auto
NBANDS = 193
ISMEAR = 0
SIGMA = 0.03
NELECT = 370.0
METAGGA = R2SCAN
ICORELEVEL = 2
CLNT = 2
CLN = 1
CLL = 0
CLZ = 1

       N       E                     dE             d eps       ncg     rms          rms(c)
DAV:   6    -0.701351689071E+03    0.31194E-04   -0.89626E-04  4290   0.958E-02    0.799E-02
DAV:   7    -0.701351680397E+03    0.86747E-05   -0.99902E-05  2075   0.460E-02
   1 F= -.70135168E+03 E0= -.70135168E+03  d E =-.529959E-15
the core state eigenenergies are
  33-  1s  -3553.3116  2s   -357.8167  2p   -284.7706

       N       E                     dE             d eps       ncg     rms          rms(c)
DAV:  16    -0.718544922264E+03    0.18453E-04   -0.55496E-04  3600   0.731E-02    0.966E-02
DAV:  17    -0.718544906122E+03    0.16142E-04   -0.84638E-05  2010   0.325E-02
   1 F= -.71854491E+03 E0= -.71854491E+03  d E =-.175364E-31
```

The transitions use 960 bands on a 3×3×2 mesh, and are amplified 500000 times. These are VASP's rows round the strongest, with the energy in eV on its own scale and ε₂ along xx, yy and zz, cut of the off-diagonal columns, which aren't used:

```
   3531.608098342010      0.148068239095      0.244104707730      0.216300052883
   3531.632855332385      0.280530688720      0.534150552150      0.326562782321
   3531.657612322760      0.425215064142      0.807108736769      0.408677240680
   3531.682369313134      0.568118092888      0.929566365182      0.521203019819
   3531.707126303509      0.736336726719      1.031153542632      0.701846779357
   3531.731883293884      0.923157329051      1.206878927009      0.886105573207
   3531.756640284259      1.022956991243      1.209625578607      0.973215309517
   3531.781397274634      0.956709430475      0.936973286584      0.920413642069
   3531.806154265008      0.743758302524      0.689149445273      0.766902708828
   3531.830911255383      0.496129285851      0.705451126687      0.615809086825
   3531.855668245758      0.411064131950      0.900008124451      0.541340722142
   3531.880425236133      0.557113229144      1.032767922144      0.541311381083
   3531.905182226508      0.752183679744      1.012152914222      0.597620304056
```

In the strongest row the mean of xx, yy and zz is 1.07, so before any further broadening σ = 3531.8 eV × (1.07/500000) × 1288 Å³/(ħc = 1973.3 eV Å) = 0.493 Mb, as 1 Å² is 100 Mb. The table's scale differs from the bands' by a constant, and on theirs that row is at 7.55 eV.

With the PAW file's arbitrary constant, the hole changes the energy by (-718.545) − (-701.352) = -17.193 eV, and the lowest empty level is at 1.046 eV. So on the scale with that constant, which isn't the photon's energy, the transitions begin at -16.148 eV. This site stands for K1.

### Au, a competing phase

Within 0.02 Å its space group is Fm-3m, and its cell of 1 atom has these vectors in Å, which fix x, y and z: a₁ = (0.0000, 2.0514, 2.0514); a₂ = (2.0514, 0.0000, 2.0514); a₃ = (2.0514, 2.0514, 0.0000). Each atom's number in VASP's tables for this cell (a supercell has its own), its site and its fractional coordinates are:

```
  1 Au1   0.00000 0.00000 0.00000
```

| Site | Atoms in the cell | Neighbours (within 1.2 times either atom's nearest, as they are or scaled by covalent radii, with no atom but hydrogen between; a cation among anions lists only those) |
| --- | --- | --- |
| Au1 | 1 | 12 Au at 2.90 Å |

Its holes are made in a supercell of 27 atoms, in which a hole's images lie at least 8.7 Å away. It has no gap, so the electron stays in the cell, at the Fermi level.

### The spectra

Each is the mean over directions and sites, broadened by a Gaussian of 0.7 eV and a Lorentzian of 0.4 eV. Energies are counted from where the reference's curve first reaches half its greatest height. Two crystals' maxima need not be the same features. So the reference's whole curve is moved, in steps of 0.01 eV up to 4 either way, and scaled, until it fits the other best by least squares, leaving out the last 4 eV. The misfit is the root mean square of what is left, as a share of the curve's own, and the shift is given only where that is under 15%. Transitions are kept up to 20 eV above the lowest empty level, or until bands run out, so an edge with weak low states ends soon after its main peak. A charged cell's images would raise a tightly bound final state by their energy and lower a free one by as much, so they aren't corrected for. The error bar is the largest of the difference between two crystals' image energies, the fit's own uncertainty, taken as half the range of shifts whose misfit is within a tenth of the best, and the spectra's step of 0.05 eV. Au's edge in Cs3K4Hg9Au2Cl27 wasn't calculated. Hg's edge in Cs3K4Hg9Au2Cl27 wasn't calculated. In F1-1 these sites' edges stand in for their element's other sites: Cl2, Cl3, Cl7, Cl8, Cl19, Cl20, Cl22 and Cl25 (of 27 sites); K1 and K2 (of 4 sites); Cs1 and Cs3 (of 3 sites). In F1-2 these sites' edges stand in for their element's other sites: Cl1, Cl2, Cl3, Cl12, Cl20, Cl22, Cl23 and Cl25 (of 27 sites); K2 and K4 (of 4 sites); Cs1 and Cs3 (of 3 sites).

#### Cl

The curves' zero, the half height of CsHg2Cl5's, lies at 27.33 eV on the scale with the file's constant. The cross-sections are in Mb per atom.

| Energy (eV) | Cs3K4Hg9Au2Cl27 (F1) | CsHg2Cl5 | KHgCl3 | CsAuCl4 | KAuCl4 |
| --- | --- | --- | --- | --- | --- |
| -4.15 | 0.000492 | 0.000489 | 0.000371 | 0.00105 | 0.000986 |
| -3.90 | 0.000561 | 0.000563 | 0.000418 | 0.00125 | 0.00117 |
| -3.65 | 0.000645 | 0.000645 | 0.000471 | 0.00151 | 0.00141 |
| -3.40 | 0.000743 | 0.00074 | 0.000533 | 0.00187 | 0.00174 |
| -3.15 | 0.000859 | 0.000849 | 0.000606 | 0.00238 | 0.00221 |
| -2.90 | 0.001 | 0.000981 | 0.000696 | 0.00314 | 0.0029 |
| -2.65 | 0.00118 | 0.00115 | 0.000808 | 0.00446 | 0.00406 |
| -2.40 | 0.00142 | 0.00136 | 0.00095 | 0.00669 | 0.00606 |
| -2.15 | 0.00173 | 0.00164 | 0.00114 | 0.0113 | 0.0101 |
| -1.90 | 0.00215 | 0.00203 | 0.00138 | 0.0225 | 0.0197 |
| -1.65 | 0.00273 | 0.00258 | 0.00173 | 0.0487 | 0.0421 |
| -1.40 | 0.0036 | 0.00338 | 0.00225 | 0.0912 | 0.0798 |
| -1.15 | 0.00498 | 0.00463 | 0.00304 | 0.123 | 0.112 |
| -0.90 | 0.00752 | 0.00687 | 0.0043 | 0.111 | 0.109 |
| -0.65 | 0.013 | 0.0115 | 0.00664 | 0.0689 | 0.074 |
| -0.40 | 0.0263 | 0.0223 | 0.0118 | 0.0338 | 0.0391 |
| -0.15 | 0.0533 | 0.0444 | 0.0242 | 0.0171 | 0.0205 |
| +0.10 | 0.0897 | 0.0774 | 0.0498 | 0.0112 | 0.0137 |
| +0.35 | 0.112 | 0.107 | 0.0824 | 0.00893 | 0.0113 |
| +0.60 | 0.103 | 0.113 | 0.0975 | 0.00731 | 0.00961 |
| +0.85 | 0.0778 | 0.0939 | 0.0833 | 0.0058 | 0.0077 |
| +1.10 | 0.0539 | 0.0662 | 0.0585 | 0.00483 | 0.00599 |
| +1.35 | 0.0384 | 0.0453 | 0.0394 | 0.00455 | 0.00503 |
| +1.60 | 0.0308 | 0.0352 | 0.0264 | 0.0048 | 0.00491 |
| +1.85 | 0.0278 | 0.0314 | 0.0178 | 0.00564 | 0.0056 |
| +2.10 | 0.0268 | 0.0283 | 0.0126 | 0.00752 | 0.00744 |
| +2.35 | 0.0262 | 0.0242 | 0.00958 | 0.012 | 0.0119 |
| +2.60 | 0.0259 | 0.02 | 0.00798 | 0.0226 | 0.0226 |
| +2.85 | 0.0268 | 0.0175 | 0.00759 | 0.042 | 0.0427 |
| +3.10 | 0.03 | 0.0181 | 0.00838 | 0.062 | 0.0658 |
| +3.35 | 0.0355 | 0.0231 | 0.0107 | 0.067 | 0.0746 |
| +3.60 | 0.0418 | 0.0328 | 0.0156 | 0.059 | 0.0637 |
| +3.85 | 0.0471 | 0.0459 | 0.0255 | 0.0554 | 0.0492 |
| +4.10 | 0.0509 | 0.0585 | 0.0429 | 0.0601 | 0.0456 |
| +4.35 | 0.0539 | 0.0666 | 0.0666 | 0.0647 | 0.0504 |
| +4.60 | 0.0568 | 0.0705 | 0.0896 | 0.0658 | 0.0533 |
| +4.85 | 0.061 | 0.0732 | 0.106 | 0.0654 | 0.0495 |
| +5.10 | 0.0673 | 0.0781 | 0.117 | 0.0657 | 0.0422 |
| +5.35 | 0.0756 | 0.0879 | 0.125 | 0.0686 | 0.0365 |
| +5.60 | 0.085 | 0.102 | 0.13 | 0.0759 | 0.0355 |
| +5.85 | 0.0946 | 0.114 | 0.135 | 0.0878 | 0.0409 |
| +6.10 | 0.104 | 0.12 | 0.141 | 0.102 | 0.0541 |
| +6.35 | 0.112 | 0.119 | 0.15 | 0.114 | 0.0732 |
| +6.60 | 0.117 | 0.115 | 0.158 | 0.116 | 0.0923 |
| +6.85 | 0.119 | 0.111 | 0.162 | 0.107 | 0.106 |
| +7.10 | 0.119 | 0.104 | 0.161 | 0.092 | 0.116 |
| +7.35 | 0.117 | 0.095 | 0.154 | 0.0784 | 0.123 |
| +7.60 | 0.115 | 0.0883 | 0.143 | 0.0711 | 0.13 |
| +7.85 | 0.111 | 0.0853 | 0.132 | 0.0719 | 0.137 |
| +8.10 | 0.107 | 0.0855 | 0.122 | 0.0792 | 0.142 |
| +8.35 | 0.103 | 0.087 | 0.11 | 0.09 | 0.143 |
| +8.60 | 0.0992 | 0.0886 | 0.0989 | 0.101 | 0.139 |
| +8.85 | 0.0966 | 0.0901 | 0.0885 | 0.108 | 0.133 |
| +9.10 | 0.0952 | 0.0914 | 0.0799 | 0.111 | 0.13 |
| +9.35 | 0.0943 | 0.0917 | 0.073 | 0.11 | 0.129 |
| +9.60 | 0.0928 | 0.0902 | 0.0675 | 0.107 | 0.13 |
| +9.85 | 0.09 | 0.0867 | 0.0627 | 0.102 | 0.129 |
| +10.10 | 0.0867 | 0.0815 | 0.0581 | 0.0966 | 0.126 |
| +10.35 | 0.0836 | 0.0756 | 0.0541 | 0.0907 | 0.119 |
| +10.60 | 0.0808 | 0.07 | 0.0507 | 0.0837 | 0.111 |
| +10.85 | 0.0782 | 0.0648 | 0.048 | 0.0762 | 0.102 |
| +11.10 | 0.0752 | 0.06 | 0.0463 | 0.0704 | 0.0944 |
| +11.35 | 0.0723 | 0.0566 | 0.046 | 0.0675 | 0.0876 |
| +11.60 | 0.0699 | 0.055 | 0.047 | 0.0664 | 0.0819 |
| +11.85 | 0.0681 | 0.0551 | 0.0489 | 0.0654 | 0.0776 |
| +12.10 | 0.0666 | 0.0567 | 0.0507 | 0.0644 | 0.0748 |
| +12.35 | 0.0657 | 0.0595 | 0.0516 | 0.0648 | 0.0725 |
| +12.60 | 0.0652 | 0.0633 | 0.0514 | 0.0676 | 0.0693 |
| +12.85 | 0.0655 | 0.0674 | 0.051 | 0.0721 | 0.0655 |
| +13.10 | 0.0664 | 0.071 | 0.0509 | 0.0771 | 0.0625 |
| +13.35 | 0.0674 | 0.0738 | 0.0508 | 0.0817 | 0.061 |
| +13.60 | 0.0683 | 0.0761 | 0.0507 | 0.0856 | 0.0603 |
| +13.85 | 0.0693 | 0.0781 | 0.0507 | 0.0891 | 0.0597 |
| +14.10 | 0.0706 | 0.0801 | 0.0512 | 0.0918 | 0.059 |
| +14.35 | 0.0724 | 0.082 | 0.0526 | 0.0926 | 0.0581 |
| +14.60 | 0.0744 | 0.0843 | 0.0549 | 0.0916 | 0.0574 |
| +14.85 | 0.0768 | 0.0873 | 0.0578 | 0.0903 | 0.0573 |
| +15.10 | 0.08 | 0.0907 | 0.061 | 0.0907 | 0.0582 |
| +15.35 | 0.0838 | 0.0945 | 0.065 | 0.0928 | 0.0596 |
| +15.60 | 0.0879 | 0.0983 | 0.0697 | 0.0948 | 0.0608 |
| +15.85 | 0.092 | 0.102 | 0.0755 | 0.096 | 0.0623 |
| +16.10 | 0.0958 | 0.104 | 0.0826 | 0.0971 | 0.0651 |
| +16.35 | 0.0993 | 0.105 | 0.0906 | 0.0984 | 0.069 |
| +16.60 | 0.102 | 0.106 | 0.0987 | 0.0998 | 0.0725 |
| +16.85 | 0.105 | 0.106 | 0.107 | 0.102 | 0.0744 |
| +17.10 | 0.108 | 0.106 | 0.115 | 0.105 | 0.0751 |
| +17.35 | 0.11 | 0.107 | 0.123 | 0.107 | 0.0761 |
| +17.60 | 0.113 | 0.107 | 0.13 | 0.106 | 0.0784 |
| +17.85 | 0.114 | 0.108 | 0.134 |  |  |
| +18.10 | 0.113 | 0.11 | 0.136 |  |  |
| +18.35 | 0.112 | 0.111 | 0.137 |  |  |
| +18.60 | 0.109 | 0.113 | 0.138 |  |  |
| +18.85 | 0.106 | 0.113 | 0.136 |  |  |
| +19.10 |  |  | 0.132 |  |  |

#### K

The curves' zero, the half height of KHgCl3's, lies at -10.82 eV on the scale with the file's constant. The cross-sections are in Mb per atom.

| Energy (eV) | Cs3K4Hg9Au2Cl27 (F1) | KHgCl3 | KAuCl4 |
| --- | --- | --- | --- |
| -8.35 | 0 | 0 | 0 |
| -8.10 | 0 | 0 | 0 |
| -7.85 | 0 | 0 | 0 |
| -7.60 | 0 | 0 | 0 |
| -7.35 | 0 | 0 | 0 |
| -7.10 | 0 | 0 | 0 |
| -6.85 | 0 | 0 | 0 |
| -6.60 | 0 | 0 | 0 |
| -6.35 | 0 | 0 | 0 |
| -6.10 | 0 | 0 | 0 |
| -5.85 | 0.000155 | 0 | 0 |
| -5.60 | 0.000198 | 0.000183 | 0.000263 |
| -5.35 | 0.000277 | 0.000288 | 0.000458 |
| -5.10 | 0.000387 | 0.000381 | 0.000657 |
| -4.85 | 0.000532 | 0.000481 | 0.000805 |
| -4.60 | 0.00073 | 0.000613 | 0.000908 |
| -4.35 | 0.00105 | 0.000807 | 0.000896 |
| -4.10 | 0.00164 | 0.00113 | 0.000884 |
| -3.85 | 0.00265 | 0.00175 | 0.00094 |
| -3.60 | 0.00404 | 0.00291 | 0.00105 |
| -3.35 | 0.00532 | 0.00459 | 0.00121 |
| -3.10 | 0.00613 | 0.00603 | 0.00143 |
| -2.85 | 0.0067 | 0.00624 | 0.00175 |
| -2.60 | 0.0075 | 0.00539 | 0.00227 |
| -2.35 | 0.00839 | 0.00467 | 0.00313 |
| -2.10 | 0.00886 | 0.00477 | 0.00434 |
| -1.85 | 0.00895 | 0.00538 | 0.00557 |
| -1.60 | 0.00963 | 0.00601 | 0.00656 |
| -1.35 | 0.0117 | 0.0067 | 0.00764 |
| -1.10 | 0.0149 | 0.00816 | 0.00952 |
| -0.85 | 0.019 | 0.0115 | 0.0125 |
| -0.60 | 0.0245 | 0.019 | 0.0168 |
| -0.35 | 0.0317 | 0.0351 | 0.0237 |
| -0.10 | 0.0413 | 0.0627 | 0.0346 |
| +0.15 | 0.0558 | 0.094 | 0.048 |
| +0.40 | 0.0754 | 0.111 | 0.0611 |
| +0.65 | 0.095 | 0.106 | 0.0823 |
| +0.90 | 0.108 | 0.0946 | 0.122 |
| +1.15 | 0.112 | 0.0884 | 0.168 |
| +1.40 | 0.112 | 0.0881 | 0.188 |
| +1.65 | 0.111 | 0.0911 | 0.176 |
| +1.90 | 0.112 | 0.0991 | 0.148 |
| +2.15 | 0.117 | 0.114 | 0.121 |
| +2.40 | 0.123 | 0.132 | 0.102 |
| +2.65 | 0.126 | 0.144 | 0.0944 |
| +2.90 | 0.125 | 0.141 | 0.0941 |
| +3.15 | 0.118 | 0.128 | 0.0961 |
| +3.40 | 0.109 | 0.112 | 0.0957 |
| +3.65 | 0.1 | 0.0982 | 0.0922 |
| +3.90 | 0.0926 | 0.0883 | 0.0878 |
| +4.15 | 0.0853 | 0.0803 | 0.0831 |
| +4.40 | 0.0785 | 0.0734 | 0.0773 |
| +4.65 | 0.0722 | 0.0677 | 0.0704 |
| +4.90 | 0.0668 | 0.0629 | 0.0637 |
| +5.15 | 0.0622 | 0.0578 | 0.0581 |
| +5.40 | 0.0577 | 0.0523 | 0.0534 |
| +5.65 | 0.0528 | 0.0478 | 0.0494 |
| +5.90 | 0.048 | 0.0451 | 0.046 |
| +6.15 | 0.0444 | 0.0432 | 0.0432 |
| +6.40 | 0.0423 | 0.0411 | 0.0405 |
| +6.65 | 0.0413 | 0.0388 | 0.0377 |
| +6.90 | 0.0409 | 0.0374 | 0.0352 |
| +7.15 | 0.0408 | 0.0377 | 0.0334 |
| +7.40 | 0.0408 | 0.039 | 0.0325 |
| +7.65 | 0.0405 | 0.0406 | 0.0328 |
| +7.90 | 0.04 | 0.042 | 0.0345 |
| +8.15 | 0.0395 | 0.0425 | 0.0371 |
| +8.40 | 0.0395 | 0.0422 | 0.0391 |
| +8.65 | 0.0403 | 0.0416 | 0.0396 |
| +8.90 | 0.0417 | 0.0414 | 0.0392 |
| +9.15 | 0.0436 | 0.0418 | 0.0389 |
| +9.40 | 0.0454 | 0.043 | 0.0392 |
| +9.65 | 0.0468 | 0.0446 | 0.0397 |
| +9.90 | 0.048 | 0.0454 | 0.0402 |
| +10.15 | 0.0491 | 0.0461 | 0.0416 |
| +10.40 | 0.0502 | 0.0473 | 0.0441 |
| +10.65 | 0.0514 | 0.0479 | 0.0474 |
| +10.90 | 0.0529 | 0.0475 | 0.0509 |
| +11.15 | 0.0547 | 0.0475 | 0.054 |
| +11.40 | 0.0569 | 0.0496 | 0.0562 |
| +11.65 | 0.0596 | 0.0541 | 0.0578 |
| +11.90 | 0.0624 | 0.0604 | 0.0597 |
| +12.15 | 0.0646 | 0.0663 | 0.0629 |
| +12.40 | 0.066 | 0.0697 | 0.0674 |
| +12.65 | 0.0667 | 0.0709 | 0.0727 |
| +12.90 | 0.0669 | 0.072 | 0.0778 |
| +13.15 | 0.0665 | 0.0737 | 0.0818 |
| +13.40 | 0.0659 | 0.0754 | 0.0839 |
| +13.65 | 0.0657 | 0.0758 |  |
| +13.90 | 0.0658 | 0.074 |  |
| +14.15 | 0.066 | 0.0707 |  |
| +14.40 | 0.0661 | 0.0673 |  |
| +14.65 | 0.0664 | 0.0651 |  |
| +14.90 | 0.0665 | 0.0636 |  |

#### Cs

The curves' zero, the half height of CsHg2Cl5's, lies at 587.44 eV on the scale with the file's constant. The cross-sections are in Mb per atom.

| Energy (eV) | Cs3K4Hg9Au2Cl27 (F1) | CsHg2Cl5 | CsAuCl4 |
| --- | --- | --- | --- |
| -9.05 | 0 | 0 | 0 |
| -8.80 | 0 | 0 | 0 |
| -8.55 | 0 | 0 | 0 |
| -8.30 | 0 | 0 | 0 |
| -8.05 | 0 | 0 | 0 |
| -7.80 | 0 | 0 | 0 |
| -7.55 | 0 | 0 | 0 |
| -7.30 | 0 | 0 | 0 |
| -7.05 | 0 | 0 | 0 |
| -6.80 | 0 | 0 | 0 |
| -6.55 | 0.0000134 | 0 | 0.0000232 |
| -6.30 | 0.0000189 | 0 | 0.0000436 |
| -6.05 | 0.0000275 | 0.000019 | 0.0000665 |
| -5.80 | 0.0000402 | 0.0000276 | 0.0000744 |
| -5.55 | 0.0000611 | 0.0000425 | 0.0000639 |
| -5.30 | 0.0000981 | 0.0000686 | 0.0000514 |
| -5.05 | 0.000155 | 0.000114 | 0.000048 |
| -4.80 | 0.000224 | 0.000179 | 0.0000527 |
| -4.55 | 0.000288 | 0.00026 | 0.0000627 |
| -4.30 | 0.000336 | 0.000342 | 0.0000771 |
| -4.05 | 0.000373 | 0.000399 | 0.0000947 |
| -3.80 | 0.000414 | 0.000407 | 0.000117 |
| -3.55 | 0.000465 | 0.000371 | 0.000145 |
| -3.30 | 0.000524 | 0.000327 | 0.000186 |
| -3.05 | 0.000596 | 0.000317 | 0.00025 |
| -2.80 | 0.000673 | 0.00037 | 0.000352 |
| -2.55 | 0.00074 | 0.000477 | 0.000493 |
| -2.30 | 0.000818 | 0.000598 | 0.000659 |
| -2.05 | 0.000959 | 0.00072 | 0.000839 |
| -1.80 | 0.00119 | 0.000888 | 0.00103 |
| -1.55 | 0.00151 | 0.00114 | 0.00125 |
| -1.30 | 0.00193 | 0.00147 | 0.00156 |
| -1.05 | 0.00259 | 0.00191 | 0.00208 |
| -0.80 | 0.00366 | 0.00258 | 0.00291 |
| -0.55 | 0.0051 | 0.00364 | 0.0041 |
| -0.30 | 0.00657 | 0.00504 | 0.00565 |
| -0.05 | 0.00765 | 0.00656 | 0.00728 |
| +0.20 | 0.00827 | 0.00806 | 0.00857 |
| +0.45 | 0.00872 | 0.0094 | 0.00947 |
| +0.70 | 0.00929 | 0.0104 | 0.0102 |
| +0.95 | 0.0101 | 0.0111 | 0.0111 |
| +1.20 | 0.011 | 0.0117 | 0.0121 |
| +1.45 | 0.0119 | 0.0125 | 0.0132 |
| +1.70 | 0.0126 | 0.0132 | 0.0141 |
| +1.95 | 0.0132 | 0.0135 | 0.0144 |
| +2.20 | 0.0134 | 0.0134 | 0.0141 |
| +2.45 | 0.0132 | 0.0132 | 0.0132 |
| +2.70 | 0.0124 | 0.0129 | 0.0122 |
| +2.95 | 0.0112 | 0.012 | 0.0112 |
| +3.20 | 0.01 | 0.0107 | 0.0103 |
| +3.45 | 0.00916 | 0.00937 | 0.0093 |
| +3.70 | 0.0084 | 0.00837 | 0.00815 |
| +3.95 | 0.00759 | 0.00756 | 0.007 |
| +4.20 | 0.00678 | 0.00678 | 0.00599 |
| +4.45 | 0.00603 | 0.00595 | 0.0052 |
| +4.70 | 0.00534 | 0.0051 | 0.00463 |
| +4.95 | 0.00475 | 0.00433 | 0.00427 |
| +5.20 | 0.00432 | 0.00377 | 0.00408 |
| +5.45 | 0.00409 | 0.00349 | 0.00393 |
| +5.70 | 0.004 | 0.00346 | 0.00374 |
| +5.95 | 0.00395 | 0.00356 | 0.00348 |
| +6.20 | 0.00389 | 0.00365 | 0.00324 |
| +6.45 | 0.00383 | 0.00371 | 0.00313 |
| +6.70 | 0.00378 | 0.00382 | 0.00315 |
| +6.95 | 0.00374 | 0.00395 | 0.00321 |
| +7.20 | 0.00368 | 0.00404 | 0.00328 |
| +7.45 | 0.00364 | 0.00406 | 0.00335 |
| +7.70 | 0.00367 | 0.00399 | 0.00341 |
| +7.95 | 0.00379 | 0.0038 | 0.00352 |
| +8.20 | 0.00398 | 0.00363 | 0.00368 |
| +8.45 | 0.00419 | 0.00361 | 0.00391 |
| +8.70 | 0.0044 | 0.00372 | 0.00422 |
| +8.95 | 0.00456 | 0.00387 | 0.00464 |
| +9.20 | 0.00471 | 0.00408 | 0.00508 |
| +9.45 | 0.00491 | 0.00439 | 0.00541 |
| +9.70 | 0.0052 | 0.00473 | 0.00558 |
| +9.95 | 0.00555 | 0.00507 | 0.00561 |
| +10.20 | 0.00592 | 0.00542 | 0.00553 |
| +10.45 | 0.00629 | 0.00582 | 0.00546 |
| +10.70 | 0.00663 | 0.0062 | 0.00547 |
| +10.95 | 0.0069 | 0.00641 | 0.00566 |
| +11.20 | 0.00711 | 0.00642 | 0.00608 |
| +11.45 | 0.0073 | 0.00639 | 0.00662 |
| +11.70 | 0.00741 | 0.00652 | 0.00701 |
| +11.95 | 0.00743 | 0.00679 | 0.00716 |
| +12.20 | 0.00744 | 0.00704 | 0.00719 |
| +12.45 | 0.00752 | 0.0073 | 0.00727 |
| +12.70 | 0.00764 | 0.0077 | 0.00746 |
| +12.95 | 0.0077 | 0.00819 |  |
| +13.20 | 0.00766 | 0.00849 |  |
| +13.45 | 0.00751 | 0.00854 |  |
| +13.70 |  | 0.00842 |  |

| Element | Phase | Fitted shift (eV) | The fit's uncertainty (eV) | Difference of image energies (eV) |
| --- | --- | --- | --- | --- |
| Cl | Cs3K4Hg9Au2Cl27 (F1) | -0.01 | 0.14 | 0.17 |
| K | Cs3K4Hg9Au2Cl27 (F1) | +0.21 | 0.16 | 0.07 |
| Cs | Cs3K4Hg9Au2Cl27 (F1) | -0.08 | 0.10 | 0.17 |
| Cs | CsAuCl4 | -0.11 | 0.07 | 0.08 |

| Element | Phase | Reference | Up to five most prominent maxima, in eV (height in Mb) | Misfit to the reference (%) | Shift that aligns them (eV) |
| --- | --- | --- | --- | --- | --- |
| Cl | Cs3K4Hg9Au2Cl27 (F1) | CsHg2Cl5 | +0.4 (0.112), +6.9 (0.119), +17.9 (0.114) | 14.6 | -0.01 ± 0.17 |
| Cl | CsHg2Cl5 | CsHg2Cl5 | +0.5 (0.114), +6.1 (0.12), +9.3 (0.0918) | the reference |  |
| Cl | KHgCl3 | CsHg2Cl5 | +0.6 (0.0975), +6.9 (0.162), +18.6 (0.138) | 30.1 | shapes differ |
| Cl | CsAuCl4 | CsHg2Cl5 | -1.1 (0.125), +3.3 (0.0675), +6.5 (0.117), +9.1 (0.111) | 32.4 | shapes differ |
| Cl | KAuCl4 | CsHg2Cl5 | -1.0 (0.116), +3.3 (0.0746), +4.6 (0.0533), +8.2 (0.143) | 41.0 | shapes differ |
| K | Cs3K4Hg9Au2Cl27 (F1) | KHgCl3 | +2.7 (0.127) | 13.9 | +0.21 ± 0.16 |
| K | KHgCl3 | KHgCl3 | +0.4 (0.111), +2.7 (0.144), +13.6 (0.0758) | the reference |  |
| K | KAuCl4 | KHgCl3 | +1.4 (0.188) | 34.5 | shapes differ |
| Cs | Cs3K4Hg9Au2Cl27 (F1) | CsHg2Cl5 | +2.2 (0.0134) | 7.8 | -0.08 ± 0.17 |
| Cs | CsHg2Cl5 | CsHg2Cl5 | +2.0 (0.0135), +7.4 (0.00406) | the reference |  |
| Cs | CsAuCl4 | CsHg2Cl5 | +2.0 (0.0144) | 6.3 | -0.11 ± 0.08 |

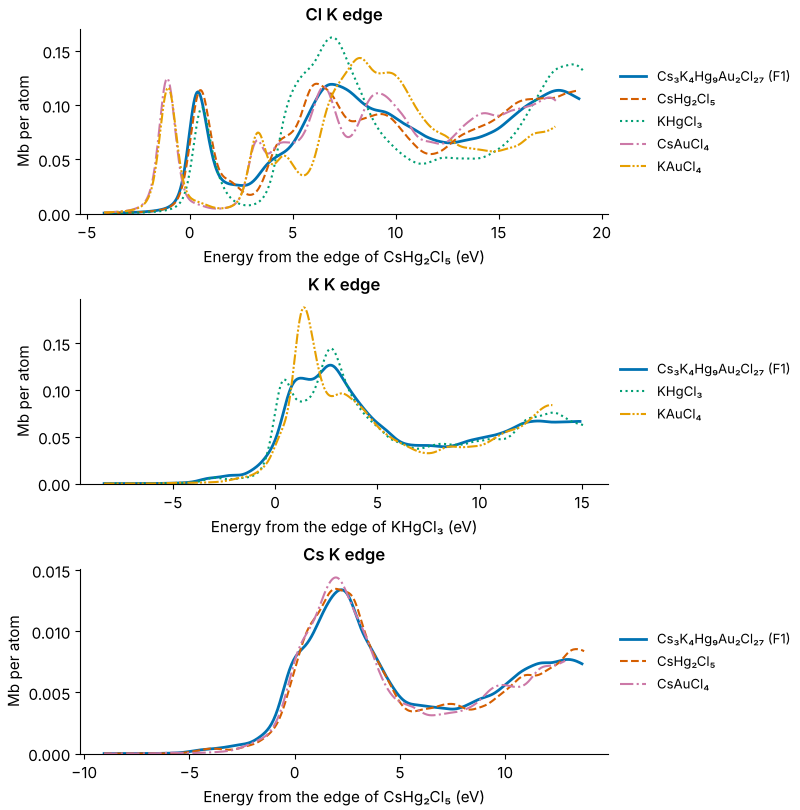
The K edges of a powder of Cs3K4Hg9Au2Cl27 (F1) and of its competing phases, with a whole core hole, in r²SCAN. Lines are broadened by a Gaussian of 0.7 eV and a Lorentzian of 0.4 eV. The hole's lifetime isn't included, and would blur a heavy element's edge much more.

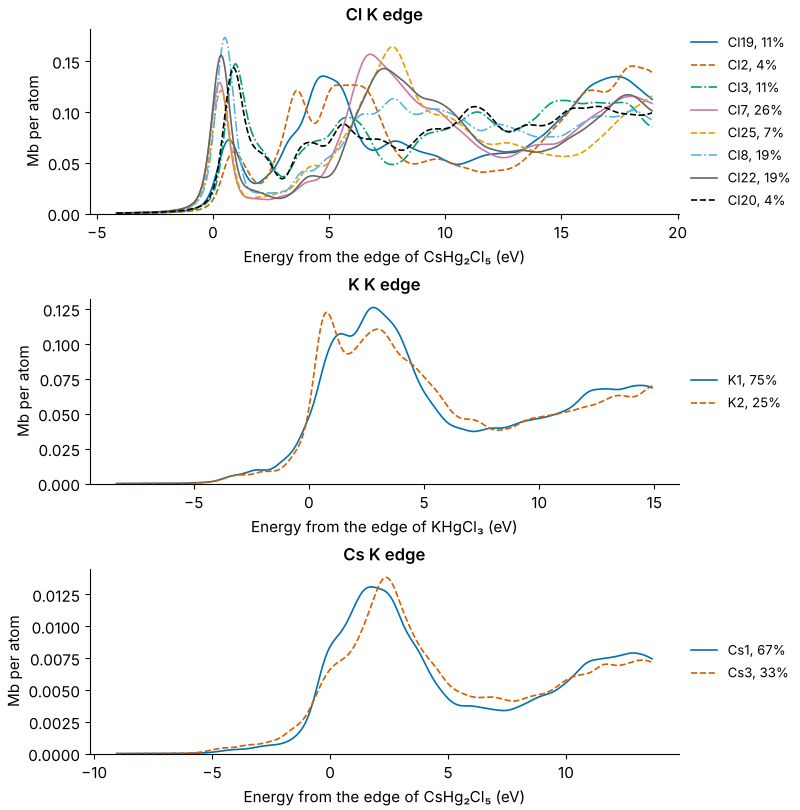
The K edges of single sites of Cs3K4Hg9Au2Cl27 (F1-1), each with the share of the element's atoms that it stands for.

### Wall times

Each is the whole time from the start to the converged result. Like runs can differ several times over from one machine to another.

```
VASP, r²SCAN, ground state, a hole in Cl2's 1s and its K edge, Cs3K4Hg9Au2Cl27 (F1-1), 90 atoms, 450 eV, 2×2×1 k-points, then 1860 bands on 2×2×2: 50.0 min on 60 virtual CPU cores (AMD EPYC)
VASP, r²SCAN, ground state, a hole in Cl3's 1s and its K edge, Cs3K4Hg9Au2Cl27 (F1-1), 90 atoms, 450 eV, 2×2×1 k-points, then 1860 bands on 2×2×2: 71.4 min on 60 virtual CPU cores (AMD EPYC)
VASP, r²SCAN, ground state, a hole in Cl7's 1s and its K edge, Cs3K4Hg9Au2Cl27 (F1-1), 90 atoms, 450 eV, 2×2×1 k-points, then 1860 bands on 2×2×2: 52.4 min on 60 virtual CPU cores (Intel(R) Xeon(R) Processor)
VASP, r²SCAN, ground state, a hole in Cl8's 1s and its K edge, Cs3K4Hg9Au2Cl27 (F1-1), 90 atoms, 450 eV, 2×2×1 k-points, then 1860 bands on 2×2×2: 64.8 min on 60 virtual CPU cores (Intel(R) Xeon(R) Processor)
VASP, r²SCAN, ground state, a hole in Cl19's 1s and its K edge, Cs3K4Hg9Au2Cl27 (F1-1), 90 atoms, 450 eV, 2×2×1 k-points, then 1860 bands on 2×2×2: 17.5 min on 60 virtual CPU cores (AMD EPYC)
VASP, r²SCAN, ground state, a hole in Cl20's 1s and its K edge, Cs3K4Hg9Au2Cl27 (F1-1), 90 atoms, 450 eV, 2×2×1 k-points, then 1860 bands on 2×2×2: 35.7 min on 60 virtual CPU cores (Intel(R) Xeon(R) Processor)
VASP, r²SCAN, ground state, a hole in Cl22's 1s and its K edge, Cs3K4Hg9Au2Cl27 (F1-1), 90 atoms, 450 eV, 2×2×1 k-points, then 1860 bands on 2×2×2: 38.7 min on 60 virtual CPU cores (Intel(R) Xeon(R) Processor)
VASP, r²SCAN, ground state, a hole in Cl25's 1s and its K edge, Cs3K4Hg9Au2Cl27 (F1-1), 90 atoms, 450 eV, 2×2×1 k-points, then 1860 bands on 2×2×2: 62.6 min on 60 virtual CPU cores (AMD EPYC)
VASP, r²SCAN, ground state, a hole in K1's 1s and its K edge, Cs3K4Hg9Au2Cl27 (F1-1), 90 atoms, 450 eV, 2×2×1 k-points, then 1860 bands on 2×2×2: 60.2 min on 60 virtual CPU cores (AMD EPYC)
VASP, r²SCAN, ground state, a hole in K2's 1s and its K edge, Cs3K4Hg9Au2Cl27 (F1-1), 90 atoms, 450 eV, 2×2×1 k-points, then 1860 bands on 2×2×2: 58.8 min on 60 virtual CPU cores (Intel(R) Xeon(R) Processor)
VASP, r²SCAN, ground state, a hole in Cs1's 1s and its K edge, Cs3K4Hg9Au2Cl27 (F1-1), 90 atoms, 450 eV, 2×2×1 k-points, then 1860 bands on 2×2×2: 37.4 min on 60 virtual CPU cores (Intel(R) Xeon(R) Processor)
VASP, r²SCAN, ground state, a hole in Cs3's 1s and its K edge, Cs3K4Hg9Au2Cl27 (F1-1), 90 atoms, 450 eV, 2×2×1 k-points, then 1860 bands on 2×2×2: 34.2 min on 60 virtual CPU cores (Intel(R) Xeon(R) Processor)
VASP, r²SCAN, ground state, a hole in Cl1's 1s and its K edge, Cs3K4Hg9Au2Cl27 (F1-2), 90 atoms, 450 eV, 2×2×1 k-points, then 1860 bands on 2×2×2: 58.0 min on 60 virtual CPU cores (Intel(R) Xeon(R) Processor)
VASP, r²SCAN, ground state, a hole in Cl2's 1s and its K edge, Cs3K4Hg9Au2Cl27 (F1-2), 90 atoms, 450 eV, 2×2×1 k-points, then 1860 bands on 2×2×2: 55.4 min on 60 virtual CPU cores (AMD EPYC)
VASP, r²SCAN, ground state, a hole in Cl3's 1s and its K edge, Cs3K4Hg9Au2Cl27 (F1-2), 90 atoms, 450 eV, 2×2×1 k-points, then 1860 bands on 2×2×2: 21.7 min on 60 virtual CPU cores (AMD EPYC)
VASP, r²SCAN, ground state, a hole in Cl12's 1s and its K edge, Cs3K4Hg9Au2Cl27 (F1-2), 90 atoms, 450 eV, 2×2×1 k-points, then 1860 bands on 2×2×2: 29.5 min on 60 virtual CPU cores (Intel(R) Xeon(R) Processor)
VASP, r²SCAN, ground state, a hole in Cl20's 1s and its K edge, Cs3K4Hg9Au2Cl27 (F1-2), 90 atoms, 450 eV, 2×2×1 k-points, then 1860 bands on 2×2×2: 34.0 min on 60 virtual CPU cores (Intel(R) Xeon(R) Processor)
VASP, r²SCAN, ground state, a hole in Cl22's 1s and its K edge, Cs3K4Hg9Au2Cl27 (F1-2), 90 atoms, 450 eV, 2×2×1 k-points, then 1860 bands on 2×2×2: 60.6 min on 60 virtual CPU cores (AMD EPYC)
VASP, r²SCAN, ground state, a hole in Cl23's 1s and its K edge, Cs3K4Hg9Au2Cl27 (F1-2), 90 atoms, 450 eV, 2×2×1 k-points, then 1860 bands on 2×2×2: 54.0 min on 60 virtual CPU cores (Intel(R) Xeon(R) Processor)
VASP, r²SCAN, ground state, a hole in Cl25's 1s and its K edge, Cs3K4Hg9Au2Cl27 (F1-2), 90 atoms, 450 eV, 2×2×1 k-points, then 1860 bands on 2×2×2: 21.1 min on 60 virtual CPU cores (Intel(R) Xeon(R) Processor)
VASP, r²SCAN, ground state, a hole in K2's 1s and its K edge, Cs3K4Hg9Au2Cl27 (F1-2), 90 atoms, 450 eV, 2×2×1 k-points, then 1860 bands on 2×2×2: 84.4 min on 60 virtual CPU cores (Intel(R) Xeon(R) Processor)
VASP, r²SCAN, ground state, a hole in K4's 1s and its K edge, Cs3K4Hg9Au2Cl27 (F1-2), 90 atoms, 450 eV, 2×2×1 k-points, then 1860 bands on 2×2×2: 26.1 min on 60 virtual CPU cores (Intel(R) Xeon(R) Processor)
VASP, r²SCAN, ground state, a hole in Cs1's 1s and its K edge, Cs3K4Hg9Au2Cl27 (F1-2), 90 atoms, 450 eV, 2×2×1 k-points, then 1860 bands on 2×2×2: 52.6 min on 60 virtual CPU cores (Intel(R) Xeon(R) Processor)
VASP, r²SCAN, ground state, a hole in Cs3's 1s and its K edge, Cs3K4Hg9Au2Cl27 (F1-2), 90 atoms, 450 eV, 2×2×1 k-points, then 1860 bands on 2×2×2: 63.3 min on 60 virtual CPU cores (Intel(R) Xeon(R) Processor)
VASP, r²SCAN, ground state, a hole in Cl1's 1s and its K edge, CsHg2Cl5, 32 atoms, 450 eV, 2×2×2 k-points, then 660 bands on 3×3×3: 3.9 min on 60 virtual CPU cores (Intel(R) Xeon(R) Processor)
VASP, r²SCAN, ground state, a hole in Cl2's 1s and its K edge, CsHg2Cl5, 32 atoms, 450 eV, 2×2×2 k-points, then 660 bands on 3×3×3: 4.5 min on 60 virtual CPU cores (Intel(R) Xeon(R) Processor)
VASP, r²SCAN, ground state, a hole in Cl3's 1s and its K edge, CsHg2Cl5, 32 atoms, 450 eV, 2×2×2 k-points, then 660 bands on 3×3×3: 3.3 min on 60 virtual CPU cores (Intel(R) Xeon(R) Processor)
VASP, r²SCAN, ground state, a hole in Cl5's 1s and its K edge, CsHg2Cl5, 32 atoms, 450 eV, 2×2×2 k-points, then 660 bands on 3×3×3: 3.8 min on 60 virtual CPU cores (Intel(R) Xeon(R) Processor)
VASP, r²SCAN, ground state, a hole in Cs1's 1s and its K edge, CsHg2Cl5, 32 atoms, 450 eV, 2×2×2 k-points, then 660 bands on 3×3×3: 8.0 min on 60 virtual CPU cores (AMD EPYC)
VASP, r²SCAN, ground state, a hole in Cl1's 1s and its K edge, KHgCl3, 60 atoms, 450 eV, 2×2×2 k-points, then 1140 bands on 3×3×2: 26.9 min on 60 virtual CPU cores (AMD EPYC)
VASP, r²SCAN, ground state, a hole in Cl2's 1s and its K edge, KHgCl3, 60 atoms, 450 eV, 2×2×2 k-points, then 1140 bands on 3×3×2: 15.4 min on 60 virtual CPU cores (Intel(R) Xeon(R) Processor)
VASP, r²SCAN, ground state, a hole in Cl3's 1s and its K edge, KHgCl3, 60 atoms, 450 eV, 2×2×2 k-points, then 1140 bands on 3×3×2: 16.0 min on 60 virtual CPU cores (Intel(R) Xeon(R) Processor)
VASP, r²SCAN, ground state, a hole in K1's 1s and its K edge, KHgCl3, 60 atoms, 450 eV, 2×2×2 k-points, then 1140 bands on 3×3×2: 13.4 min on 60 virtual CPU cores (Intel(R) Xeon(R) Processor)
VASP, r²SCAN, ground state, a hole in Cl2's 1s and its K edge, CsAuCl4, 36 atoms, 450 eV, 3×3×2 k-points, then 780 bands on 3×3×3: 24.6 min on 60 virtual CPU cores (AMD EPYC)
VASP, r²SCAN, ground state, a hole in Cs1's 1s and its K edge, CsAuCl4, 36 atoms, 450 eV, 3×3×2 k-points, then 780 bands on 3×3×3: 8.8 min on 60 virtual CPU cores (AMD EPYC)
VASP, r²SCAN, ground state, a hole in Cl2's 1s and its K edge, KAuCl4, 48 atoms, 450 eV, 3×2×2 k-points, then 960 bands on 3×3×2: 18.0 min on 60 virtual CPU cores (Intel(R) Xeon(R) Processor)
VASP, r²SCAN, ground state, a hole in Cl3's 1s and its K edge, KAuCl4, 48 atoms, 450 eV, 3×2×2 k-points, then 960 bands on 3×3×2: 10.2 min on 60 virtual CPU cores (Intel(R) Xeon(R) Processor)
VASP, r²SCAN, ground state, a hole in Cl4's 1s and its K edge, KAuCl4, 48 atoms, 450 eV, 3×2×2 k-points, then 960 bands on 3×3×2: 8.9 min on 60 virtual CPU cores (Intel(R) Xeon(R) Processor)
VASP, r²SCAN, ground state, a hole in K1's 1s and its K edge, KAuCl4, 48 atoms, 450 eV, 3×2×2 k-points, then 960 bands on 3×3×2: 11.6 min on 60 virtual CPU cores (Intel(R) Xeon(R) Processor)
```

Further known sources of error: a numerical error that none of the above covers.
